# Simulated properties of Na9CaCu9Hg6Pd2Br36, polymorph F1 (part 3 of 4)

The nominal charges in Na9CaCu9Hg6Pd2Br36 are Na +1, Ca +2, Cu +1, Hg +2, Pd +2 and Br -1. A structure search gave the polymorphs and their orderings their names. “The learned potential” is the interatomic potential of that search. PET-MAD and PET-OMat are open learned potentials, and are named wherever they're used. Our DFT code, like VASP, is a plane-wave DFT code. These logs supplement a report on the compound, whose other calculations supply the inputs that aren't derived here.

## Optical properties of Na9CaCu9Hg6Pd2Br36 in polymorph F1

Values are for ordering F1-1 (P1) alone. It stands for 99% of this polymorph's weight at 300 K, which includes any orderings that have no DFT of their own.

#### Set-up

The cell has 63 atoms, and these vectors in Å, which fix the axes x, y and z and all fractional coordinates: a₁ = (11.9071, 0.0079, 0.0624); a₂ = (-4.2266, 11.4932, 0.0010); a₃ = (-3.7440, -5.5718, 12.4239). The ground state is that of r²SCAN+rVV10 in VASP, at 600 eV on a 3×2×2 mesh, with 580 valence electrons.

```
       N       E                     dE             d eps       ncg     rms          rms(c)
DAV:   1    -0.997105038991E+03   -0.99711E+03   -0.15079E+01  7695   0.181E+01    0.977E+00
DAV:   2    -0.996717575178E+03    0.38746E+00   -0.79701E+00  7155   0.262E+01    0.962E+00
DAV:   3    -0.996506920060E+03    0.21066E+00   -0.92927E+00  7200   0.128E+01    0.388E+00
DAV:   4    -0.996393568930E+03    0.11335E+00   -0.50279E-01  8880   0.494E+00    0.213E+00
DAV:   5    -0.996370338588E+03    0.23230E-01   -0.25669E-01 10005   0.204E+00    0.129E+00
DAV:   6    -0.996367172836E+03    0.31658E-02   -0.37758E-02 10110   0.120E+00    0.888E-01
DAV:   7    -0.996362575420E+03    0.45974E-02   -0.22203E-02  9045   0.108E+00    0.387E-01
DAV:   8    -0.996361550624E+03    0.10248E-02   -0.13922E-02  9735   0.664E-01    0.215E-01
DAV:   9    -0.996361547632E+03    0.29917E-05   -0.36830E-03  8565   0.271E-01    0.181E-01
DAV:  10    -0.996361308254E+03    0.23938E-03   -0.12997E-03  8040   0.195E-01    0.896E-02
DAV:  11    -0.996361129933E+03    0.17832E-03   -0.36093E-04  6855   0.113E-01    0.465E-02
DAV:  12    -0.996361090057E+03    0.39876E-04   -0.13272E-04  5925   0.584E-02    0.311E-02
DAV:  13    -0.996361077129E+03    0.12928E-04   -0.59730E-05  4545   0.395E-02
   1 F= -.99636108E+03 E0= -.99636108E+03  d E =-.462945E-20
```

Its density was then held while many empty bands were found on other meshes. ε₂ is the sum of the squared dipoles of all the vertical transitions at each energy, broadened by Gaussians of 0.1 eV, since tetrahedra need too much memory in so large a cell. This treats electrons and holes as independent, so it has no excitons, no local fields and no transitions that need a phonon. These are the optical run's main settings.

```
ENCUT = 600
NBANDS = 753
ISMEAR = 0
SIGMA = 0.1
METAGGA = R2SCAN
LUSE_VDW = True
BPARAM = 11.95
CPARAM = 0.0093
ICHARG = 11
LOPTICS = True
OMEGAMAX = 120
NEDOS = 12001
CSHIFT = 1e-06
```

#### Convergence

On the 2×1×1 mesh VASP's real part begins with the static tensor:

```
  frequency dependent      REAL DIELECTRIC FUNCTION (independent particle, no local field effects) density-density
     E(ev)        X           Y           Z
    0.000000    6.066782    5.977778    6.033684
```

On the 3×2×2 mesh VASP's real part begins with the static tensor:

```
  frequency dependent      REAL DIELECTRIC FUNCTION (independent particle, no local field effects) density-density
     E(ev)        X           Y           Z
    0.000000    5.540331    5.088151    5.652850
```

| Mesh | Distinct points | Bands | Complete to (eV) | Least direct gap (eV) | ε₁(0) along x | Along y | Along z | Mean |
| --- | --- | --- | --- | --- | --- | --- | --- | --- |
| 2×1×1 | 2 | 780 | 23.74 | 0.465 | 6.053 | 5.962 | 6.016 | 6.010 |
| 3×2×2 | 8 | 780 | 23.63 | 0.465 | 5.530 | 5.076 | 5.642 | 5.416 |

A run is complete up to its top band's lowest level, measured from the valence top. VASP rounds the number of bands up to suit its processors, so two meshes can have unlike numbers. The finer mesh is the one used from here on. As a check, the static limit was also summed directly from the dipoles at the mesh's points, as ε = 1 + (8π e²/V) Σ w r²/ΔE, where r² is the squared dipole as a mean over x, y and z, with e² = 14.400 eV Å, V = 1704.86 Å³ and w each point's weight with its spins. That gives 5.416, against 5.427 from VASP. Up to 21 eV, where both runs are complete, this sum is 5.945 on the coarser mesh and 5.351 on the finer. The table shows how this sum and the oscillator strengths build up with the transitions' energy.

| Up to (eV) | ε₁(0) so far | Electrons' worth of strength |
| --- | --- | --- |
| 1 | 1.422 | 0.29 |
| 2 | 2.128 | 2.19 |
| 3 | 2.392 | 4.17 |
| 4 | 2.715 | 9.09 |
| 5 | 3.033 | 17.08 |
| 6 | 3.358 | 29.19 |
| 7 | 3.645 | 44.31 |
| 8 | 3.990 | 68.38 |
| 10 | 4.570 | 125.73 |
| 12 | 4.941 | 180.43 |
| 14 | 5.127 | 218.74 |
| 16 | 5.227 | 246.17 |
| 18 | 5.291 | 269.05 |
| 20 | 5.335 | 288.61 |
| 22 | 5.364 | 304.29 |
| 24 | 5.384 | 316.80 |
| 26 | 5.395 | 325.73 |
| 28 | 5.404 | 333.66 |
| 30 | 5.409 | 338.83 |
| all | 5.416 | 355.46 |

A complete set of bands would give about the cell's 580 electrons, so 225 are missing, all in transitions above 23.63 eV. One electron's strength at the energy ΔE adds (4π e² ħ²/mV)/ΔE² = 0.81 eV²/ΔE² to the static permittivity. So the permittivity here is too low, by at most 225 × 0.81/23.63² = 0.33, and by less as far as those transitions lie higher.

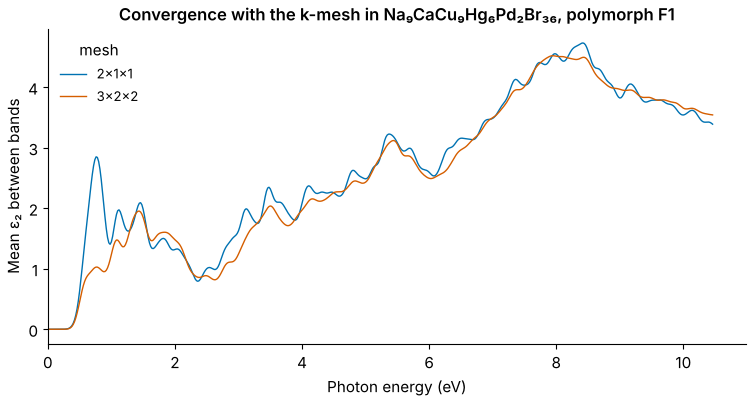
The mean ε₂ of transitions between bands on each k-mesh, as calculated, with no shift and no further smoothing.

#### The gap

The band edges were sought on the finer mesh and in a further run at the held density, at Γ and at the band edges' own points. These are VASP's levels in eV round the gap, where the edges and the least direct gap lie.

```
 k-point     2 :       0.3333    0.5000    0.0000
  band No.  band energies     occupation
    289       1.5171      2.00000
    290       1.5944      2.00000
    291       2.0882      0.00000
    292       2.1571      0.00000
 k-point     1 :       0.0000    0.0000    0.0000
  band No.  band energies     occupation
    289       1.5229      2.00000
    290       1.5861      2.00000
    291       2.0507      0.00000
    292       2.1394      0.00000
```

So r²SCAN+rVV10 has the valence top at (0.333, 0.5, 0) and the conduction bottom at Γ, and its gap is 2.0507 − 1.5944 = 0.456 eV. The least direct gap is 0.465 eV, at Γ.

A semilocal functional tends to make gaps too narrow, so the levels were calculated again in the hybrid HSE06. A gap needs fewer k-points than a spectrum does. It was run at 500 eV on a 2×2×1 mesh, with the band edges' own points added at no weight where the mesh lacks them. r²SCAN was run first with the same settings and no rVV10, to give the starting orbitals and a gap to compare with.

```
 k-point     4 :       0.5000    0.5000    0.0000
  band No.  band energies     occupation
    289       1.5505      2.00000
    290       1.6355      2.00000
    291       2.1100      0.00000
    292       2.1790      0.00000
 k-point     1 :       0.0000    0.0000    0.0000
  band No.  band energies     occupation
    289       1.5522      2.00000
    290       1.6268      2.00000
    291       2.0665      0.00000
    292       2.1582      0.00000
```

Its gap is 2.0665 − 1.6355 = 0.431 eV, and its least direct gap among these few points 0.440 eV. The hybrid then took these settings and cycles.

```
ENCUT = 500
NBANDS = 304
GGA = PE
LHFCALC = True
HFSCREEN = 0.20787
PRECFOCK = Fast
```

```
       N       E                     dE             d eps       ncg     rms          rms(c)
DAV:   1    -0.200610604254E+03   -0.20061E+03   -0.74214E+00  4816   0.174E+01    0.381E+00
DAV:   2    -0.200689020184E+03   -0.78416E-01   -0.26051E+00  4064   0.109E+01    0.437E+00
DAV:   3    -0.200686402523E+03    0.26177E-02   -0.70772E-01  5408   0.395E+00    0.375E+00
DAV:   4    -0.200689164697E+03   -0.27622E-02   -0.14815E-01  4176   0.121E+00    0.302E+00
DAV:   5    -0.200681340069E+03    0.78246E-02   -0.30509E-02  3264   0.110E+00    0.203E+00
DAV:   6    -0.200679480774E+03    0.18593E-02   -0.17093E-02  3904   0.392E-01    0.140E+00
DAV:   7    -0.200678121716E+03    0.13591E-02   -0.11319E-03  1760   0.209E-01    0.104E+00
DAV:   8    -0.200677287075E+03    0.83464E-03   -0.15630E-03  1760   0.156E-01    0.759E-01
DAV:   9    -0.200676909631E+03    0.37744E-03   -0.90334E-04  1760   0.150E-01
   1 F= -.20067691E+03 E0= -.20067691E+03  d E =-.209056E-50
```

These are its levels at every point that was run.

```
 k-point     1 :       0.0000    0.0000    0.0000
  band No.  band energies     occupation
    289       0.6679      2.00000
    290       0.6831      2.00000
    291       2.4030      0.00000
    292       2.4448      0.00000
 k-point     2 :       0.5000    0.0000    0.0000
  band No.  band energies     occupation
    289       0.6541      2.00000
    290       0.6829      2.00000
    291       2.4243      0.00000
    292       2.4985      0.00000
 k-point     3 :       0.0000    0.5000    0.0000
  band No.  band energies     occupation
    289       0.6368      2.00000
    290       0.6951      2.00000
    291       2.4159      0.00000
    292       2.4583      0.00000
 k-point     4 :       0.5000    0.5000    0.0000
  band No.  band energies     occupation
    289       0.6632      2.00000
    290       0.6940      2.00000
    291       2.4423      0.00000
    292       2.4838      0.00000
 k-point     5 :       0.3333    0.5000    0.0000
  band No.  band energies     occupation
    289       0.6569      2.00000
    290       0.6935      2.00000
    291       2.4356      0.00000
    292       2.4773      0.00000
```

The valence top lies at (0, 0.5, 0) and the conduction bottom at Γ, so the gap is 2.4030 − 0.6951 = 1.708 eV. Among these points the least direct gap is 1.720 eV, at Γ. At the same settings the hybrid thus changes the gap by +1.277 eV. Those settings, with no rVV10, a lower cutoff and fewer points, take the gap from r²SCAN+rVV10's 0.456 to 0.431 eV, which no error bar here covers. Against the gap of the spectrum's own bands, HSE06's lies 1.7079 − 0.4563 = 1.2516 eV higher. Moving all their empty levels up by that puts their least direct gap at 0.465 + 1.252 = 1.72 eV.

For an error bar both were run again on a 1×1×1 mesh. First r²SCAN, then HSE06:

```
 k-point     2 :       0.3333    0.5000    0.0000
  band No.  band energies     occupation
    289       1.5620      2.00000
    290       1.6465      2.00000
    291       2.0989      0.00000
    292       2.1730      0.00000
 k-point     1 :       0.0000    0.0000    0.0000
  band No.  band energies     occupation
    289       1.5666      2.00000
    290       1.6387      2.00000
    291       2.0623      0.00000
    292       2.1568      0.00000
```

```
 k-point     2 :       0.3333    0.5000    0.0000
  band No.  band energies     occupation
    289       0.6661      2.00000
    290       0.7060      2.00000
    291       2.4342      0.00000
    292       2.4755      0.00000
 k-point     1 :       0.0000    0.0000    0.0000
  band No.  band energies     occupation
    289       0.6741      2.00000
    290       0.6937      2.00000
    291       2.4055      0.00000
    292       2.4518      0.00000
```

Here the gaps are 2.0623 − 1.6465 = 0.416 eV and 2.4055 − 0.7060 = 1.700 eV, so the hybrid's change is +1.284 eV. HSE06's gaps on the two meshes differ by |1.7079 − 1.6995| = 0.0084 eV.

Heavy atoms' orbitals make up part of the band edges, so r²SCAN was also run with spinors and spin–orbit coupling, self-consistently on a 1×1×1 mesh with the band edges' own points added. Without the coupling it gave edges that are already printed above. These are the edges with it, where each level holds one electron.

```
 k-point     2 :       0.3333    0.5000    0.0000
  band No.  band energies     occupation
    577       1.5700      1.00000
    578       1.5737      1.00000
    579       1.6567      1.00000
    580       1.6576      1.00000
    581       2.1022      0.00000
    582       2.1040      0.00000
    583       2.1762      0.00000
    584       2.1778      0.00000
 k-point     1 :       0.0000    0.0000    0.0000
  band No.  band energies     occupation
    577       1.5771      1.00000
    578       1.5771      1.00000
    579       1.6497      1.00000
    580       1.6497      1.00000
    581       2.0665      0.00000
    582       2.0665      0.00000
    583       2.1611      0.00000
    584       2.1611      0.00000
```

The gap goes from 2.0623 − 1.6465 = 0.416 eV to 2.0665 − 1.6576 = 0.409 eV, a change of -0.007 eV. Added to HSE06's gap, that gives 1.70 eV. The spectrum below leaves the coupling out.

#### Which transitions are allowed

A transition's oscillator strength along an axis is f = ΔE |r|² / (ħ²/2m), with r the dipole between its two states, read from VASP's file WAVEDER. It is added up over degenerate levels, for one spin. ħ²/2m is 3.810 eV Å². Here and below, physical constants are CODATA's. V1 is the highest filled band and C1 the lowest empty one. Here a transition counts as allowed if f reaches 0.05 along some axis, as forbidden if it stays under 0.001, and as weak in between. These are the lowest at the points of the further run, among those from at most the 11 highest filled bands to at most the 7 lowest empty ones, with r²SCAN+rVV10's own energies.

At Γ:

| ΔE (eV) | From | To | r² along x, y, z (Å²) | f along x | f along y | f along z | Kind |
| --- | --- | --- | --- | --- | --- | --- | --- |
| 0.465 | V1 (Cu d 80% and Br p 17%) | C1 (Pd d 53% and Br p 38%) | 0.0171, 0.0053, 0.0374 | 0.0021 | 0.0006 | 0.0046 | weak |
| 0.528 | V2 (Cu d 78% and Br p 18%) | C1 (Pd d 53% and Br p 38%) | 0.0037, 0.0463, 0.0020 | 0.0005 | 0.0064 | 0.0003 | weak |
| 0.553 | V1 (Cu d 80% and Br p 17%) | C2 (Pd d 45% and Br p 38%) | 0.1506, 0.0058, 0.4105 | 0.0219 | 0.0008 | 0.0596 | allowed |
| 0.617 | V2 (Cu d 78% and Br p 18%) | C2 (Pd d 45% and Br p 38%) | 0.2693, 0.2523, 0.0620 | 0.0436 | 0.0408 | 0.0100 | weak |
| 0.618 | V3 (Cu d 78% and Br p 19%) | C1 (Pd d 53% and Br p 38%) | 0.1218, 0.2038, 0.0046 | 0.0198 | 0.0331 | 0.0007 | weak |
| 0.691 | V4 (Cu d 67%, Br p 18% and Pd d 13%) | C1 (Pd d 53% and Br p 38%) | 0.0395, 0.0001, 0.0220 | 0.0072 | 0.0000 | 0.0040 | weak |
| 0.694 | V1 (Cu d 80% and Br p 17%) | C3 (Br p 35%, Hg s 26% and Cu d 17%) | 0.2768, 0.0001, 0.6863 | 0.0504 | 0.0000 | 0.1250 | allowed |
| 0.707 | V3 (Cu d 78% and Br p 19%) | C2 (Pd d 45% and Br p 38%) | 0.0527, 0.3713, 0.0146 | 0.0098 | 0.0689 | 0.0027 | allowed |
| 0.709 | V5 (Cu d 77% and Br p 17%) | C1 (Pd d 53% and Br p 38%) | 0.0054, 0.0193, 0.0689 | 0.0010 | 0.0036 | 0.0128 | weak |
| 0.757 | V2 (Cu d 78% and Br p 18%) | C3 (Br p 35%, Hg s 26% and Cu d 17%) | 0.6693, 0.6067, 0.0312 | 0.1331 | 0.1206 | 0.0062 | allowed |
| 0.780 | V4 (Cu d 67%, Br p 18% and Pd d 13%) | C2 (Pd d 45% and Br p 38%) | 0.0098, 0.0020, 0.0013 | 0.0020 | 0.0004 | 0.0003 | weak |
| 0.798 | V5 (Cu d 77% and Br p 17%) | C2 (Pd d 45% and Br p 38%) | 0.0119, 0.0162, 0.0535 | 0.0025 | 0.0034 | 0.0112 | weak |

At (0.333, 0.5, 0):

| ΔE (eV) | From | To | r² along x, y, z (Å²) | f along x | f along y | f along z | Kind |
| --- | --- | --- | --- | --- | --- | --- | --- |
| 0.494 | V1 (Cu d 81% and Br p 17%) | C1 (Pd d 52% and Br p 39%) | 0.0618, 0.0076, 0.0205 | 0.0080 | 0.0010 | 0.0027 | weak |
| 0.563 | V1 (Cu d 81% and Br p 17%) | C2 (Pd d 49% and Br p 39%) | 0.0214, 0.1280, 0.1286 | 0.0032 | 0.0189 | 0.0190 | weak |
| 0.571 | V2 (Cu d 78% and Br p 18%) | C1 (Pd d 52% and Br p 39%) | 0.0114, 0.0104, 0.0186 | 0.0017 | 0.0016 | 0.0028 | weak |
| 0.640 | V2 (Cu d 78% and Br p 18%) | C2 (Pd d 49% and Br p 39%) | 0.0068, 0.0265, 0.0930 | 0.0011 | 0.0044 | 0.0156 | weak |
| 0.702 | V3 (Cu d 68%, Br p 19% and Pd d 10%) | C1 (Pd d 52% and Br p 39%) | 0.0007, 0.0011, 0.0004 | 0.0001 | 0.0002 | 0.0001 | forbidden |
| 0.744 | V4 (Cu d 78% and Br p 16%) | C1 (Pd d 52% and Br p 39%) | 0.0021, 0.0395, 0.0979 | 0.0004 | 0.0077 | 0.0191 | weak |
| 0.771 | V3 (Cu d 68%, Br p 19% and Pd d 10%) | C2 (Pd d 49% and Br p 39%) | 0.0113, 0.0047, 0.0038 | 0.0023 | 0.0009 | 0.0008 | weak |
| 0.808 | V5 (Cu d 74% and Br p 17%) | C1 (Pd d 52% and Br p 39%) | 0.0091, 0.0004, 0.0477 | 0.0019 | 0.0001 | 0.0101 | weak |
| 0.813 | V4 (Cu d 78% and Br p 16%) | C2 (Pd d 49% and Br p 39%) | 0.0850, 0.0070, 0.0046 | 0.0181 | 0.0015 | 0.0010 | weak |
| 0.860 | V6 (Cu d 81% and Br p 14%) | C1 (Pd d 52% and Br p 39%) | 0.0055, 0.0215, 0.0060 | 0.0012 | 0.0049 | 0.0013 | weak |
| 0.877 | V5 (Cu d 74% and Br p 17%) | C2 (Pd d 49% and Br p 39%) | 0.0076, 0.0277, 0.0489 | 0.0017 | 0.0064 | 0.0113 | weak |
| 0.883 | V7 (Cu d 80% and Br p 16%) | C1 (Pd d 52% and Br p 39%) | 0.0002, 0.0009, 0.0030 | 0.0000 | 0.0002 | 0.0007 | forbidden |

The lowest transition, at Γ, goes from Cu d 80% and Br p 17% to Pd d 53% and Br p 38%. It is weak, with f = 0.005 along z. The lowest allowed one at the points listed lies 0.088 eV higher, at Γ.

#### The spectrum

These are rows of VASP's imaginary part, every 0.1 eV and then every 0.5, on the 3×2×2 mesh, from just under the gap, before any shift.

```
  frequency dependent IMAGINARY DIELECTRIC FUNCTION (independent particle, no local field effects) density-density
     E(ev)      X         Y         Z
    0.200000    0.000494    0.001775    0.000989
    0.300000    0.003426    0.005134    0.004015
    0.400000    0.073366    0.095532    0.082397
    0.500000    0.407254    0.453548    0.504338
    0.600000    0.744860    0.795988    0.972895
    0.700000    0.762666    1.072437    1.067348
    0.800000    0.884233    1.260053    0.899867
    0.900000    0.919492    1.062570    0.915667
    1.000000    1.216576    1.498996    1.014769
    1.100000    1.435127    1.902231    1.108934
    1.200000    1.672310    1.290913    1.068734
    1.300000    2.399178    1.258242    1.309952
    1.400000    2.581933    1.423394    1.800499
    1.500000    2.155948    1.295300    2.149305
    1.600000    1.768471    1.047803    1.699670
    1.700000    1.901398    1.080426    1.593550
    1.800000    1.708911    0.984696    2.092516
    1.900000    1.498260    0.940941    2.305748
    2.000000    1.567590    0.816869    2.029857
    2.100000    1.416465    0.705504    1.948833
    2.200000    1.190688    0.639944    1.406543
    2.300000    1.032259    0.587184    1.072704
    2.400000    0.929202    0.539670    1.088539
    2.500000    0.923391    0.580495    1.150350
    2.600000    0.923190    0.529468    1.031175
    2.700000    1.016141    0.567658    1.055035
    2.800000    1.329143    0.705563    1.170979
    2.900000    1.433054    0.737717    1.173007
    3.000000    1.538276    0.927724    1.253151
    3.100000    1.804088    1.318225    1.284278
    3.200000    1.884687    1.672966    1.435287
    3.300000    1.620366    1.936693    1.736864
    3.400000    1.553475    2.076342    2.097471
    3.500000    1.649493    1.869513    2.560680
    3.600000    1.535876    1.718434    2.465056
    3.700000    1.557059    1.606013    2.116437
    3.800000    1.657916    1.525601    1.959465
    3.900000    1.819975    1.634309    2.060405
    4.000000    2.042449    1.594198    2.289753
    4.100000    2.304796    1.604834    2.392395
    4.200000    2.322459    1.683043    2.433224
    4.300000    2.176177    1.716203    2.478549
    4.400000    2.308932    1.738316    2.451660
    4.500000    2.600507    1.648528    2.506295
    4.600000    2.767311    1.574701    2.512320
    4.700000    2.687710    1.688088    2.606179
    4.800000    2.629156    1.849407    2.817603
    4.900000    2.563699    1.776972    2.922277
    5.000000    2.572810    1.621967    3.080867
    5.100000    2.789347    1.748528    3.236020
    5.200000    3.038143    1.938950    3.385429
    5.300000    3.153772    1.880384    3.895484
    5.400000    3.335843    1.953503    4.017111
    5.500000    3.137693    2.091305    3.965713
    5.600000    2.694094    2.068459    3.892526
    5.700000    2.673120    1.921365    3.961624
    5.800000    2.565708    1.962235    3.602225
    5.900000    2.421282    2.057314    3.222856
    6.000000    2.318828    2.146499    3.001111
    6.100000    2.264166    2.362879    2.927397
    6.200000    2.397496    2.538784    2.781799
    6.300000    2.609459    2.679221    2.731085
    6.400000    2.800057    2.920238    2.798346
    6.500000    2.934905    3.033905    2.912027
    6.600000    3.097074    3.006467    3.019181
    6.700000    3.200467    3.016366    3.232931
    6.800000    3.248584    3.136216    3.374248
    6.900000    3.213793    3.383656    3.622097
    7.000000    3.320990    3.497613    3.655498
    7.100000    3.487323    3.647870    3.639922
    7.200000    3.634248    3.881284    3.640487
    7.300000    3.761393    4.133668    3.768920
    7.400000    3.741438    4.326976    3.809832
    7.500000    3.815516    4.343125    3.889317
    7.600000    4.076005    4.374794    4.099707
    7.700000    4.199368    4.539775    4.269308
    7.800000    4.272433    4.639518    4.418634
    7.900000    4.440041    4.606954    4.490410
    8.000000    4.517573    4.588359    4.450323
    8.100000    4.493649    4.612555    4.413748
    8.200000    4.493379    4.586273    4.343807
    8.300000    4.644124    4.417415    4.292412
    8.400000    4.799716    4.362100    4.295120
    8.500000    4.663019    4.376693    4.298361
    8.600000    4.331134    4.266330    4.160971
    8.700000    4.148302    4.160858    4.059693
    8.800000    4.084343    4.064508    3.945091
    8.900000    3.901891    4.141927    3.893162
    9.000000    3.812441    4.229350    3.833298
    9.100000    3.865672    4.134870    3.849231
    9.200000    3.911202    4.098398    3.829032
    9.300000    3.851693    4.068277    3.682775
    9.400000    3.855789    4.032207    3.600048
    9.500000    3.947954    3.966265    3.536504
    9.600000    3.916602    3.948982    3.497369
    9.700000    3.839121    3.945296    3.573248
    9.800000    3.834677    3.879653    3.560291
    9.900000    3.862838    3.859217    3.479473
   10.000000    3.753665    3.785551    3.437269
   10.100000    3.657122    3.782351    3.485589
   10.200000    3.599155    3.803874    3.476838
   10.300000    3.563299    3.731658    3.430728
   10.400000    3.533889    3.679773    3.447673
   10.500000    3.499704    3.676901    3.443206
   11.000000    3.264214    3.339129    3.118388
   11.500000    2.911694    2.892821    2.781719
   12.000000    2.517157    2.553699    2.430338
   12.500000    2.219070    2.301714    2.156835
   13.000000    1.855772    1.818734    1.849107
   13.500000    1.573532    1.504322    1.544910
   14.000000    1.399304    1.385282    1.437476
   14.500000    1.232705    1.253048    1.306636
   15.000000    1.118082    1.163655    1.188349
   15.500000    1.036236    1.047001    1.072432
   16.000000    0.967323    0.965920    1.012916
   16.500000    0.907390    0.906716    0.915651
   17.000000    0.862462    0.860796    0.849773
   17.500000    0.787335    0.797445    0.793479
   18.000000    0.708348    0.766345    0.711461
   18.500000    0.652160    0.724476    0.668400
   19.000000    0.627995    0.706218    0.635938
   19.500000    0.603712    0.660511    0.602755
   20.000000    0.564763    0.601338    0.545837
   20.500000    0.510196    0.537842    0.494831
   21.000000    0.470389    0.480007    0.442637
   21.500000    0.426318    0.446505    0.405143
   22.000000    0.395160    0.413714    0.382084
   22.500000    0.369335    0.389110    0.364163
   23.000000    0.335289    0.358688    0.341484
   23.500000    0.319002    0.328543    0.323092
```

Every transition under 30 eV was moved up by the 1.252 eV that brings the gap to HSE06's, with its dipole kept, and ε₁ was found again. That takes the mean static permittivity from 5.42 to 4.27, with principal values from 3.92 to 4.55.

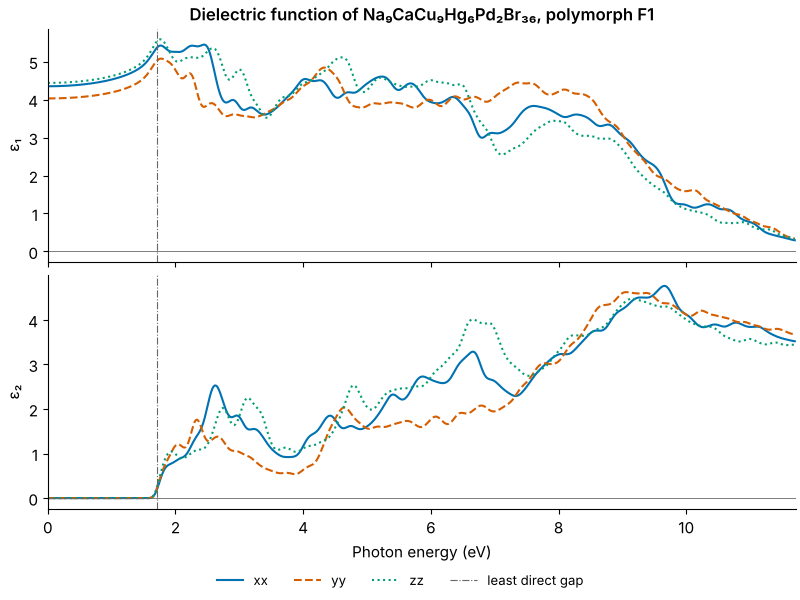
The real (top) and imaginary (bottom) diagonal parts of the dielectric tensor from independent transitions in r²SCAN+rVV10, moved up by 1.25 eV to HSE06's gap, smoothed by 0.05 eV.

The table gives the tensor that results, in the axes above, each value as a mean over 0.02 eV. The complex index is n + ik = √ε, the absorption coefficient is α = 4πk/λ, and the reflectance face on is |(√ε − 1)/(√ε + 1)|². In the table n, k and α are those of the mean of the tensor's diagonal, and R is the mean over its three principal polarisations.

| Energy (eV) | ε₁ xx | ε₁ yy | ε₁ zz | ε₁ xy | ε₁ xz | ε₁ yz | ε₂ xx | ε₂ yy | ε₂ zz | ε₂ xy | ε₂ xz | ε₂ yz | n | k | α (1/µm) | R (%) |
| --- | --- | --- | --- | --- | --- | --- | --- | --- | --- | --- | --- | --- | --- | --- | --- | --- |
| 0.0 | 4.35 | 4.03 | 4.44 | 0.09 | -0.02 | -0.22 | 0.00 | 0.00 | 0.00 | 0.00 | 0.00 | 0.00 | 2.067 | 0.000 | 0.00 | 12.1 |
| 0.5 | 4.39 | 4.06 | 4.48 | 0.09 | -0.02 | -0.23 | 0.00 | 0.00 | 0.00 | 0.00 | 0.00 | 0.00 | 2.076 | 0.000 | 0.00 | 12.2 |
| 0.8 | 4.46 | 4.12 | 4.54 | 0.09 | -0.02 | -0.25 | 0.00 | 0.00 | 0.00 | 0.00 | 0.00 | 0.00 | 2.091 | 0.000 | 0.00 | 12.4 |
| 0.9 | 4.49 | 4.15 | 4.58 | 0.09 | -0.03 | -0.26 | 0.00 | 0.00 | 0.00 | 0.00 | 0.00 | 0.00 | 2.099 | 0.000 | 0.00 | 12.6 |
| 1.0 | 4.53 | 4.19 | 4.62 | 0.09 | -0.03 | -0.27 | 0.00 | 0.00 | 0.00 | 0.00 | 0.00 | 0.00 | 2.108 | 0.000 | 0.00 | 12.7 |
| 1.1 | 4.57 | 4.23 | 4.66 | 0.09 | -0.03 | -0.28 | 0.00 | 0.00 | 0.00 | 0.00 | 0.00 | 0.00 | 2.118 | 0.000 | 0.00 | 12.8 |
| 1.2 | 4.63 | 4.28 | 4.72 | 0.09 | -0.03 | -0.29 | 0.00 | 0.00 | 0.00 | 0.00 | 0.00 | 0.00 | 2.131 | 0.000 | 0.00 | 13.0 |
| 1.3 | 4.70 | 4.34 | 4.79 | 0.09 | -0.03 | -0.31 | 0.00 | 0.00 | 0.00 | 0.00 | 0.00 | 0.00 | 2.147 | 0.000 | 0.00 | 13.3 |
| 1.4 | 4.78 | 4.43 | 4.88 | 0.09 | -0.04 | -0.34 | 0.00 | 0.00 | 0.00 | 0.00 | 0.00 | 0.00 | 2.167 | 0.000 | 0.00 | 13.6 |
| 1.5 | 4.90 | 4.55 | 5.01 | 0.10 | -0.04 | -0.38 | 0.00 | 0.00 | 0.00 | 0.00 | 0.00 | 0.00 | 2.195 | 0.000 | 0.00 | 14.0 |
| 1.6 | 5.09 | 4.75 | 5.22 | 0.11 | -0.05 | -0.46 | 0.00 | 0.00 | 0.00 | 0.00 | 0.00 | 0.00 | 2.240 | 0.000 | 0.00 | 14.6 |
| 1.7 | 5.38 | 5.04 | 5.55 | 0.15 | -0.09 | -0.59 | 0.00 | 0.00 | 0.00 | 0.00 | 0.00 | 0.00 | 2.307 | 0.000 | 0.00 | 15.6 |
| 1.8 | 5.44 | 5.09 | 5.61 | 0.06 | -0.05 | -0.58 | 0.61 | 0.65 | 0.77 | 0.17 | -0.10 | -0.34 | 2.324 | 0.146 | 2.66 | 16.0 |
| 1.9 | 5.24 | 4.99 | 5.27 | -0.12 | 0.03 | -0.39 | 0.76 | 0.92 | 1.07 | 0.05 | 0.00 | -0.45 | 2.283 | 0.201 | 3.86 | 15.6 |
| 2.0 | 5.27 | 4.79 | 4.97 | -0.12 | -0.05 | -0.20 | 0.83 | 1.23 | 1.00 | -0.08 | 0.06 | -0.38 | 2.250 | 0.227 | 4.60 | 15.2 |
| 2.1 | 5.24 | 4.48 | 5.04 | -0.03 | -0.15 | -0.24 | 0.90 | 1.16 | 0.86 | -0.27 | 0.00 | -0.20 | 2.228 | 0.218 | 4.64 | 14.9 |
| 2.2 | 5.41 | 4.75 | 5.11 | 0.05 | -0.06 | -0.45 | 1.02 | 1.14 | 0.96 | -0.24 | -0.07 | -0.25 | 2.267 | 0.229 | 5.11 | 15.4 |
| 2.3 | 5.41 | 4.52 | 5.11 | 0.23 | -0.13 | -0.39 | 1.34 | 1.84 | 1.07 | -0.50 | 0.06 | -0.54 | 2.262 | 0.314 | 7.31 | 15.9 |
| 2.4 | 5.41 | 3.75 | 5.09 | 0.73 | -0.30 | -0.15 | 1.50 | 1.61 | 1.08 | -0.20 | -0.10 | -0.51 | 2.202 | 0.318 | 7.73 | 15.0 |
| 2.5 | 5.48 | 3.87 | 5.28 | 0.59 | -0.23 | -0.13 | 2.05 | 1.22 | 1.16 | 0.36 | -0.33 | -0.42 | 2.233 | 0.330 | 8.37 | 15.3 |
| 2.6 | 4.82 | 3.92 | 5.39 | 0.11 | 0.05 | -0.17 | 2.62 | 1.35 | 1.53 | 0.45 | -0.42 | -0.44 | 2.210 | 0.415 | 10.94 | 15.7 |
| 2.7 | 4.06 | 3.68 | 5.12 | -0.07 | 0.22 | -0.05 | 2.39 | 1.40 | 2.05 | 0.18 | -0.25 | -0.56 | 2.121 | 0.459 | 12.56 | 14.8 |
| 2.8 | 3.87 | 3.53 | 4.49 | -0.05 | 0.22 | 0.14 | 1.89 | 1.15 | 1.96 | 0.00 | -0.07 | -0.39 | 2.032 | 0.410 | 11.64 | 13.2 |
| 2.9 | 4.05 | 3.64 | 4.58 | 0.08 | 0.12 | -0.01 | 1.79 | 1.05 | 1.56 | -0.12 | 0.00 | -0.20 | 2.053 | 0.357 | 10.50 | 13.1 |
| 3.0 | 3.80 | 3.58 | 4.87 | 0.17 | 0.07 | -0.16 | 1.89 | 1.05 | 1.80 | -0.03 | 0.02 | -0.34 | 2.056 | 0.384 | 11.67 | 13.3 |
| 3.1 | 3.71 | 3.57 | 4.54 | 0.14 | -0.01 | -0.04 | 1.53 | 0.96 | 2.32 | -0.07 | 0.03 | -0.50 | 2.024 | 0.396 | 12.44 | 13.0 |
| 3.2 | 3.83 | 3.52 | 4.00 | 0.28 | -0.10 | 0.17 | 1.56 | 0.90 | 2.15 | -0.09 | -0.04 | -0.47 | 1.984 | 0.387 | 12.55 | 12.5 |
| 3.3 | 3.65 | 3.55 | 3.83 | 0.31 | -0.07 | 0.23 | 1.52 | 0.75 | 2.02 | 0.06 | -0.20 | -0.28 | 1.952 | 0.367 | 12.26 | 11.9 |
| 3.4 | 3.58 | 3.63 | 3.47 | 0.22 | 0.09 | 0.18 | 1.30 | 0.67 | 1.71 | 0.08 | -0.18 | -0.21 | 1.915 | 0.321 | 11.04 | 11.1 |
| 3.5 | 3.67 | 3.72 | 3.60 | 0.25 | 0.08 | 0.17 | 1.10 | 0.62 | 1.19 | 0.05 | -0.07 | -0.12 | 1.930 | 0.251 | 8.90 | 10.8 |
| 3.6 | 3.80 | 3.81 | 3.94 | 0.29 | -0.02 | 0.06 | 0.98 | 0.56 | 1.05 | 0.09 | -0.08 | -0.06 | 1.974 | 0.219 | 7.99 | 11.2 |
| 3.7 | 3.98 | 3.95 | 4.09 | 0.29 | -0.01 | -0.02 | 0.92 | 0.57 | 1.15 | 0.14 | -0.23 | -0.08 | 2.013 | 0.218 | 8.17 | 11.8 |
| 3.8 | 4.14 | 4.01 | 4.09 | 0.27 | 0.11 | -0.07 | 0.92 | 0.56 | 1.09 | 0.18 | -0.26 | -0.10 | 2.031 | 0.212 | 8.15 | 12.0 |
| 3.9 | 4.34 | 4.18 | 4.28 | 0.27 | 0.20 | -0.13 | 0.93 | 0.52 | 1.02 | 0.21 | -0.24 | -0.16 | 2.076 | 0.198 | 7.84 | 12.6 |
| 4.0 | 4.57 | 4.37 | 4.44 | 0.26 | 0.28 | -0.12 | 1.16 | 0.64 | 1.12 | 0.27 | -0.21 | -0.25 | 2.124 | 0.229 | 9.29 | 13.5 |
| 4.1 | 4.50 | 4.44 | 4.47 | 0.19 | 0.42 | -0.07 | 1.42 | 0.72 | 1.18 | 0.34 | -0.09 | -0.25 | 2.130 | 0.260 | 10.79 | 13.7 |
| 4.2 | 4.48 | 4.66 | 4.61 | 0.12 | 0.32 | -0.12 | 1.46 | 0.79 | 1.19 | 0.32 | 0.16 | -0.26 | 2.157 | 0.266 | 11.33 | 14.1 |
| 4.3 | 4.53 | 4.86 | 4.70 | 0.08 | 0.14 | -0.10 | 1.67 | 1.12 | 1.29 | 0.39 | 0.10 | -0.31 | 2.189 | 0.310 | 13.53 | 14.8 |
| 4.4 | 4.31 | 4.81 | 4.87 | -0.12 | 0.16 | -0.16 | 1.88 | 1.51 | 1.33 | 0.35 | 0.03 | -0.37 | 2.189 | 0.360 | 16.04 | 15.1 |
| 4.5 | 4.02 | 4.65 | 5.06 | -0.18 | 0.19 | -0.08 | 1.78 | 1.77 | 1.57 | 0.18 | 0.05 | -0.53 | 2.174 | 0.392 | 17.90 | 15.1 |
| 4.6 | 4.09 | 4.37 | 5.13 | -0.12 | 0.21 | 0.06 | 1.54 | 2.04 | 1.89 | 0.03 | 0.05 | -0.57 | 2.169 | 0.420 | 19.58 | 15.1 |
| 4.7 | 4.22 | 3.96 | 5.06 | -0.02 | 0.26 | 0.15 | 1.62 | 2.01 | 2.33 | -0.02 | 0.13 | -0.57 | 2.151 | 0.462 | 22.02 | 15.2 |
| 4.8 | 4.15 | 3.80 | 4.51 | 0.06 | 0.21 | 0.32 | 1.60 | 1.78 | 2.61 | -0.03 | 0.21 | -0.62 | 2.093 | 0.478 | 23.23 | 14.6 |
| 4.9 | 4.28 | 3.78 | 4.16 | 0.13 | 0.16 | 0.55 | 1.53 | 1.68 | 2.28 | -0.01 | 0.30 | -0.43 | 2.067 | 0.442 | 21.96 | 14.1 |
| 5.0 | 4.42 | 3.82 | 4.23 | 0.17 | -0.03 | 0.50 | 1.60 | 1.53 | 2.02 | 0.02 | 0.34 | -0.19 | 2.081 | 0.413 | 20.95 | 13.9 |
| 5.1 | 4.54 | 3.92 | 4.46 | 0.20 | -0.13 | 0.44 | 1.73 | 1.59 | 1.96 | 0.05 | 0.19 | -0.13 | 2.117 | 0.415 | 21.45 | 14.4 |
| 5.2 | 4.61 | 3.87 | 4.60 | 0.22 | -0.07 | 0.38 | 1.92 | 1.61 | 2.18 | 0.09 | 0.07 | 0.00 | 2.136 | 0.446 | 23.49 | 14.8 |
| 5.3 | 4.60 | 3.92 | 4.53 | 0.25 | -0.02 | 0.21 | 2.16 | 1.59 | 2.36 | 0.10 | 0.14 | 0.02 | 2.139 | 0.476 | 25.56 | 15.1 |
| 5.4 | 4.37 | 3.93 | 4.43 | 0.31 | -0.13 | 0.15 | 2.37 | 1.66 | 2.42 | 0.18 | 0.12 | -0.09 | 2.121 | 0.507 | 27.76 | 15.1 |
| 5.5 | 4.21 | 3.91 | 4.37 | 0.26 | -0.12 | 0.17 | 2.22 | 1.68 | 2.46 | 0.29 | 0.01 | -0.14 | 2.102 | 0.505 | 28.13 | 14.8 |
| 5.6 | 4.37 | 3.87 | 4.32 | 0.21 | -0.08 | 0.20 | 2.21 | 1.74 | 2.46 | 0.30 | -0.01 | -0.19 | 2.109 | 0.507 | 28.75 | 15.0 |
| 5.7 | 4.45 | 3.78 | 4.35 | 0.19 | -0.02 | 0.27 | 2.45 | 1.72 | 2.48 | 0.36 | -0.06 | -0.18 | 2.114 | 0.524 | 30.28 | 15.2 |
| 5.8 | 4.29 | 3.80 | 4.33 | 0.13 | 0.03 | 0.29 | 2.71 | 1.59 | 2.51 | 0.34 | 0.01 | -0.13 | 2.105 | 0.539 | 31.70 | 15.2 |
| 5.9 | 4.03 | 3.97 | 4.44 | 0.17 | -0.03 | 0.24 | 2.74 | 1.60 | 2.51 | 0.35 | 0.05 | -0.13 | 2.107 | 0.542 | 32.41 | 15.3 |
| 6.0 | 3.92 | 4.01 | 4.53 | 0.15 | -0.08 | 0.31 | 2.65 | 1.78 | 2.72 | 0.47 | -0.03 | -0.22 | 2.115 | 0.563 | 34.27 | 15.6 |
| 6.1 | 3.89 | 3.85 | 4.45 | -0.02 | 0.03 | 0.46 | 2.60 | 1.86 | 2.89 | 0.50 | -0.09 | -0.16 | 2.099 | 0.583 | 36.06 | 15.6 |
| 6.2 | 3.94 | 3.81 | 4.45 | -0.06 | 0.07 | 0.51 | 2.57 | 1.68 | 2.99 | 0.38 | 0.02 | 0.00 | 2.097 | 0.576 | 36.16 | 15.5 |
| 6.3 | 4.07 | 4.03 | 4.41 | 0.02 | -0.02 | 0.43 | 2.65 | 1.65 | 3.18 | 0.38 | 0.04 | 0.13 | 2.124 | 0.586 | 37.44 | 15.9 |
| 6.4 | 4.06 | 4.11 | 4.36 | 0.00 | -0.04 | 0.37 | 2.94 | 1.87 | 3.28 | 0.49 | -0.05 | 0.14 | 2.138 | 0.630 | 40.89 | 16.6 |
| 6.5 | 3.85 | 3.98 | 4.45 | -0.12 | 0.02 | 0.36 | 3.11 | 1.92 | 3.60 | 0.55 | -0.12 | 0.18 | 2.132 | 0.674 | 44.43 | 17.0 |
| 6.6 | 3.67 | 4.05 | 4.02 | -0.25 | 0.17 | 0.33 | 3.24 | 1.89 | 4.03 | 0.54 | -0.08 | 0.26 | 2.106 | 0.724 | 48.46 | 17.5 |
| 6.7 | 3.22 | 4.09 | 3.61 | -0.39 | 0.16 | 0.20 | 3.33 | 2.02 | 4.00 | 0.46 | 0.05 | 0.32 | 2.053 | 0.759 | 51.54 | 17.5 |
| 6.8 | 2.92 | 3.98 | 3.34 | -0.42 | 0.09 | 0.09 | 2.86 | 2.10 | 3.90 | 0.29 | 0.09 | 0.25 | 1.991 | 0.741 | 51.10 | 16.5 |
| 6.9 | 3.13 | 3.92 | 3.17 | -0.37 | 0.06 | 0.07 | 2.66 | 1.98 | 3.96 | 0.23 | 0.10 | 0.21 | 1.982 | 0.723 | 50.54 | 16.2 |
| 7.0 | 3.11 | 4.08 | 2.69 | -0.35 | 0.02 | 0.04 | 2.64 | 1.93 | 3.83 | 0.23 | 0.07 | 0.15 | 1.951 | 0.718 | 50.92 | 16.1 |
| 7.1 | 3.12 | 4.20 | 2.52 | -0.42 | 0.04 | 0.09 | 2.48 | 2.01 | 3.40 | 0.21 | 0.03 | 0.12 | 1.935 | 0.680 | 48.90 | 15.4 |
| 7.2 | 3.22 | 4.29 | 2.61 | -0.46 | 0.09 | 0.11 | 2.38 | 2.10 | 3.09 | 0.10 | 0.05 | 0.15 | 1.948 | 0.648 | 47.28 | 15.0 |
| 7.3 | 3.38 | 4.43 | 2.72 | -0.39 | 0.06 | 0.04 | 2.28 | 2.22 | 2.98 | 0.01 | 0.13 | 0.20 | 1.977 | 0.631 | 46.66 | 15.0 |
| 7.4 | 3.63 | 4.45 | 2.78 | -0.38 | -0.03 | -0.01 | 2.32 | 2.48 | 2.85 | 0.02 | 0.14 | 0.12 | 2.005 | 0.635 | 47.62 | 15.3 |
| 7.5 | 3.78 | 4.42 | 2.95 | -0.41 | -0.07 | 0.02 | 2.49 | 2.59 | 2.74 | -0.08 | 0.05 | 0.10 | 2.032 | 0.641 | 48.76 | 15.5 |
| 7.6 | 3.84 | 4.44 | 3.14 | -0.33 | -0.01 | 0.01 | 2.70 | 2.79 | 2.75 | -0.20 | -0.01 | 0.10 | 2.063 | 0.666 | 51.31 | 16.1 |
| 7.7 | 3.81 | 4.30 | 3.27 | -0.18 | 0.04 | 0.02 | 2.88 | 3.00 | 2.86 | -0.27 | 0.02 | 0.04 | 2.071 | 0.704 | 54.90 | 16.6 |
| 7.8 | 3.78 | 4.13 | 3.36 | 0.00 | 0.05 | 0.10 | 3.01 | 3.03 | 2.94 | -0.15 | 0.05 | 0.05 | 2.069 | 0.724 | 57.22 | 16.8 |
| 7.9 | 3.70 | 4.13 | 3.46 | -0.07 | 0.03 | 0.10 | 3.15 | 3.00 | 3.14 | -0.01 | 0.11 | 0.14 | 2.078 | 0.744 | 59.60 | 17.1 |
| 8.0 | 3.60 | 4.21 | 3.42 | -0.13 | -0.04 | 0.05 | 3.24 | 3.05 | 3.29 | -0.05 | 0.09 | 0.19 | 2.081 | 0.766 | 62.14 | 17.5 |
| 8.1 | 3.52 | 4.29 | 3.43 | -0.10 | -0.03 | -0.08 | 3.22 | 3.26 | 3.50 | -0.09 | 0.06 | 0.20 | 2.092 | 0.795 | 65.28 | 18.0 |
| 8.2 | 3.59 | 4.18 | 3.22 | -0.01 | -0.07 | -0.14 | 3.24 | 3.46 | 3.67 | -0.05 | 0.06 | 0.03 | 2.086 | 0.829 | 68.92 | 18.4 |
| 8.3 | 3.61 | 4.14 | 3.07 | -0.07 | -0.11 | -0.02 | 3.40 | 3.55 | 3.65 | 0.03 | 0.00 | -0.05 | 2.081 | 0.849 | 71.38 | 18.6 |
| 8.4 | 3.57 | 4.14 | 3.03 | -0.12 | -0.06 | 0.08 | 3.55 | 3.76 | 3.63 | -0.01 | -0.09 | -0.01 | 2.085 | 0.875 | 74.51 | 19.0 |
| 8.5 | 3.48 | 4.06 | 3.06 | -0.13 | 0.03 | 0.07 | 3.72 | 3.99 | 3.69 | -0.08 | -0.09 | 0.09 | 2.088 | 0.910 | 78.40 | 19.4 |
| 8.6 | 3.30 | 3.84 | 2.98 | 0.00 | 0.07 | -0.01 | 3.77 | 4.27 | 3.80 | -0.16 | -0.05 | 0.06 | 2.070 | 0.954 | 83.12 | 19.9 |
| 8.7 | 3.31 | 3.55 | 2.96 | 0.14 | 0.08 | 0.03 | 3.74 | 4.33 | 3.82 | -0.02 | -0.01 | -0.01 | 2.051 | 0.967 | 85.24 | 19.9 |
| 8.8 | 3.36 | 3.40 | 2.99 | 0.05 | 0.05 | 0.14 | 3.93 | 4.34 | 3.98 | 0.16 | -0.02 | -0.01 | 2.058 | 0.992 | 88.51 | 20.4 |
| 8.9 | 3.20 | 3.33 | 2.88 | -0.08 | 0.13 | 0.23 | 4.16 | 4.45 | 4.20 | 0.14 | -0.01 | 0.12 | 2.054 | 1.040 | 93.79 | 21.1 |
| 9.0 | 3.03 | 3.08 | 2.70 | -0.12 | 0.12 | 0.13 | 4.23 | 4.62 | 4.35 | 0.09 | 0.04 | 0.29 | 2.028 | 1.085 | 98.99 | 21.6 |
| 9.1 | 2.93 | 2.81 | 2.46 | -0.14 | 0.10 | -0.01 | 4.35 | 4.62 | 4.48 | 0.07 | 0.06 | 0.29 | 1.997 | 1.122 | 103.45 | 22.0 |
| 9.2 | 2.72 | 2.63 | 2.19 | -0.16 | 0.11 | -0.08 | 4.49 | 4.60 | 4.47 | 0.03 | 0.06 | 0.25 | 1.960 | 1.153 | 107.51 | 22.3 |
| 9.3 | 2.50 | 2.47 | 2.02 | -0.14 | 0.13 | -0.13 | 4.50 | 4.59 | 4.42 | -0.02 | 0.09 | 0.24 | 1.923 | 1.171 | 110.40 | 22.5 |
| 9.4 | 2.35 | 2.26 | 1.85 | -0.10 | 0.14 | -0.22 | 4.49 | 4.62 | 4.38 | -0.03 | 0.15 | 0.16 | 1.889 | 1.189 | 113.32 | 22.6 |
| 9.5 | 2.27 | 2.02 | 1.72 | -0.09 | 0.06 | -0.18 | 4.57 | 4.51 | 4.33 | -0.02 | 0.23 | 0.06 | 1.858 | 1.202 | 115.78 | 22.7 |
| 9.6 | 2.06 | 1.95 | 1.62 | -0.08 | -0.01 | -0.15 | 4.74 | 4.37 | 4.28 | -0.02 | 0.17 | 0.09 | 1.833 | 1.218 | 118.47 | 22.9 |
| 9.7 | 1.62 | 1.88 | 1.49 | -0.07 | 0.01 | -0.18 | 4.78 | 4.38 | 4.31 | 0.02 | 0.16 | 0.07 | 1.796 | 1.250 | 122.87 | 23.4 |
| 9.8 | 1.28 | 1.71 | 1.28 | -0.13 | -0.02 | -0.20 | 4.48 | 4.33 | 4.22 | 0.02 | 0.19 | 0.05 | 1.732 | 1.255 | 124.64 | 23.4 |
| 9.9 | 1.24 | 1.62 | 1.19 | -0.12 | -0.04 | -0.23 | 4.21 | 4.21 | 4.10 | -0.04 | 0.16 | -0.01 | 1.694 | 1.233 | 123.68 | 22.9 |
| 10.0 | 1.24 | 1.57 | 1.10 | -0.10 | -0.04 | -0.18 | 4.12 | 4.11 | 4.00 | -0.02 | 0.18 | -0.08 | 1.671 | 1.220 | 123.64 | 22.5 |
| 10.1 | 1.14 | 1.63 | 1.08 | -0.13 | -0.10 | -0.17 | 4.00 | 4.07 | 3.92 | -0.04 | 0.21 | -0.08 | 1.656 | 1.208 | 123.61 | 22.3 |
| 10.2 | 1.17 | 1.56 | 1.03 | -0.09 | -0.17 | -0.13 | 3.85 | 4.22 | 3.87 | -0.09 | 0.17 | -0.15 | 1.647 | 1.207 | 124.82 | 22.2 |
| 10.3 | 1.25 | 1.36 | 1.00 | -0.05 | -0.19 | -0.05 | 3.83 | 4.18 | 3.84 | -0.09 | 0.08 | -0.12 | 1.633 | 1.210 | 126.29 | 22.2 |
| 10.4 | 1.23 | 1.29 | 0.91 | -0.02 | -0.15 | -0.04 | 3.89 | 4.11 | 3.85 | -0.07 | 0.04 | -0.06 | 1.621 | 1.219 | 128.46 | 22.4 |
| 10.5 | 1.12 | 1.20 | 0.77 | 0.01 | -0.13 | -0.10 | 3.89 | 4.08 | 3.76 | -0.06 | 0.04 | -0.06 | 1.593 | 1.228 | 130.64 | 22.6 |
| 10.6 | 1.11 | 1.13 | 0.76 | 0.03 | -0.13 | -0.10 | 3.83 | 4.05 | 3.62 | 0.01 | 0.04 | -0.13 | 1.575 | 1.218 | 130.82 | 22.4 |
| 10.7 | 1.10 | 1.03 | 0.75 | -0.02 | -0.15 | -0.04 | 3.91 | 4.01 | 3.58 | 0.06 | 0.02 | -0.14 | 1.566 | 1.223 | 132.68 | 22.5 |
| 10.8 | 0.93 | 0.98 | 0.75 | -0.08 | -0.13 | -0.03 | 3.95 | 3.94 | 3.51 | 0.07 | -0.05 | -0.12 | 1.547 | 1.228 | 134.37 | 22.6 |
| 10.9 | 0.82 | 0.93 | 0.79 | -0.14 | -0.06 | -0.04 | 3.87 | 3.97 | 3.53 | -0.02 | -0.03 | -0.13 | 1.537 | 1.232 | 136.12 | 22.7 |
| 11.0 | 0.78 | 0.81 | 0.69 | -0.06 | -0.08 | -0.01 | 3.83 | 3.90 | 3.59 | -0.08 | 0.00 | -0.19 | 1.518 | 1.243 | 138.61 | 23.0 |
| 11.1 | 0.70 | 0.76 | 0.59 | -0.02 | -0.08 | 0.08 | 3.86 | 3.87 | 3.52 | -0.04 | -0.04 | -0.15 | 1.499 | 1.251 | 140.69 | 23.2 |
| 11.2 | 0.53 | 0.66 | 0.57 | -0.03 | -0.04 | 0.05 | 3.81 | 3.82 | 3.45 | 0.01 | -0.02 | -0.11 | 1.472 | 1.255 | 142.47 | 23.4 |
| 11.3 | 0.46 | 0.65 | 0.59 | -0.07 | -0.07 | 0.09 | 3.70 | 3.77 | 3.45 | 0.01 | 0.00 | -0.14 | 1.458 | 1.248 | 142.96 | 23.3 |
| 11.4 | 0.42 | 0.59 | 0.50 | -0.08 | -0.05 | 0.14 | 3.63 | 3.80 | 3.51 | -0.02 | -0.03 | -0.09 | 1.447 | 1.261 | 145.72 | 23.6 |
| 11.5 | 0.38 | 0.45 | 0.41 | -0.05 | -0.02 | 0.15 | 3.58 | 3.78 | 3.44 | -0.03 | -0.02 | -0.01 | 1.421 | 1.267 | 147.65 | 23.9 |
| 11.6 | 0.34 | 0.38 | 0.39 | -0.07 | -0.02 | 0.08 | 3.55 | 3.70 | 3.43 | -0.01 | 0.03 | 0.03 | 1.405 | 1.268 | 149.03 | 24.0 |
| 11.7 | 0.29 | 0.33 | 0.30 | -0.08 | -0.07 | 0.06 | 3.51 | 3.67 | 3.45 | -0.04 | 0.05 | -0.02 | 1.390 | 1.275 | 151.16 | 24.2 |
| 12.0 | 0.05 | 0.00 | -0.03 | -0.01 | -0.01 | 0.07 | 3.40 | 3.52 | 3.20 | -0.04 | -0.02 | -0.01 | 1.300 | 1.297 | 157.81 | 25.4 |
| 12.5 | -0.28 | -0.27 | -0.20 | -0.02 | -0.07 | -0.01 | 3.13 | 3.07 | 2.94 | -0.04 | -0.03 | 0.03 | 1.184 | 1.285 | 162.79 | 26.2 |
| 13.0 | -0.48 | -0.46 | -0.44 | 0.00 | -0.01 | 0.00 | 2.72 | 2.71 | 2.57 | -0.03 | -0.08 | -0.03 | 1.060 | 1.258 | 165.70 | 27.2 |
| 13.5 | -0.50 | -0.49 | -0.41 | -0.04 | -0.03 | 0.00 | 2.35 | 2.38 | 2.23 | -0.04 | -0.02 | -0.02 | 0.975 | 1.191 | 162.91 | 26.7 |
| 14.0 | -0.59 | -0.67 | -0.52 | 0.03 | 0.01 | 0.03 | 2.00 | 2.03 | 2.02 | -0.02 | 0.02 | -0.02 | 0.869 | 1.160 | 164.66 | 28.2 |
| 14.5 | -0.57 | -0.55 | -0.48 | -0.01 | 0.03 | -0.02 | 1.74 | 1.70 | 1.67 | 0.04 | 0.02 | 0.00 | 0.791 | 1.077 | 158.27 | 27.5 |
| 15.0 | -0.41 | -0.38 | -0.33 | -0.03 | -0.01 | 0.01 | 1.51 | 1.44 | 1.46 | 0.01 | -0.01 | -0.01 | 0.755 | 0.972 | 147.84 | 25.0 |
| 15.5 | -0.37 | -0.32 | -0.31 | 0.00 | 0.03 | 0.02 | 1.31 | 1.32 | 1.39 | -0.02 | -0.01 | -0.01 | 0.723 | 0.925 | 145.30 | 24.4 |
| 16.0 | -0.26 | -0.18 | -0.26 | 0.02 | 0.00 | 0.03 | 1.17 | 1.22 | 1.30 | 0.00 | 0.00 | 0.00 | 0.712 | 0.862 | 139.77 | 22.5 |
| 16.5 | -0.18 | -0.19 | -0.21 | 0.00 | -0.01 | 0.03 | 1.08 | 1.12 | 1.12 | 0.00 | 0.01 | 0.01 | 0.682 | 0.812 | 135.80 | 21.8 |
| 17.0 | -0.13 | -0.10 | -0.14 | -0.01 | 0.01 | 0.02 | 0.97 | 0.99 | 1.03 | 0.01 | 0.00 | 0.00 | 0.662 | 0.750 | 129.28 | 20.4 |
| 17.5 | -0.09 | -0.03 | -0.13 | 0.00 | 0.00 | 0.04 | 0.97 | 0.95 | 0.95 | 0.01 | -0.01 | 0.00 | 0.662 | 0.723 | 128.28 | 19.4 |
| 18.0 | -0.04 | 0.00 | -0.05 | 0.00 | -0.01 | 0.03 | 0.91 | 0.87 | 0.88 | 0.02 | -0.01 | 0.02 | 0.655 | 0.678 | 123.64 | 18.1 |
| 18.5 | -0.04 | 0.03 | -0.03 | -0.04 | -0.01 | 0.02 | 0.82 | 0.84 | 0.86 | 0.01 | -0.01 | 0.03 | 0.643 | 0.652 | 122.21 | 17.7 |
| 19.0 | 0.00 | 0.06 | -0.03 | -0.02 | 0.00 | 0.02 | 0.73 | 0.77 | 0.76 | -0.01 | 0.01 | 0.02 | 0.618 | 0.610 | 117.53 | 17.4 |
| 19.5 | 0.05 | 0.10 | 0.04 | -0.01 | -0.01 | 0.00 | 0.68 | 0.74 | 0.69 | -0.03 | -0.02 | 0.02 | 0.620 | 0.567 | 112.08 | 15.9 |
| 20.0 | 0.10 | 0.13 | 0.08 | 0.00 | -0.01 | 0.00 | 0.66 | 0.73 | 0.67 | -0.03 | -0.01 | 0.02 | 0.632 | 0.543 | 110.17 | 14.6 |
| 20.5 | 0.12 | 0.13 | 0.09 | 0.00 | 0.00 | 0.00 | 0.61 | 0.69 | 0.61 | -0.02 | -0.01 | 0.02 | 0.617 | 0.517 | 107.39 | 14.4 |
| 21.0 | 0.14 | 0.12 | 0.11 | 0.01 | -0.01 | -0.01 | 0.59 | 0.62 | 0.58 | 0.00 | -0.01 | 0.02 | 0.604 | 0.494 | 105.10 | 14.3 |
| 21.5 | 0.15 | 0.13 | 0.13 | 0.00 | -0.01 | 0.00 | 0.54 | 0.56 | 0.52 | 0.00 | -0.01 | 0.01 | 0.588 | 0.459 | 99.94 | 13.9 |
| 22.0 | 0.16 | 0.15 | 0.15 | 0.00 | 0.00 | -0.01 | 0.51 | 0.51 | 0.47 | -0.01 | -0.01 | 0.01 | 0.581 | 0.429 | 95.68 | 13.4 |
| 22.5 | 0.19 | 0.19 | 0.18 | 0.00 | 0.00 | -0.01 | 0.46 | 0.47 | 0.45 | -0.01 | -0.01 | 0.01 | 0.584 | 0.393 | 89.67 | 12.3 |
| 23.0 | 0.22 | 0.21 | 0.22 | 0.00 | 0.00 | 0.00 | 0.42 | 0.44 | 0.39 | -0.01 | -0.01 | 0.01 | 0.587 | 0.358 | 83.46 | 11.3 |
| 23.5 | 0.24 | 0.24 | 0.25 | 0.00 | 0.01 | -0.01 | 0.38 | 0.40 | 0.37 | -0.01 | 0.00 | 0.00 | 0.590 | 0.325 | 77.42 | 10.4 |
| 24.0 | 0.26 | 0.25 | 0.26 | 0.00 | 0.00 | 0.00 | 0.36 | 0.37 | 0.35 | -0.01 | 0.00 | 0.00 | 0.592 | 0.305 | 74.08 | 9.9 |
| 24.5 | 0.28 | 0.27 | 0.29 | 0.01 | 0.00 | 0.00 | 0.33 | 0.35 | 0.33 | -0.01 | 0.00 | 0.00 | 0.598 | 0.280 | 69.53 | 9.1 |

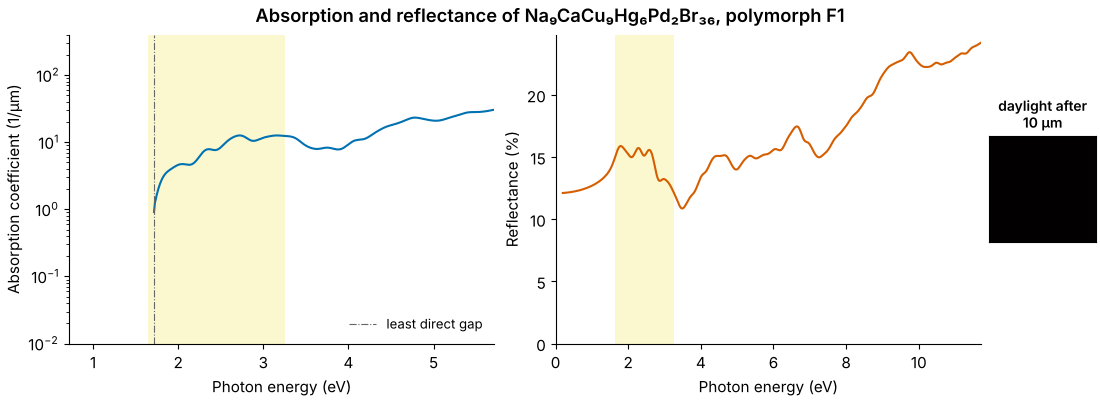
The absorption coefficient of the mean permittivity (left), and the reflectance face on as a mean over polarisations, smoothed by 0.05 eV (middle), moved up by 1.25 eV to HSE06's gap. Yellow marks the visible range. The square is the colour of daylight after 10 µm of the crystal, with no loss to reflection.

Daylight that has passed 10 µm of the crystal has the CIELAB coordinates L* 0, a* 1, b* 0, which is black. With no shift it has L* 0, a* 0, b* 0, which is black. Daylight and the eye are the CIE's standards, D65 and the observer of 1931.

These are the most prominent peaks of the mean ε₂ between bands below 12 eV, after smoothing by 0.1 eV. The shares are those of the transitions within 0.25 eV of each, by the shells on which they start and end.

| Energy (eV) | ε₂ | Largest shares |
| --- | --- | --- |
| 2.68 | 1.80 | Cu d → Br p 33%, Cu d → Pd d 20% and Cu d → Hg s 14% |
| 6.68 | 3.03 | Br p → Br p 20%, Br p → Hg s 13% and Cu d → Br p 9% |
| 9.26 | 4.50 | Br p → Br p 12%, Br p → Hg p 9% and Br p → Ca d 8% |

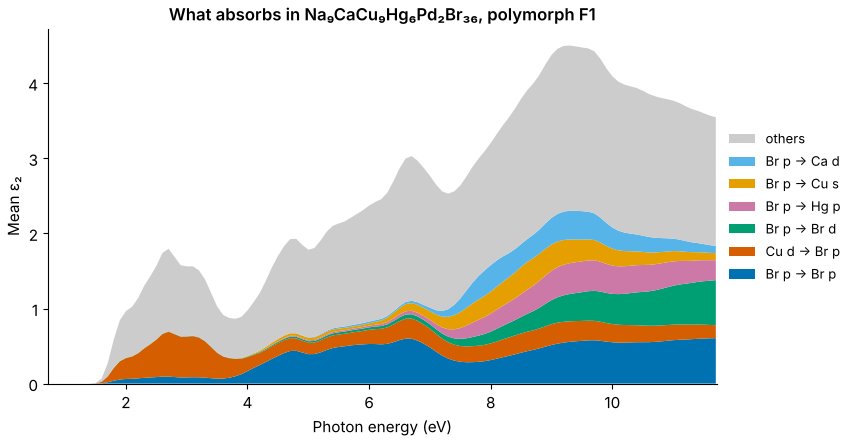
The mean ε₂, moved up by 1.25 eV to HSE06's gap, smoothed by 0.1 eV and split by the shells on which its transitions start and end. The shares are those at the coarser mesh's points, by the states' weights in the atoms' spheres.

#### Energy loss and films

A fast electron loses energy in proportion to −Im(1/ε), which peaks at a plasmon, where ε₁ passes through zero. A peak at which ε₁ stays far from zero comes from transitions between bands, and the main plasmon can lie above the range shown. Local fields, which are left out, move such peaks, and transitions above 30 eV count here only by their static part.

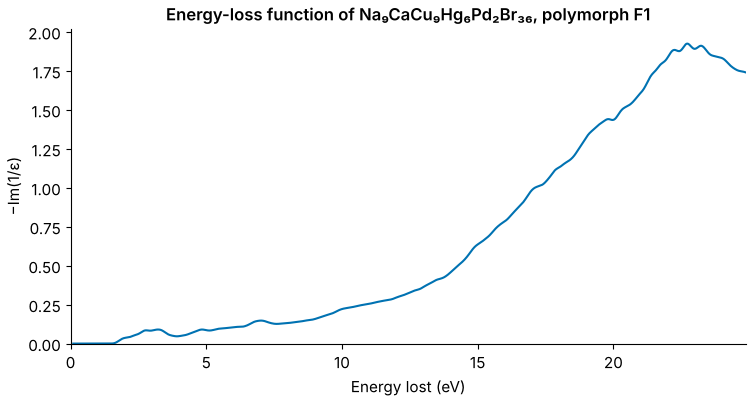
The loss function of the mean permittivity, as fast electrons would see it at small angles, moved up by 1.25 eV to HSE06's gap, smoothed by 0.1 eV.

A free-standing film of thickness d passes the share |(1 − r²) e^(iδ) / (1 − r² e^(2iδ))|² of the light, with r = (√ε − 1)/(√ε + 1) and δ = 2π √ε d/λ. The table gives it in %, for the mean permittivity.

| Wavelength (nm) | 50 nm | 200 nm | 1000 nm |
| --- | --- | --- | --- |
| 193 | 9.5 | 0.0 | 0.0 |
| 248 | 29.4 | 1.2 | 0.0 |
| 355 | 46.3 | 13.4 | 0.0 |
| 405 | 37.6 | 7.0 | 0.0 |
| 486 | 37.5 | 10.9 | 0.0 |
| 589 | 47.8 | 26.0 | 0.7 |
| 656 | 49.3 | 29.6 | 1.6 |
| 1064 | 80.9 | 80.8 | 100.0 |
| 1550 | 90.1 | 61.0 | 70.0 |
| 2500 | 95.9 | 67.8 | 67.3 |

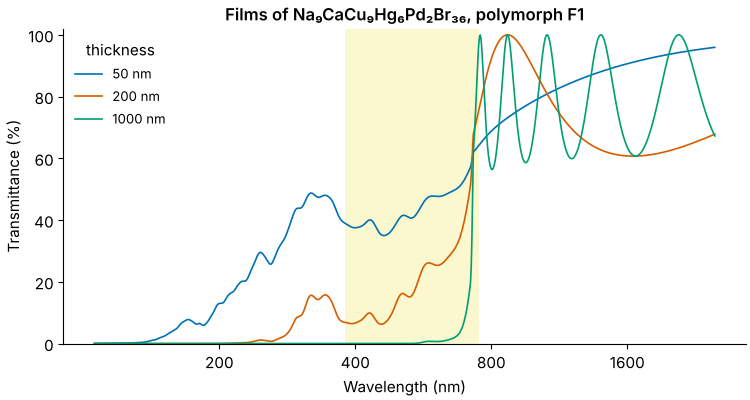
The transmittance of free-standing films of fine grains, with their interference fringes, moved up by 1.25 eV to HSE06's gap. Yellow marks the visible range.

#### Refractive index

Under the gap the principal indices are the roots of the tensor's eigenvalues, and the birefringence is the greatest less the least. The lattice's part, which lowers the index in the infrared, is left out.

| Wavelength (nm) | Least | Middle | Greatest | Mean | Birefringence |
| --- | --- | --- | --- | --- | --- |
| 1064 | 2.027 | 2.144 | 2.204 | 2.125 | 0.178 |
| 1550 | 1.999 | 2.110 | 2.162 | 2.090 | 0.163 |
| 2500 | 1.987 | 2.094 | 2.144 | 2.075 | 0.157 |
| 5000 | 1.981 | 2.087 | 2.136 | 2.068 | 0.155 |

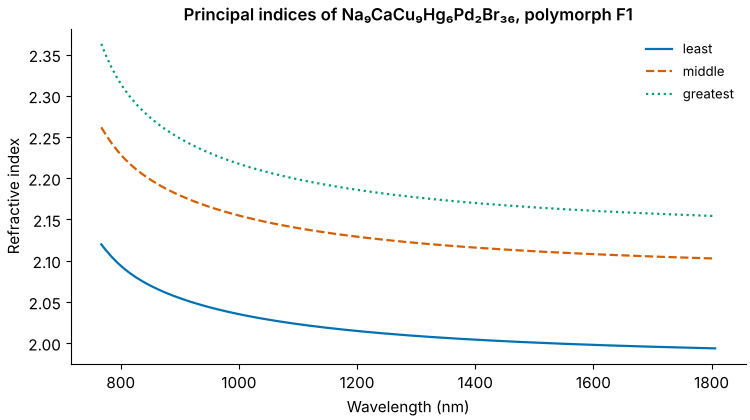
The three principal refractive indices where the crystal doesn't absorb by direct transitions, moved up by 1.25 eV to HSE06's gap. The lattice's part is left out.

Up to 1.29 eV the mean permittivity fits Sellmeier's form n² = 3.4326 + 0.8395 λ²/(λ² − 0.25993), with λ in µm, and misses by 3.5e-04 as a root mean square. From it come the group index, n − λ dn/dλ, and the dispersion of the group velocity, λ³/(2πc²) d²n/dλ². The lattice's part, which turns the dispersion negative in the infrared, is left out.

| Wavelength (nm) | Index | Group index | Dispersion (fs²/mm) |
| --- | --- | --- | --- |
| 1064 | 2.127 | 2.279 | 1186 |
| 1550 | 2.091 | 2.146 | 518 |
| 2500 | 2.076 | 2.094 | 257 |

#### Excitons

The gap is indirect, so this is the exciton between the two band edges, and not the one that light makes directly. The band structure's run gave the edges' curvatures along x, y and z, as inverse masses in units of the free electron's: 0.037, 0.105, 0.252 for holes and 0.189, 0.115, 0.084 for electrons. Their means are 0.131 and 0.129, so the reduced mass is μ = 1/(0.131 + 0.129) = 3.836. With the electronic permittivity ε = 4.27, the hydrogen model binds an exciton by 13.606 eV × μ/ε² = 2861 meV, at a radius of 0.529 Å × ε/μ = 0.6 Å. That radius is under 8 Å, the least at which the model is trusted here, so the number only says that the exciton is tightly bound.

#### As a solar absorber

A film of thickness d with a mirror behind it absorbs the share 1 − exp(−2αd) of each energy in the standard spectrum AM1.5G (ASTM G173, 1000 W/m²), which gives its short-circuit current J. Its dark current is taken as the emission of a perfect absorber with its gap of 1.7079 eV, without spin–orbit coupling, at 300 K: J₀ = 2πq (kT)³ (x² + 2x + 2) exp(−x)/(h³c²) = 2.50e-23 mA/cm², with q the electron's charge and x the gap over kT. So a weak edge lowers the current, and isn't allowed to raise the open-circuit voltage, V = kT ln(J/J₀ + 1)/q. The efficiency is the greatest power on the diode's curve, J × V × the fill factor, over the sunlight's. All the sunlight above the gap would give 22.2 mA/cm² and 28.9%, which is Shockley and Queisser's limit. Defects, reflection and transport are left out.

| Thickness (nm) | J (mA/cm²) | Share of the light above the gap (%) | V (V) | Fill factor | Efficiency (%) |
| --- | --- | --- | --- | --- | --- |
| 50 | 9.86 | 44 | 1.405 | 0.909 | 12.6 |
| 100 | 14.65 | 66 | 1.415 | 0.910 | 18.9 |
| 200 | 18.76 | 84 | 1.421 | 0.910 | 24.3 |
| 500 | 21.43 | 96 | 1.425 | 0.910 | 27.8 |
| 1000 | 21.93 | 99 | 1.425 | 0.910 | 28.4 |
| 2000 | 22.02 | 99 | 1.425 | 0.910 | 28.6 |
| 5000 | 22.02 | 99 | 1.425 | 0.910 | 28.6 |

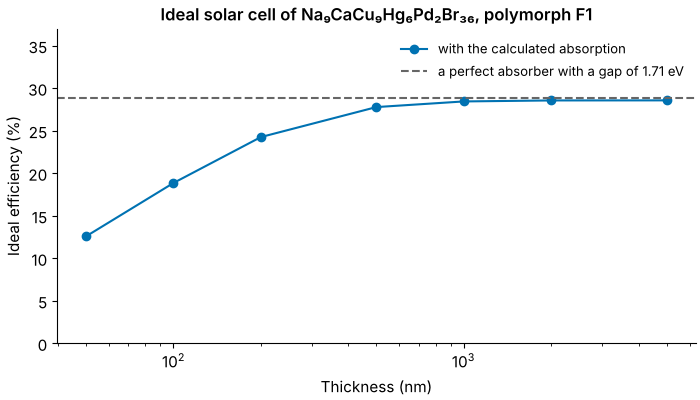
An ideal solar cell's efficiency against the film's thickness, with two passes of the light and a perfect absorber's dark current.

#### Error bars

Each value was found again from the coarser mesh's spectrum, and with the gap raised by its own error bar. Its error bar is the root of the sum of the two changes' squares. That covers the sampling of the Brillouin zone alone. The last column has each value with r²SCAN+rVV10's own gap, and so shows how much it hangs on the functional. Neither covers excitons, local fields or the lattice's motion.

|  | Finer mesh | Coarser mesh | Gap raised by its error bar | ± | With no shift |
| --- | --- | --- | --- | --- | --- |
| Mean electronic permittivity after the shift | 4.272 | 4.530 | 4.267 | 0.259 | 5.416 |
| Least principal permittivity | 3.918 | 4.256 | 3.914 | 0.338 | 4.817 |
| Greatest principal permittivity | 4.550 | 4.781 | 4.545 | 0.231 | 5.920 |
| Mean index at 1064 nm | 2.1252 | 2.2085 | 2.1234 | 0.0833 | – |
| Birefringence at 1064 nm without local fields | 0.1777 | 0.1555 | 0.1770 | 0.0221 | – |
| Energy at which absorption first reaches 1 per µm (eV) | 1.718 | 1.716 | 1.735 | 0.017 | 0.589 |
| Absorption 0.5 eV above the least direct gap (1/µm) | 5.40 | 7.58 | 5.41 | 2.18 | 2.24 |
| Absorption 1 eV above the least direct gap (1/µm) | 12.61 | 13.90 | 12.67 | 1.29 | 6.52 |
| Ideal solar efficiency of a 500 nm film (%) | 27.78 | 28.20 | 27.57 | 0.47 | 11.50 |
| Ideal solar efficiency of a 2 µm film (%) | 28.56 | 28.57 | 28.41 | 0.15 | 12.51 |
| Solar limit of a perfect absorber with the same gap (%) | 28.86 | 28.86 | 28.73 | 0.13 | 12.56 |
| Reflectance at 589 nm (%) | 14.87 | 15.96 | 14.85 | 1.09 | 12.54 |

The error bar of HSE06's gaps is the 0.0084 eV between its two meshes, and covers the mesh alone.

#### Limits

The shift rests on HSE06. Another hybrid can give another gap, which the error bars don't cover.

The exciton's radius is too small for the hydrogen model, so its binding is only a rough size.

Local fields differ between the axes, so they can change the birefringence by far more than its error bar here. A self-consistent response to a field includes them, and this spectrum doesn't.

Gaussians at a few k-points give the absorption just above the edge as separate bumps, and what they spill under the least direct gap is cut from ε₂ but kept in ε₁. So the onset and any thin film's efficiency are rough.

HSE06's gap may not have fully settled, since a run with more cycles gives a slightly different one. The error bars don't cover that.



Further known sources of error: the limited number of empty bands; the electrons' incomplete convergence.

## The gap against temperature of Na9CaCu9Hg6Pd2Br36 in polymorph F1

Structure: F1-1 (P1), 63 atoms, which stands for 99% of the polymorph's weight at 300 K; these results are for that ordering alone

Atoms move even at 0 K, and that moves the band edges. The shift is found here by freezing the motion. In a supercell every phonon is given its root mean square amplitude at a temperature, with a random sign, and DFT gives the levels of that one arrangement. Each pattern of signs is calculated forward and reversed, which cancels every term that is odd in the displacements, and several patterns show how much is left of the cross terms between modes. The same signs serve at every temperature. Freezing the atoms is sound between levels that lie far more than a phonon's energy apart, and is rough for closer ones.

The levels are from VASP with r²SCAN+rVV10 at a cutoff of 500 eV. The density is summed at the one wave vector (¼, ¼, ¼) of the supercell, which can split degenerate levels a little, and the wave vectors of the band edges are added with no weight. The weighted point alone sets the Fermi level, so the occupations that VASP prints at the others mean nothing, and the edges are found by counting bands. Only differences from the same supercell at rest are used. A single edge's shift is measured from the cell's mean electrostatic potential, and only the gap's is free of that reference.

### The supercells and their phonons

A displaced supercell samples only the phonons whose waves fit it, so it should be wide in every direction. Among the multiples of the cell of its size, the roundest was taken. There is no smaller one to check it against.

| Supercell | Atoms | Rows, in the cell's vectors | Lengths (Å) | Volume (Å³) |
| --- | --- | --- | --- | --- |
| Main | 63 | 1 0 0; 0 1 0; 0 0 1 | 11.91, 12.25, 14.12 | 1705 |

The phonons come from PET-MAD, a potential learned from r²SCAN, which is the one meant here unless another is named, by displacements of 0.02 Å at DFT's lattice. Relaxed in it, the atoms moved by up to 0.55 Å, to another structure, so its curvatures were taken at DFT's own positions, where its forces reach 0.14 eV/Å. All of that took 104 s of wall time on 16 virtual x86-64 CPUs (AMD EPYC), loading included. The main supercell has 186 modes besides the translations, all real. Their frequencies in THz are:

```
0.45 0.52 0.61 0.65 0.68 0.72 0.76 0.77 0.84 0.86 0.87 0.89 0.93 0.96 0.97 0.98
1.01 1.02 1.05 1.08 1.11 1.13 1.14 1.15 1.16 1.17 1.19 1.21 1.24 1.25 1.27 1.31
1.32 1.35 1.35 1.38 1.41 1.44 1.46 1.48 1.50 1.52 1.54 1.55 1.56 1.59 1.62 1.65
1.67 1.70 1.72 1.73 1.78 1.80 1.85 1.89 1.92 1.96 1.97 1.99 2.03 2.05 2.06 2.11
2.13 2.15 2.18 2.21 2.24 2.28 2.29 2.34 2.38 2.40 2.45 2.51 2.55 2.58 2.58 2.66
2.66 2.72 2.74 2.76 2.82 2.85 2.86 2.91 2.95 2.98 3.03 3.08 3.08 3.17 3.19 3.20
3.23 3.25 3.29 3.33 3.36 3.39 3.46 3.51 3.52 3.58 3.66 3.67 3.75 3.83 3.85 3.92
3.97 4.03 4.07 4.11 4.11 4.18 4.20 4.24 4.26 4.33 4.35 4.39 4.41 4.44 4.49 4.52
4.53 4.58 4.61 4.64 4.69 4.72 4.75 4.77 4.78 4.85 4.88 4.92 4.95 4.96 4.98 5.02
5.04 5.09 5.09 5.10 5.14 5.17 5.19 5.24 5.26 5.29 5.34 5.36 5.37 5.44 5.45 5.54
5.56 5.62 5.69 5.72 5.76 5.77 5.81 5.85 5.92 5.93 6.00 6.04 6.07 6.09 6.22 6.26
6.34 6.47 6.52 6.67 6.82 6.86 6.92 7.01 7.12 7.35
```

A mode of angular frequency ω has the mean square amplitude σ² = (ħ/2ω) coth(ħω/2kT), in coordinates weighted by the square root of the mass. Summed over the modes, that gives each element's root mean square displacement along one axis, in pm:

| T (K) | Na | Ca | Cu | Br | Pd | Hg |
| --- | --- | --- | --- | --- | --- | --- |
| 0 | 7.5 | 5.5 | 6.4 | 5.2 | 4.1 | 4.6 |
| 75 | 9.3 | 7.1 | 10.4 | 7.9 | 6.1 | 9.1 |
| 150 | 11.9 | 9.2 | 14.4 | 10.7 | 8.2 | 12.7 |
| 300 | 16.4 | 12.6 | 20.2 | 15.0 | 11.5 | 17.9 |
| 600 | 23.0 | 17.7 | 28.5 | 21.2 | 16.2 | 25.3 |

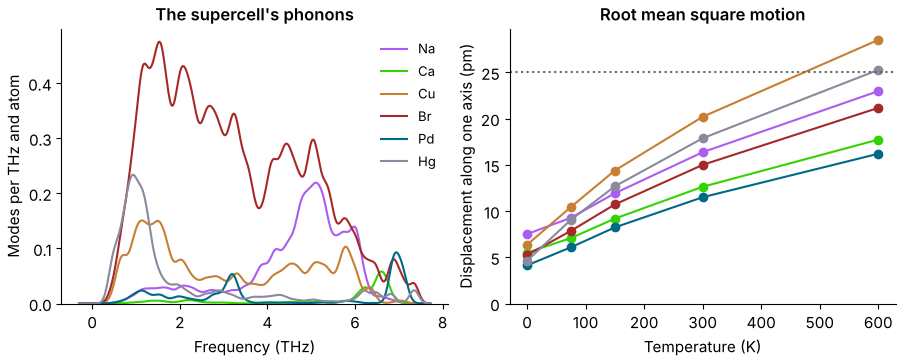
The phonons from which the supercell of 63 atoms is displaced, divided among the elements by their shares of each mode's kinetic energy (left), and each element's harmonic motion (right). Temperatures at which any element passes the dotted line aren't used.

Harmonic motion is taken as a guide only up to 25 pm, and the supercells are displaced as at 0, 150 and 300 K.

### The main supercell, of 63 atoms

At rest its 580 electrons fill 290 bands. VASP's settings, its cycles and its levels round the gap were:

```
ENCUT = 500
EDIFF = 1.89e-05
NBANDS = 347
ISMEAR = 0
SIGMA = 0.02
METAGGA = R2SCAN
LUSE_VDW = True
BPARAM = 11.95
CPARAM = 0.0093
ISYM = -1
```

```
       N       E                     dE             d eps       ncg     rms          rms(c)
DAV:   1    -0.996919888991E+03   -0.99692E+03   -0.14177E+01  2580   0.159E+01    0.907E+00
DAV:   2    -0.996636371166E+03    0.28352E+00   -0.74877E+00  2760   0.234E+01    0.790E+00
DAV:   3    -0.996361727417E+03    0.27464E+00   -0.42151E+00  2685   0.107E+01    0.248E+00
DAV:   4    -0.996326359488E+03    0.35368E-01   -0.38196E-01  3525   0.367E+00    0.170E+00
DAV:   5    -0.996327887918E+03   -0.15284E-02   -0.10888E-01  3450   0.112E+00    0.123E+00
DAV:   6    -0.996327310041E+03    0.57788E-03   -0.14756E-02  3045   0.100E+00    0.810E-01
DAV:   7    -0.996324706954E+03    0.26031E-02   -0.19798E-02  3405   0.919E-01    0.327E-01
DAV:   8    -0.996323845217E+03    0.86174E-03   -0.57731E-03  3330   0.471E-01    0.175E-01
DAV:   9    -0.996323770046E+03    0.75172E-04   -0.17588E-03  3705   0.144E-01    0.118E-01
DAV:  10    -0.996323659355E+03    0.11069E-03   -0.27997E-04  2970   0.517E-02    0.688E-02
DAV:  11    -0.996323491695E+03    0.16766E-03   -0.14742E-04  2475   0.667E-02    0.345E-02
DAV:  12    -0.996323445326E+03    0.46369E-04   -0.49301E-05  1740   0.556E-02    0.140E-02
DAV:  13    -0.996323440303E+03    0.50229E-05   -0.14611E-05  1455   0.193E-02
   1 F= -.99632344E+03 E0= -.99632344E+03  d E =-.152697E-11
```

```
 k-point     2 :       0.3333   -0.5000    0.0000
  band No.  band energies     occupation
    285       1.2363      2.00000
    286       1.2857      2.00000
    287       1.3511      2.00000
    288       1.3913      2.00000
    289       1.5209      2.00000
    290       1.6034      2.00000
    291       2.0918      0.00000
    292       2.1578      0.00000
    293       2.5725      0.00000
    294       2.6537      0.00000
    295       3.0741      0.00000
    296       3.2457      0.00000
 k-point     3 :       0.0000    0.0000    0.0000
  band No.  band energies     occupation
    285       1.2562      2.00000
    286       1.3484      2.00000
    287       1.3657      2.00000
    288       1.4368      2.00000
    289       1.5265      2.00000
    290       1.5952      2.00000
    291       2.0539      0.00000
    292       2.1404      0.00000
    293       2.2821      0.00000
    294       2.6848      0.00000
    295       3.0699      0.00000
    296       3.2819      0.00000
```

In the supercell's zone the valence edge lies at (0.333, −0.5, 0), and the conduction edge at Γ. The gap at rest is 2.0539 − 1.6034 = 0.4505 eV, the energy is −996.3234 eV, and the root mean square force 0.009 eV/Å.

Vibrations mix levels that are closer than a phonon's energy, which here reaches 30 meV. So each edge is followed as the mean of a group of levels, cut off at the widest spacing that starts within 35 meV of the edge and ends beyond 35 meV. That is one level for the valence edge, at 1.6034 eV, and one level for the conduction edge, at 2.0539 eV. Their separation at rest is 0.4505 eV, and its change is taken as the gap's shift.

#### Main supercell at 0 K

Pattern 1, forward: 15 cycles, energy −995.6786 eV, root mean square force 0.224 eV/Å.

```
 k-point     2 :       0.3333   -0.5000    0.0000
  band No.  band energies     occupation
    285       1.2220      2.00000
    286       1.2683      2.00000
    287       1.3002      2.00000
    288       1.3908      2.00000
    289       1.5133      2.00000
    290       1.5843      2.00000
    291       2.0350      0.00000
    292       2.1289      0.00000
    293       2.6155      0.00000
    294       2.7119      0.00000
    295       3.0281      0.00000
    296       3.2363      0.00000
 k-point     3 :       0.0000    0.0000    0.0000
  band No.  band energies     occupation
    285       1.2197      2.00000
    286       1.3119      2.00000
    287       1.3723      2.00000
    288       1.3989      2.00000
    289       1.5165      2.00000
    290       1.5738      2.00000
    291       1.9979      0.00000
    292       2.1081      0.00000
    293       2.3068      0.00000
    294       2.7323      0.00000
    295       3.0611      0.00000
    296       3.2744      0.00000
```

Pattern 1, reversed: 16 cycles, energy −995.6855 eV, root mean square force 0.217 eV/Å.

```
 k-point     2 :       0.3333   -0.5000    0.0000
  band No.  band energies     occupation
    285       1.2403      2.00000
    286       1.3013      2.00000
    287       1.3581      2.00000
    288       1.3921      2.00000
    289       1.5039      2.00000
    290       1.5923      2.00000
    291       2.1445      0.00000
    292       2.1835      0.00000
    293       2.5003      0.00000
    294       2.5751      0.00000
    295       3.1180      0.00000
    296       3.2460      0.00000
 k-point     3 :       0.0000    0.0000    0.0000
  band No.  band energies     occupation
    285       1.2606      2.00000
    286       1.3341      2.00000
    287       1.3573      2.00000
    288       1.4559      2.00000
    289       1.5165      2.00000
    290       1.5849      2.00000
    291       2.1087      0.00000
    292       2.1534      0.00000
    293       2.2465      0.00000
    294       2.6136      0.00000
    295       3.0685      0.00000
    296       3.2838      0.00000
```

Pattern 2, forward: 15 cycles, energy −995.6791 eV, root mean square force 0.203 eV/Å.

```
 k-point     2 :       0.3333   -0.5000    0.0000
  band No.  band energies     occupation
    285       1.2672      2.00000
    286       1.3041      2.00000
    287       1.3637      2.00000
    288       1.4331      2.00000
    289       1.5105      2.00000
    290       1.6187      2.00000
    291       2.0759      0.00000
    292       2.1312      0.00000
    293       2.4863      0.00000
    294       2.7309      0.00000
    295       3.0568      0.00000
    296       3.1495      0.00000
 k-point     3 :       0.0000    0.0000    0.0000
  band No.  band energies     occupation
    285       1.2937      2.00000
    286       1.3673      2.00000
    287       1.3876      2.00000
    288       1.4158      2.00000
    289       1.5371      2.00000
    290       1.6105      2.00000
    291       2.0392      0.00000
    292       2.1207      0.00000
    293       2.2708      0.00000
    294       2.6861      0.00000
    295       3.0609      0.00000
    296       3.1871      0.00000
```

Pattern 2, reversed: 17 cycles, energy −995.7105 eV, root mean square force 0.194 eV/Å.

```
 k-point     2 :       0.3333   -0.5000    0.0000
  band No.  band energies     occupation
    285       1.2039      2.00000
    286       1.2348      2.00000
    287       1.2915      2.00000
    288       1.3681      2.00000
    289       1.5080      2.00000
    290       1.5610      2.00000
    291       2.0898      0.00000
    292       2.1825      0.00000
    293       2.4714      0.00000
    294       2.7165      0.00000
    295       3.0704      0.00000
    296       3.3167      0.00000
 k-point     3 :       0.0000    0.0000    0.0000
  band No.  band energies     occupation
    285       1.2094      2.00000
    286       1.2966      2.00000
    287       1.3132      2.00000
    288       1.4328      2.00000
    289       1.4997      2.00000
    290       1.5560      2.00000
    291       2.0536      0.00000
    292       2.1517      0.00000
    293       2.2319      0.00000
    294       2.6939      0.00000
    295       3.0658      0.00000
    296       3.3684      0.00000
```

Pattern 3, forward: 13 cycles, energy −995.6766 eV, root mean square force 0.224 eV/Å.

```
 k-point     2 :       0.3333   -0.5000    0.0000
  band No.  band energies     occupation
    285       1.2379      2.00000
    286       1.2677      2.00000
    287       1.3469      2.00000
    288       1.3856      2.00000
    289       1.5221      2.00000
    290       1.5708      2.00000
    291       2.1684      0.00000
    292       2.3102      0.00000
    293       2.4756      0.00000
    294       2.5296      0.00000
    295       3.2134      0.00000
    296       3.3614      0.00000
 k-point     3 :       0.0000    0.0000    0.0000
  band No.  band energies     occupation
    285       1.2690      2.00000
    286       1.3244      2.00000
    287       1.3665      2.00000
    288       1.4174      2.00000
    289       1.5210      2.00000
    290       1.5633      2.00000
    291       2.1293      0.00000
    292       2.2098      0.00000
    293       2.3193      0.00000
    294       2.5520      0.00000
    295       3.1441      0.00000
    296       3.3972      0.00000
```

Pattern 3, reversed: 15 cycles, energy −995.7099 eV, root mean square force 0.210 eV/Å.

```
 k-point     2 :       0.3333   -0.5000    0.0000
  band No.  band energies     occupation
    285       1.2217      2.00000
    286       1.2898      2.00000
    287       1.3302      2.00000
    288       1.3894      2.00000
    289       1.5009      2.00000
    290       1.6043      2.00000
    291       1.9260      0.00000
    292       2.0934      0.00000
    293       2.6255      0.00000
    294       2.7551      0.00000
    295       2.9613      0.00000
    296       3.1430      0.00000
 k-point     3 :       0.0000    0.0000    0.0000
  band No.  band energies     occupation
    285       1.2324      2.00000
    286       1.3437      2.00000
    287       1.3551      2.00000
    288       1.4341      2.00000
    289       1.5156      2.00000
    290       1.5952      2.00000
    291       1.8903      0.00000
    292       2.0787      0.00000
    293       2.2923      0.00000
    294       2.7888      0.00000
    295       3.0115      0.00000
    296       3.1796      0.00000
```

| Pattern | Separation, forward (eV) | Reversed (eV) | Their mean (eV) | Less that at rest (meV) | Valence edge's shift (meV) | Conduction edge's shift (meV) |
| --- | --- | --- | --- | --- | --- | --- |
| 1 | 0.4136 | 0.5164 | 0.4650 | +14.5 | −15.1 | −0.6 |
| 2 | 0.4205 | 0.4926 | 0.4566 | +6.0 | −13.5 | −7.5 |
| 3 | 0.5585 | 0.2860 | 0.4223 | −28.2 | −15.8 | −44.1 |

The mean shift of the gap is −2.6 meV, with a standard error of 13.1 meV over the 3 patterns.

#### Main supercell at 150 K

Pattern 1, forward: 16 cycles, energy −994.9488 eV, root mean square force 0.288 eV/Å.

```
 k-point     2 :       0.3333   -0.5000    0.0000
  band No.  band energies     occupation
    285       1.2088      2.00000
    286       1.2334      2.00000
    287       1.2870      2.00000
    288       1.4001      2.00000
    289       1.4981      2.00000
    290       1.5886      2.00000
    291       2.0089      0.00000
    292       2.1307      0.00000
    293       2.5860      0.00000
    294       2.7093      0.00000
    295       2.9799      0.00000
    296       3.2177      0.00000
 k-point     3 :       0.0000    0.0000    0.0000
  band No.  band energies     occupation
    285       1.2127      2.00000
    286       1.2811      2.00000
    287       1.3553      2.00000
    288       1.3932      2.00000
    289       1.4946      2.00000
    290       1.5750      2.00000
    291       1.9775      0.00000
    292       2.1005      0.00000
    293       2.2896      0.00000
    294       2.7039      0.00000
    295       3.0339      0.00000
    296       3.2539      0.00000
```

Pattern 1, reversed: 13 cycles, energy −994.7252 eV, root mean square force 0.337 eV/Å.

```
 k-point     2 :       0.3333   -0.5000    0.0000
  band No.  band energies     occupation
    285       1.2262      2.00000
    286       1.2526      2.00000
    287       1.3439      2.00000
    288       1.3730      2.00000
    289       1.4580      2.00000
    290       1.5609      2.00000
    291       2.1541      0.00000
    292       2.2078      0.00000
    293       2.4132      0.00000
    294       2.5459      0.00000
    295       3.1355      0.00000
    296       3.2334      0.00000
 k-point     3 :       0.0000    0.0000    0.0000
  band No.  band energies     occupation
    285       1.2336      2.00000
    286       1.2659      2.00000
    287       1.3390      2.00000
    288       1.4356      2.00000
    289       1.4923      2.00000
    290       1.5548      2.00000
    291       2.1086      0.00000
    292       2.1420      0.00000
    293       2.2335      0.00000
    294       2.5704      0.00000
    295       3.0545      0.00000
    296       3.2738      0.00000
```

Pattern 2, forward: 24 cycles, energy −994.8407 eV, root mean square force 0.281 eV/Å.

```
 k-point     2 :       0.3333   -0.5000    0.0000
  band No.  band energies     occupation
    285       1.2318      2.00000
    286       1.2715      2.00000
    287       1.3288      2.00000
    288       1.4178      2.00000
    289       1.4857      2.00000
    290       1.5912      2.00000
    291       2.0641      0.00000
    292       2.1328      0.00000
    293       2.3977      0.00000
    294       2.7933      0.00000
    295       3.0096      0.00000
    296       3.0829      0.00000
 k-point     3 :       0.0000    0.0000    0.0000
  band No.  band energies     occupation
    285       1.2526      2.00000
    286       1.3271      2.00000
    287       1.3391      2.00000
    288       1.3759      2.00000
    289       1.5172      2.00000
    290       1.5836      2.00000
    291       2.0332      0.00000
    292       2.1236      0.00000
    293       2.2313      0.00000
    294       2.6856      0.00000
    295       3.0255      0.00000
    296       3.1360      0.00000
```

Pattern 2, reversed: 14 cycles, energy −995.0114 eV, root mean square force 0.243 eV/Å.

```
 k-point     2 :       0.3333   -0.5000    0.0000
  band No.  band energies     occupation
    285       1.2029      2.00000
    286       1.2332      2.00000
    287       1.2655      2.00000
    288       1.3510      2.00000
    289       1.4721      2.00000
    290       1.5430      2.00000
    291       2.0894      0.00000
    292       2.1665      0.00000
    293       2.3493      0.00000
    294       2.7346      0.00000
    295       3.0161      0.00000
    296       3.2821      0.00000
 k-point     3 :       0.0000    0.0000    0.0000
  band No.  band energies     occupation
    285       1.2104      2.00000
    286       1.2847      2.00000
    287       1.2999      2.00000
    288       1.4092      2.00000
    289       1.4582      2.00000
    290       1.5393      2.00000
    291       2.0527      0.00000
    292       2.0976      0.00000
    293       2.1752      0.00000
    294       2.6716      0.00000
    295       3.0378      0.00000
    296       3.3251      0.00000
```

Pattern 3, forward: 13 cycles, energy −994.8875 eV, root mean square force 0.303 eV/Å.

```
 k-point     2 :       0.3333   -0.5000    0.0000
  band No.  band energies     occupation
    285       1.2259      2.00000
    286       1.2700      2.00000
    287       1.3372      2.00000
    288       1.4048      2.00000
    289       1.5222      2.00000
    290       1.5547      2.00000
    291       2.1750      0.00000
    292       2.3290      0.00000
    293       2.4210      0.00000
    294       2.5188      0.00000
    295       3.2342      0.00000
    296       3.3703      0.00000
 k-point     3 :       0.0000    0.0000    0.0000
  band No.  band energies     occupation
    285       1.2329      2.00000
    286       1.3153      2.00000
    287       1.3907      2.00000
    288       1.4053      2.00000
    289       1.5201      2.00000
    290       1.5484      2.00000
    291       2.1357      0.00000
    292       2.1959      0.00000
    293       2.3337      0.00000
    294       2.5137      0.00000
    295       3.1465      0.00000
    296       3.4340      0.00000
```

Pattern 3, reversed: 18 cycles, energy −994.9891 eV, root mean square force 0.267 eV/Å.

```
 k-point     2 :       0.3333   -0.5000    0.0000
  band No.  band energies     occupation
    285       1.2380      2.00000
    286       1.2769      2.00000
    287       1.3154      2.00000
    288       1.3485      2.00000
    289       1.4584      2.00000
    290       1.6008      2.00000
    291       1.9005      0.00000
    292       2.0705      0.00000
    293       2.5693      0.00000
    294       2.7722      0.00000
    295       2.9059      0.00000
    296       3.0836      0.00000
 k-point     3 :       0.0000    0.0000    0.0000
  band No.  band energies     occupation
    285       1.2473      2.00000
    286       1.3131      2.00000
    287       1.3338      2.00000
    288       1.4107      2.00000
    289       1.4721      2.00000
    290       1.5919      2.00000
    291       1.8633      0.00000
    292       2.0563      0.00000
    293       2.2548      0.00000
    294       2.8005      0.00000
    295       2.9448      0.00000
    296       3.1175      0.00000
```

| Pattern | Separation, forward (eV) | Reversed (eV) | Their mean (eV) | Less that at rest (meV) | Valence edge's shift (meV) | Conduction edge's shift (meV) |
| --- | --- | --- | --- | --- | --- | --- |
| 1 | 0.3889 | 0.5477 | 0.4683 | +17.8 | −28.7 | −10.9 |
| 2 | 0.4420 | 0.5097 | 0.4759 | +25.3 | −36.3 | −10.9 |
| 3 | 0.5810 | 0.2625 | 0.4217 | −28.8 | −25.6 | −54.4 |

The mean shift of the gap is +4.8 meV, with a standard error of 16.9 meV over the 3 patterns.

#### Main supercell at 300 K

Pattern 1, forward: 17 cycles, energy −993.7283 eV, root mean square force 0.405 eV/Å.

```
 k-point     2 :       0.3333   -0.5000    0.0000
  band No.  band energies     occupation
    285       1.1832      2.00000
    286       1.2192      2.00000
    287       1.2634      2.00000
    288       1.3972      2.00000
    289       1.4667      2.00000
    290       1.5716      2.00000
    291       1.9791      0.00000
    292       2.1177      0.00000
    293       2.5793      0.00000
    294       2.7167      0.00000
    295       2.9367      0.00000
    296       3.2003      0.00000
 k-point     3 :       0.0000    0.0000    0.0000
  band No.  band energies     occupation
    285       1.2040      2.00000
    286       1.2566      2.00000
    287       1.3170      2.00000
    288       1.3909      2.00000
    289       1.4589      2.00000
    290       1.5569      2.00000
    291       1.9501      0.00000
    292       2.0841      0.00000
    293       2.2812      0.00000
    294       2.6991      0.00000
    295       3.0048      0.00000
    296       3.2357      0.00000
```

Pattern 1, reversed: 13 cycles, energy −992.7960 eV, root mean square force 0.755 eV/Å.

```
 k-point     2 :       0.3333   -0.5000    0.0000
  band No.  band energies     occupation
    285       1.2108      2.00000
    286       1.2321      2.00000
    287       1.3301      2.00000
    288       1.3573      2.00000
    289       1.4217      2.00000
    290       1.5279      2.00000
    291       2.1542      0.00000
    292       2.2306      0.00000
    293       2.3164      0.00000
    294       2.4885      0.00000
    295       3.1413      0.00000
    296       3.2201      0.00000
 k-point     3 :       0.0000    0.0000    0.0000
  band No.  band energies     occupation
    285       1.2125      2.00000
    286       1.2446      2.00000
    287       1.3240      2.00000
    288       1.3965      2.00000
    289       1.4772      2.00000
    290       1.5225      2.00000
    291       2.0528      0.00000
    292       2.1438      0.00000
    293       2.2401      0.00000
    294       2.5062      0.00000
    295       3.0327      0.00000
    296       3.2606      0.00000
```

Pattern 2, forward: 17 cycles, energy −993.3286 eV, root mean square force 0.447 eV/Å.

```
 k-point     2 :       0.3333   -0.5000    0.0000
  band No.  band energies     occupation
    285       1.2240      2.00000
    286       1.2573      2.00000
    287       1.2640      2.00000
    288       1.4026      2.00000
    289       1.4590      2.00000
    290       1.5625      2.00000
    291       2.0358      0.00000
    292       2.1151      0.00000
    293       2.3079      0.00000
    294       2.8196      0.00000
    295       2.9571      0.00000
    296       3.0168      0.00000
 k-point     3 :       0.0000    0.0000    0.0000
  band No.  band energies     occupation
    285       1.2370      2.00000
    286       1.2822      2.00000
    287       1.3052      2.00000
    288       1.3164      2.00000
    289       1.4899      2.00000
    290       1.5576      2.00000
    291       2.0104      0.00000
    292       2.1090      0.00000
    293       2.1727      0.00000
    294       2.6705      0.00000
    295       2.9795      0.00000
    296       3.0830      0.00000
```

Pattern 2, reversed: 19 cycles, energy −993.8023 eV, root mean square force 0.339 eV/Å.

```
 k-point     2 :       0.3333   -0.5000    0.0000
  band No.  band energies     occupation
    285       1.1877      2.00000
    286       1.2292      2.00000
    287       1.2391      2.00000
    288       1.3227      2.00000
    289       1.4279      2.00000
    290       1.5163      2.00000
    291       2.0831      0.00000
    292       2.1623      0.00000
    293       2.2491      0.00000
    294       2.7509      0.00000
    295       2.9466      0.00000
    296       3.2462      0.00000
 k-point     3 :       0.0000    0.0000    0.0000
  band No.  band energies     occupation
    285       1.2101      2.00000
    286       1.2572      2.00000
    287       1.2835      2.00000
    288       1.3698      2.00000
    289       1.4166      2.00000
    290       1.5113      2.00000
    291       2.0178      0.00000
    292       2.0514      0.00000
    293       2.1622      0.00000
    294       2.6561      0.00000
    295       2.9954      0.00000
    296       3.2891      0.00000
```

Pattern 3, forward: 13 cycles, energy −993.4601 eV, root mean square force 0.476 eV/Å.

```
 k-point     2 :       0.3333   -0.5000    0.0000
  band No.  band energies     occupation
    285       1.2197      2.00000
    286       1.2589      2.00000
    287       1.3330      2.00000
    288       1.4100      2.00000
    289       1.4860      2.00000
    290       1.5631      2.00000
    291       2.1852      0.00000
    292       2.3334      0.00000
    293       2.3934      0.00000
    294       2.4940      0.00000
    295       3.2148      0.00000
    296       3.3621      0.00000
 k-point     3 :       0.0000    0.0000    0.0000
  band No.  band energies     occupation
    285       1.2250      2.00000
    286       1.2874      2.00000
    287       1.3777      2.00000
    288       1.4156      2.00000
    289       1.4836      2.00000
    290       1.5574      2.00000
    291       2.1382      0.00000
    292       2.1713      0.00000
    293       2.3812      0.00000
    294       2.4642      0.00000
    295       3.1317      0.00000
    296       3.4114      0.00000
```

Pattern 3, reversed: 16 cycles, energy −993.7657 eV, root mean square force 0.371 eV/Å.

```
 k-point     2 :       0.3333   -0.5000    0.0000
  band No.  band energies     occupation
    285       1.2402      2.00000
    286       1.2677      2.00000
    287       1.2958      2.00000
    288       1.3227      2.00000
    289       1.4300      2.00000
    290       1.5817      2.00000
    291       1.8488      0.00000
    292       2.0375      0.00000
    293       2.5104      0.00000
    294       2.7853      0.00000
    295       2.8588      0.00000
    296       3.0293      0.00000
 k-point     3 :       0.0000    0.0000    0.0000
  band No.  band energies     occupation
    285       1.2528      2.00000
    286       1.2934      2.00000
    287       1.3185      2.00000
    288       1.3800      2.00000
    289       1.4433      2.00000
    290       1.5729      2.00000
    291       1.8113      0.00000
    292       2.0225      0.00000
    293       2.2152      0.00000
    294       2.8202      0.00000
    295       2.8796      0.00000
    296       3.0567      0.00000
```

| Pattern | Separation, forward (eV) | Reversed (eV) | Their mean (eV) | Less that at rest (meV) | Valence edge's shift (meV) | Conduction edge's shift (meV) |
| --- | --- | --- | --- | --- | --- | --- |
| 1 | 0.3785 | 0.5249 | 0.4517 | +1.2 | −53.6 | −52.4 |
| 2 | 0.4479 | 0.5015 | 0.4747 | +24.2 | −64.0 | −39.8 |
| 3 | 0.5751 | 0.2296 | 0.4023 | −48.2 | −31.0 | −79.2 |

The mean shift of the gap is −7.6 meV, with a standard error of 21.3 meV over the 3 patterns.

### Wider groups of levels

Displacements also make the edge's levels repel those a little further out. That narrows the gap in the real crystal too, but a supercell holds only a few of those levels, and one that happens to lie close can push far too hard. In a flat band the outermost level is also just that of the site which the displacements favour most. The mean of a wider group, cut off at the widest spacing between 0.15 and 0.35 eV from the edge, has none of these effects among its own levels, real or not, though it keeps those with deeper ones, and may take in other bands that move differently. Its difference from the edge's own shift is counted as an error. In the main supercell the wide groups have 2 and 3 of the valence and conduction levels, whose means lie 0.5966 eV apart at rest.

| Supercell | T (K) | Pattern | Separation, forward (eV) | Reversed (eV) | Their mean less that at rest (meV) |
| --- | --- | --- | --- | --- | --- |
| Main | 0 | 1 | 0.5888 | 0.6214 | +8.5 |
| Main | 0 | 2 | 0.5790 | 0.6112 | −1.6 |
| Main | 0 | 3 | 0.6730 | 0.5345 | +7.1 |
| Main | 150 | 1 | 0.5792 | 0.6519 | +18.9 |
| Main | 150 | 2 | 0.5909 | 0.6009 | −0.7 |
| Main | 150 | 3 | 0.6833 | 0.5285 | +9.3 |
| Main | 300 | 1 | 0.5860 | 0.6708 | +31.7 |
| Main | 300 | 2 | 0.5866 | 0.6050 | −0.8 |
| Main | 300 | 3 | 0.7057 | 0.5105 | +11.4 |

### The amplitudes against DFT's forces

The displaced supercells also test the amplitudes. DFT's forces F do the work W = −F·u against the displacements u, which for harmonic motion is twice the energy E above rest. So 2E − W/2 is the quadratic part of DFT's energy, which should equal the potential's harmonic energy, and W/2 − E is the quartic part.

| T (K) | Pattern | Potential's harmonic energy (eV) | E, mean of the pair (eV) | W, mean of the pair (eV) | Quadratic part (eV) | Quartic part (eV) |
| --- | --- | --- | --- | --- | --- | --- |
| 0 | 1 | 0.639 | 0.641 | 1.294 | 0.636 | 0.006 |
| 0 | 2 | 0.639 | 0.629 | 1.265 | 0.625 | 0.004 |
| 0 | 3 | 0.639 | 0.630 | 1.277 | 0.622 | 0.009 |
| 150 | 1 | 1.343 | 1.486 | 3.240 | 1.353 | 0.134 |
| 150 | 2 | 1.343 | 1.397 | 2.972 | 1.309 | 0.089 |
| 150 | 3 | 1.343 | 1.385 | 2.921 | 1.310 | 0.075 |
| 300 | 1 | 2.477 | 3.061 | 7.430 | 2.408 | 0.654 |
| 300 | 2 | 2.477 | 2.758 | 6.204 | 2.414 | 0.344 |
| 300 | 3 | 2.477 | 2.711 | 6.067 | 2.388 | 0.323 |

The mean work over twice the potential's mean harmonic energy is r = 1.002 at 0 K, r = 1.133 at 150 K and r = 1.325 at 300 K. A ratio above 1, from either part, means that DFT's own amplitudes would be smaller. Their squares, and with them the shift, go as 1/√r at 0 K and nearer to 1/r when warm.

### Polar waves longer than the supercell

A periodic supercell holds no wave longer than itself, and so misses the long-range field of those longitudinal optical phonons, which binds a free electron and a free hole. That part is added by Fröhlich's model, to lowest order, over a sphere of wave vectors with the volume of the supercell's zone. Its radius is q = (6π²/1705)^(1/3) = 0.3263 Å⁻¹. A phonon of energy ħω and strength s moves an edge of mass m into the gap by s (e²k/π) [(n + 1) arctan(q/k) + (n/2) ln|(q − k)/(q + k)|], where k = √(2mω/ħ), n is its Bose occupation and e² = 14.400 eV Å. The second term, for absorption, works against the first, so this part need not grow on warming. Its singularity at q = k is rounded off over a tenth of k.

The phonons and strengths are the poles of the inverse of the direction-averaged permittivity, from this structure's Born charges, modes at Γ and electronic permittivity, ε∞ = 4.809. Those three are taken from the calculation of the permittivity and Born charges, by perturbation theory and finite displacements. The strengths add up to 0.1038, which is 1/ε∞ less the inverse of the static permittivity. The bands' curvatures are second differences of VASP's r²SCAN levels in the relaxed structure, at each edge and 0.05 Å⁻¹ to either side of it:

| Inverse mass (1/mₑ) | Along x | Along y | Along z |
| --- | --- | --- | --- |
| Holes | 0.037 | 0.105 | 0.252 |
| Electrons | 0.189 | 0.115 | 0.084 |

The masses are the inverses of these, and are capped at 50 electron masses. An inverse mass under 0.1 means that the level moves by under 1 meV over that step, or the wrong way, so it shows little more than that the band is flat there. The formula is averaged over 400 directions d, along each of which the inverse mass is the sum of d²/m over x, y and z.

| Phonon (meV) | Strength s | Hole at 0 K (meV) | Electron at 0 K (meV) | Hole at 150 K (meV) | Electron at 150 K (meV) | Hole at 300 K (meV) | Electron at 300 K (meV) |
| --- | --- | --- | --- | --- | --- | --- | --- |
| 1.57 | 0.0055 | 2.1 | 2.0 | 16.1 | 15.7 | 31.0 | 30.2 |
| 2.10 | 0.0009 | 0.4 | 0.4 | 2.1 | 2.1 | 4.0 | 3.9 |
| 2.30 | 0.0002 | 0.1 | 0.1 | 0.5 | 0.5 | 1.0 | 1.0 |
| 2.66 | 0.0028 | 1.3 | 1.3 | 6.0 | 5.9 | 11.2 | 11.1 |
| 2.86 | 0.0003 | 0.2 | 0.2 | 0.7 | 0.7 | 1.3 | 1.3 |
| 2.98 | 0.0007 | 0.3 | 0.3 | 1.3 | 1.3 | 2.4 | 2.4 |
| 3.05 | 0.0004 | 0.2 | 0.2 | 0.8 | 0.8 | 1.5 | 1.5 |
| 3.23 | 0.0009 | 0.5 | 0.5 | 1.8 | 1.8 | 3.3 | 3.3 |
| 3.38 | 0.0002 | 0.1 | 0.1 | 0.4 | 0.4 | 0.7 | 0.7 |
| 3.48 | 0.0011 | 0.6 | 0.6 | 2.1 | 2.1 | 3.9 | 3.8 |
| 3.54 | 0.0006 | 0.3 | 0.3 | 1.2 | 1.2 | 2.2 | 2.1 |
| 3.70 | 0.0010 | 0.6 | 0.5 | 1.8 | 1.8 | 3.3 | 3.3 |
| 3.84 | 0.0002 | 0.1 | 0.1 | 0.3 | 0.3 | 0.5 | 0.5 |
| 3.96 | 0.0008 | 0.5 | 0.4 | 1.4 | 1.4 | 2.5 | 2.5 |
| 4.07 | 0.0012 | 0.7 | 0.7 | 2.1 | 2.0 | 3.7 | 3.7 |
| 4.12 | 0.0007 | 0.4 | 0.4 | 1.2 | 1.1 | 2.1 | 2.1 |
| 4.21 | 0.0003 | 0.1 | 0.1 | 0.4 | 0.4 | 0.7 | 0.7 |
| 4.32 | 0.0004 | 0.2 | 0.2 | 0.7 | 0.7 | 1.2 | 1.2 |
| 4.40 | 0.0016 | 0.9 | 0.9 | 2.6 | 2.6 | 4.6 | 4.6 |
| 4.48 | 0.0003 | 0.2 | 0.2 | 0.4 | 0.4 | 0.7 | 0.8 |
| 4.59 | 0.0002 | 0.1 | 0.1 | 0.3 | 0.3 | 0.5 | 0.5 |
| 4.62 | 0.0012 | 0.7 | 0.7 | 1.9 | 1.9 | 3.3 | 3.3 |
| 4.67 | 0.0002 | 0.1 | 0.1 | 0.4 | 0.4 | 0.6 | 0.6 |
| 4.73 | 0.0009 | 0.6 | 0.5 | 1.5 | 1.5 | 2.6 | 2.6 |
| 4.80 | 0.0006 | 0.4 | 0.4 | 1.0 | 1.0 | 1.7 | 1.7 |
| 4.91 | 0.0014 | 0.9 | 0.8 | 2.2 | 2.2 | 3.7 | 3.8 |
| 5.05 | 0.0007 | 0.4 | 0.4 | 1.0 | 1.0 | 1.7 | 1.8 |
| 5.16 | 0.0002 | 0.2 | 0.1 | 0.4 | 0.4 | 0.6 | 0.6 |
| 5.23 | 0.0003 | 0.2 | 0.2 | 0.4 | 0.4 | 0.7 | 0.7 |
| 5.24 | 0.0006 | 0.4 | 0.4 | 0.9 | 0.9 | 1.5 | 1.5 |
| 5.40 | 0.0008 | 0.5 | 0.5 | 1.2 | 1.2 | 2.0 | 2.1 |
| 5.63 | 0.0003 | 0.2 | 0.2 | 0.4 | 0.4 | 0.6 | 0.6 |
| 5.69 | 0.0001 | 0.1 | 0.1 | 0.1 | 0.1 | 0.2 | 0.2 |
| 5.87 | 0.0003 | 0.2 | 0.2 | 0.5 | 0.5 | 0.8 | 0.8 |
| 6.02 | 0.0006 | 0.4 | 0.4 | 0.8 | 0.8 | 1.4 | 1.4 |
| 6.11 | 0.0002 | 0.1 | 0.1 | 0.3 | 0.3 | 0.5 | 0.5 |
| 6.21 | 0.0007 | 0.4 | 0.4 | 0.9 | 0.9 | 1.5 | 1.5 |
| 6.47 | 0.0001 | 0.1 | 0.1 | 0.1 | 0.1 | 0.2 | 0.2 |
| 6.64 | 0.0003 | 0.2 | 0.2 | 0.3 | 0.3 | 0.5 | 0.6 |
| 6.76 | 0.0003 | 0.2 | 0.2 | 0.5 | 0.5 | 0.7 | 0.8 |
| 6.82 | 0.0014 | 1.0 | 1.0 | 1.9 | 1.9 | 3.0 | 3.1 |
| 6.88 | 0.0005 | 0.3 | 0.3 | 0.6 | 0.6 | 1.0 | 1.0 |
| 7.09 | 0.0006 | 0.4 | 0.4 | 0.7 | 0.7 | 1.1 | 1.2 |
| 7.20 | 0.0005 | 0.4 | 0.4 | 0.7 | 0.7 | 1.1 | 1.1 |
| 7.26 | 0.0008 | 0.6 | 0.5 | 1.0 | 1.0 | 1.6 | 1.7 |
| 7.34 | 0.0003 | 0.2 | 0.2 | 0.4 | 0.4 | 0.6 | 0.6 |
| 7.60 | 0.0003 | 0.2 | 0.2 | 0.3 | 0.3 | 0.5 | 0.5 |
| 7.65 | 0.0011 | 0.8 | 0.8 | 1.4 | 1.4 | 2.2 | 2.2 |
| 7.81 | 0.0003 | 0.2 | 0.2 | 0.4 | 0.4 | 0.6 | 0.6 |
| 8.06 | 0.0004 | 0.3 | 0.3 | 0.5 | 0.5 | 0.8 | 0.8 |
| 8.21 | 0.0009 | 0.6 | 0.6 | 1.0 | 1.0 | 1.6 | 1.6 |
| 8.36 | 0.0005 | 0.4 | 0.4 | 0.6 | 0.6 | 0.9 | 1.0 |
| 8.48 | 0.0005 | 0.4 | 0.4 | 0.6 | 0.6 | 0.9 | 1.0 |
| 8.58 | 0.0007 | 0.5 | 0.5 | 0.8 | 0.9 | 1.3 | 1.3 |
| 8.74 | 0.0004 | 0.3 | 0.3 | 0.5 | 0.5 | 0.7 | 0.7 |
| 8.83 | 0.0002 | 0.1 | 0.1 | 0.2 | 0.2 | 0.3 | 0.3 |
| 8.92 | 0.0002 | 0.1 | 0.1 | 0.2 | 0.2 | 0.3 | 0.3 |
| 9.11 | 0.0002 | 0.1 | 0.1 | 0.2 | 0.2 | 0.3 | 0.3 |
| 9.22 | 0.0002 | 0.1 | 0.1 | 0.2 | 0.2 | 0.3 | 0.3 |
| 9.38 | 0.0001 | 0.1 | 0.1 | 0.1 | 0.1 | 0.2 | 0.2 |
| 9.68 | 0.0002 | 0.1 | 0.1 | 0.2 | 0.2 | 0.3 | 0.3 |
| 10.05 | 0.0002 | 0.2 | 0.1 | 0.2 | 0.2 | 0.3 | 0.3 |
| 10.29 | 0.0006 | 0.5 | 0.4 | 0.6 | 0.6 | 0.9 | 1.0 |
| 10.52 | 0.0001 | 0.1 | 0.1 | 0.1 | 0.1 | 0.2 | 0.2 |
| 10.61 | 0.0002 | 0.2 | 0.2 | 0.3 | 0.3 | 0.4 | 0.4 |
| 10.79 | 0.0002 | 0.2 | 0.2 | 0.3 | 0.3 | 0.4 | 0.4 |
| 10.84 | 0.0008 | 0.6 | 0.6 | 0.8 | 0.9 | 1.2 | 1.2 |
| 11.00 | 0.0008 | 0.6 | 0.6 | 0.9 | 0.9 | 1.2 | 1.3 |
| 11.13 | 0.0003 | 0.2 | 0.2 | 0.3 | 0.3 | 0.4 | 0.5 |
| 11.29 | 0.0003 | 0.2 | 0.2 | 0.3 | 0.3 | 0.4 | 0.4 |
| 11.60 | 0.0001 | 0.1 | 0.1 | 0.1 | 0.2 | 0.2 | 0.2 |
| 11.67 | 0.0001 | 0.1 | 0.1 | 0.1 | 0.1 | 0.2 | 0.2 |
| 11.75 | 0.0009 | 0.8 | 0.7 | 1.0 | 1.0 | 1.3 | 1.4 |
| 12.11 | 0.0003 | 0.2 | 0.2 | 0.3 | 0.3 | 0.4 | 0.4 |
| 12.23 | 0.0002 | 0.2 | 0.2 | 0.2 | 0.2 | 0.3 | 0.3 |
| 12.43 | 0.0002 | 0.1 | 0.1 | 0.2 | 0.2 | 0.2 | 0.2 |
| 12.64 | 0.0007 | 0.6 | 0.6 | 0.7 | 0.7 | 0.9 | 1.0 |
| 12.76 | 0.0005 | 0.4 | 0.4 | 0.5 | 0.5 | 0.7 | 0.7 |
| 13.07 | 0.0003 | 0.3 | 0.3 | 0.3 | 0.4 | 0.4 | 0.5 |
| 13.19 | 0.0004 | 0.4 | 0.4 | 0.4 | 0.4 | 0.6 | 0.6 |
| 13.26 | 0.0018 | 1.5 | 1.5 | 1.9 | 1.9 | 2.4 | 2.6 |
| 13.38 | 0.0005 | 0.4 | 0.4 | 0.5 | 0.5 | 0.6 | 0.7 |
| 13.43 | 0.0005 | 0.4 | 0.4 | 0.5 | 0.5 | 0.7 | 0.7 |
| 13.62 | 0.0005 | 0.4 | 0.4 | 0.5 | 0.5 | 0.6 | 0.6 |
| 13.84 | 0.0002 | 0.2 | 0.2 | 0.2 | 0.2 | 0.3 | 0.3 |
| 13.85 | 0.0004 | 0.3 | 0.3 | 0.4 | 0.4 | 0.5 | 0.5 |
| 14.19 | 0.0002 | 0.2 | 0.2 | 0.2 | 0.2 | 0.3 | 0.3 |
| 14.53 | 0.0002 | 0.2 | 0.2 | 0.2 | 0.2 | 0.3 | 0.3 |
| 14.60 | 0.0007 | 0.6 | 0.6 | 0.7 | 0.8 | 0.9 | 1.0 |
| 14.67 | 0.0005 | 0.5 | 0.5 | 0.5 | 0.5 | 0.6 | 0.7 |
| 14.95 | 0.0003 | 0.3 | 0.3 | 0.3 | 0.3 | 0.4 | 0.4 |
| 15.15 | 0.0001 | 0.1 | 0.1 | 0.1 | 0.1 | 0.1 | 0.2 |
| 15.44 | 0.0003 | 0.3 | 0.3 | 0.3 | 0.3 | 0.4 | 0.4 |
| 15.83 | 0.0007 | 0.6 | 0.6 | 0.7 | 0.7 | 0.8 | 0.9 |
| 15.99 | 0.0006 | 0.5 | 0.5 | 0.6 | 0.6 | 0.7 | 0.7 |
| 16.34 | 0.0004 | 0.4 | 0.4 | 0.4 | 0.4 | 0.5 | 0.5 |
| 16.77 | 0.0004 | 0.4 | 0.4 | 0.4 | 0.5 | 0.5 | 0.6 |
| 16.88 | 0.0012 | 1.1 | 1.1 | 1.2 | 1.3 | 1.4 | 1.5 |
| 17.00 | 0.0002 | 0.2 | 0.2 | 0.2 | 0.2 | 0.3 | 0.3 |
| 17.17 | 0.0002 | 0.2 | 0.2 | 0.2 | 0.2 | 0.2 | 0.3 |
| 17.35 | 0.0001 | 0.1 | 0.1 | 0.1 | 0.1 | 0.1 | 0.1 |
| 17.57 | 0.0004 | 0.4 | 0.4 | 0.4 | 0.4 | 0.4 | 0.5 |
| 17.72 | 0.0007 | 0.7 | 0.6 | 0.7 | 0.7 | 0.8 | 0.9 |
| 17.93 | 0.0006 | 0.6 | 0.6 | 0.6 | 0.6 | 0.7 | 0.7 |
| 17.97 | 0.0005 | 0.5 | 0.5 | 0.5 | 0.5 | 0.6 | 0.6 |
| 18.41 | 0.0003 | 0.2 | 0.2 | 0.3 | 0.3 | 0.3 | 0.3 |
| 18.49 | 0.0007 | 0.7 | 0.7 | 0.7 | 0.7 | 0.8 | 0.9 |
| 18.67 | 0.0001 | 0.1 | 0.1 | 0.1 | 0.1 | 0.1 | 0.1 |
| 18.75 | 0.0002 | 0.2 | 0.2 | 0.2 | 0.2 | 0.2 | 0.2 |
| 18.86 | 0.0007 | 0.6 | 0.6 | 0.7 | 0.7 | 0.7 | 0.8 |
| 19.00 | 0.0001 | 0.1 | 0.1 | 0.1 | 0.1 | 0.1 | 0.1 |
| 19.12 | 0.0006 | 0.6 | 0.6 | 0.6 | 0.6 | 0.7 | 0.7 |
| 19.21 | 0.0004 | 0.4 | 0.4 | 0.4 | 0.4 | 0.4 | 0.5 |
| 19.34 | 0.0001 | 0.1 | 0.1 | 0.1 | 0.1 | 0.1 | 0.1 |
| 19.40 | 0.0010 | 1.0 | 1.0 | 1.0 | 1.1 | 1.1 | 1.2 |
| 19.61 | 0.0007 | 0.7 | 0.7 | 0.7 | 0.7 | 0.7 | 0.8 |
| 19.86 | 0.0001 | 0.1 | 0.1 | 0.1 | 0.1 | 0.1 | 0.1 |
| 19.93 | 0.0003 | 0.3 | 0.3 | 0.3 | 0.3 | 0.3 | 0.3 |
| 20.07 | 0.0006 | 0.6 | 0.6 | 0.6 | 0.6 | 0.6 | 0.7 |
| 20.22 | 0.0003 | 0.3 | 0.3 | 0.3 | 0.3 | 0.3 | 0.3 |
| 20.24 | 0.0002 | 0.2 | 0.2 | 0.2 | 0.2 | 0.2 | 0.3 |
| 20.50 | 0.0002 | 0.1 | 0.1 | 0.2 | 0.2 | 0.2 | 0.2 |
| 20.67 | 0.0003 | 0.2 | 0.2 | 0.2 | 0.3 | 0.3 | 0.3 |
| 20.82 | 0.0002 | 0.2 | 0.2 | 0.2 | 0.2 | 0.2 | 0.2 |
| 20.89 | 0.0013 | 1.3 | 1.3 | 1.3 | 1.3 | 1.3 | 1.5 |
| 20.98 | 0.0003 | 0.3 | 0.3 | 0.3 | 0.3 | 0.3 | 0.3 |
| 21.11 | 0.0009 | 0.9 | 0.8 | 0.9 | 0.9 | 0.9 | 1.0 |
| 21.19 | 0.0012 | 1.2 | 1.2 | 1.2 | 1.2 | 1.2 | 1.3 |
| 21.29 | 0.0009 | 0.9 | 0.9 | 0.9 | 0.9 | 0.9 | 1.0 |
| 21.48 | 0.0002 | 0.2 | 0.2 | 0.2 | 0.2 | 0.2 | 0.2 |
| 21.59 | 0.0011 | 1.1 | 1.1 | 1.1 | 1.1 | 1.1 | 1.3 |
| 21.77 | 0.0004 | 0.4 | 0.3 | 0.4 | 0.4 | 0.4 | 0.4 |
| 21.93 | 0.0006 | 0.6 | 0.6 | 0.6 | 0.6 | 0.6 | 0.7 |
| 22.07 | 0.0010 | 1.0 | 1.0 | 1.0 | 1.0 | 1.0 | 1.1 |
| 22.28 | 0.0015 | 1.5 | 1.5 | 1.5 | 1.5 | 1.5 | 1.7 |
| 22.54 | 0.0006 | 0.6 | 0.6 | 0.6 | 0.6 | 0.6 | 0.6 |
| 22.68 | 0.0005 | 0.5 | 0.5 | 0.5 | 0.5 | 0.5 | 0.5 |
| 22.93 | 0.0003 | 0.3 | 0.3 | 0.3 | 0.3 | 0.3 | 0.4 |
| 23.02 | 0.0002 | 0.2 | 0.2 | 0.2 | 0.2 | 0.2 | 0.2 |
| 23.29 | 0.0003 | 0.3 | 0.3 | 0.3 | 0.3 | 0.3 | 0.4 |
| 23.35 | 0.0003 | 0.3 | 0.3 | 0.3 | 0.3 | 0.3 | 0.3 |
| 23.41 | 0.0012 | 1.2 | 1.2 | 1.2 | 1.2 | 1.2 | 1.3 |
| 23.78 | 0.0005 | 0.5 | 0.5 | 0.5 | 0.5 | 0.5 | 0.5 |
| 23.97 | 0.0005 | 0.5 | 0.5 | 0.5 | 0.5 | 0.5 | 0.6 |
| 24.21 | 0.0016 | 1.6 | 1.6 | 1.6 | 1.6 | 1.5 | 1.7 |
| 24.34 | 0.0011 | 1.1 | 1.1 | 1.1 | 1.1 | 1.1 | 1.2 |
| 24.49 | 0.0007 | 0.7 | 0.7 | 0.7 | 0.7 | 0.7 | 0.8 |
| 24.77 | 0.0003 | 0.3 | 0.3 | 0.3 | 0.3 | 0.3 | 0.4 |
| 24.88 | 0.0037 | 3.7 | 3.7 | 3.7 | 3.7 | 3.6 | 3.9 |
| 25.24 | 0.0011 | 1.1 | 1.1 | 1.1 | 1.1 | 1.1 | 1.2 |
| 25.55 | 0.0017 | 1.7 | 1.7 | 1.7 | 1.7 | 1.6 | 1.7 |
| 25.64 | 0.0019 | 1.9 | 1.9 | 1.9 | 1.9 | 1.8 | 1.9 |
| 26.56 | 0.0002 | 0.2 | 0.2 | 0.2 | 0.2 | 0.2 | 0.2 |
| 26.63 | 0.0015 | 1.5 | 1.5 | 1.5 | 1.5 | 1.4 | 1.5 |
| 27.25 | 0.0036 | 3.7 | 3.7 | 3.7 | 3.7 | 3.5 | 3.7 |
| 28.06 | 0.0005 | 0.5 | 0.5 | 0.5 | 0.5 | 0.5 | 0.5 |
| 28.14 | 0.0002 | 0.2 | 0.2 | 0.2 | 0.2 | 0.2 | 0.2 |
| 28.23 | 0.0018 | 1.9 | 1.9 | 1.9 | 1.9 | 1.8 | 1.9 |
| 28.84 | 0.0012 | 1.2 | 1.2 | 1.2 | 1.2 | 1.1 | 1.2 |
| 29.27 | 0.0009 | 0.9 | 0.9 | 0.9 | 0.9 | 0.8 | 0.9 |
| 30.48 | 0.0008 | 0.9 | 0.9 | 0.9 | 0.9 | 0.8 | 0.8 |
| Sum | 0.1038 | 84.2 | 82.6 | 135.2 | 136.2 | 195.2 | 201.5 |

Both edges move into the gap, so its shift is minus their sum. A band isn't parabolic over the whole sphere, so the sum is repeated with every mass halved and doubled, and the larger change is its error bar.

| T (K) | Shift of the gap (meV) | With the masses halved | Doubled | Error bar |
| --- | --- | --- | --- | --- |
| 0 | −166.8 | −133.1 | −201.1 | 34.3 |
| 150 | −271.4 | −228.7 | −290.8 | 42.7 |
| 300 | −396.8 | −353.1 | −377.1 | 43.7 |

Fröhlich's coupling constant, the sum of s e²k/2ħω averaged over directions, is 12.13 for holes and 11.47 for electrons with these masses. Thermally averaged masses and one effective phonon would give other constants.

### Thermal expansion

The supercells keep the static lattice. In the calculation of compression and biaxial strain, VASP's relaxations under pressure changed this polymorph's gap by dE/d ln V = −0.16 eV. The calculation of thermal expansion and heat capacity works to first order in the phonons' Grüneisen tensors, in the structure search's learned potential, which isn't PET-MAD. It gave the volume's expansion coefficient, in 10⁻⁶/K, as 73.9 at 100 K, 86.3 at 200 K and 89.1 at 300 K. That is joined by straight lines from zero at 0 K and integrated. This leaves out the expansion by zero-point motion, and takes the cell to swell in the shape in which it shrinks under pressure.

| T (K) | ΔV/V | Shift of the gap (meV) |
| --- | --- | --- |
| 150 | 0.00755 | −0.16 eV × 0.00755 = −1.2 |
| 300 | 0.02048 | −0.16 eV × 0.02048 = −3.3 |

### Error bars and the sum

The sampling error is the standard error over the patterns. The error from the choice of levels is the difference from the wide groups' mean shifts, of +4.7 meV at 0 K, +9.2 meV at 150 K and +14.1 meV at 300 K. The error from the amplitudes is the shift times |1/√r − 1| at 0 K, and times |1/r − 1| above.

| T (K) | Sampling (meV) | Choice of levels (meV) | Supercell's size, by the wider groups (meV) | Amplitudes (meV) | In quadrature (meV) | DFT's restoring work over the harmonic one |
| --- | --- | --- | --- | --- | --- | --- |
| 0 | 13.1 | 7.2 | not tested | 0.0 | 14.9 | 1.00 |
| 150 | 16.9 | 4.4 | not tested | 0.6 | 17.5 | 1.13 |
| 300 | 21.3 | 21.7 | not tested | 1.9 | 30.5 | 1.33 |

The parts add up as follows, and their bars in quadrature.

| T (K) | In the supercell (meV) | By longer polar waves (meV) | By expansion (meV) | In all (meV) |
| --- | --- | --- | --- | --- |
| 0 | −3 ± 15 | −167 ± 34 | 0 | −170 ± 37 |
| 150 | +5 ± 17 | −271 ± 43 | −1 | −267 ± 46 |
| 300 | −8 ± 30 | −397 ± 44 | −3 | −408 ± 53 |

Between 150 and 300 K the slope is (−408 − (−267))/150 = −0.940 meV/K. The patterns' own slopes in the supercell are −0.111, −0.008 and −0.129 meV/K, with a standard error of 0.038. The errors from the levels, the size and the amplitudes change between those temperatures by 0.116, 0.000 and 0.009 meV/K, and all four in quadrature give ±0.122 meV/K.

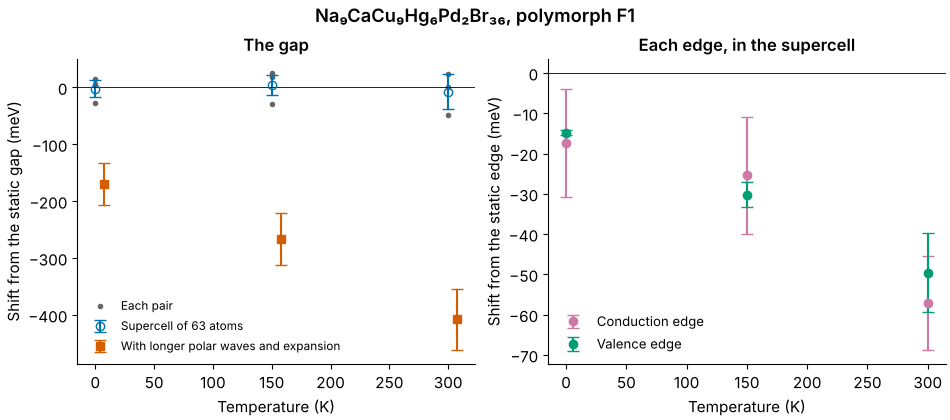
The gap's shift from its value with the atoms at rest, with its error bars (left), and each edge's shift in the main supercell, with its standard error (right). Points of one temperature are set a little apart.

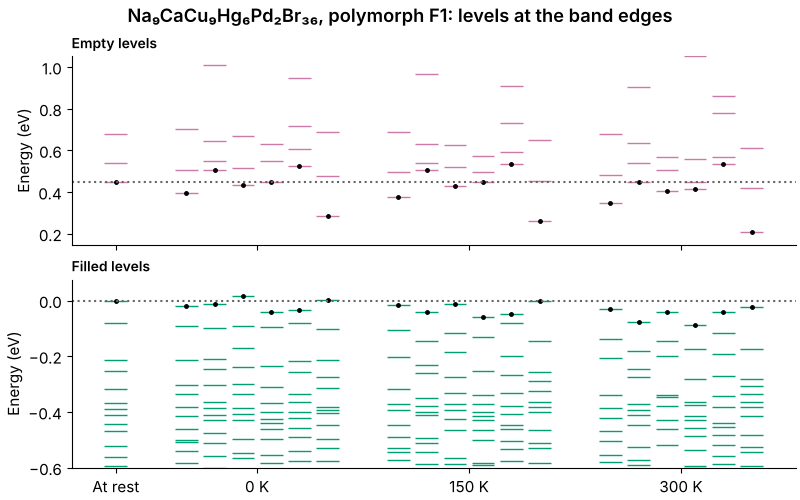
The levels at each band edge's wave vector in the main supercell, at rest and in each displaced arrangement that is used, measured from the highest filled level at rest. Black dots are the means that stand for the edges, and the dotted lines are those at rest.

### Limits

The whole shift at 300 K is over three quarters of the gap at rest. The treatment assumes a shift that is small beside the gap, so such a value is only formal. It shows a strong coupling, and isn't a prediction that the gap closes.

No bar covers the functional's error in the coupling, or the error of the expansion's part. Self-trapping and spin–orbit coupling are left out. Each edge is followed at one wave vector, and another may pass it.

The potential has no minimum at this structure, as relaxing moved its atoms by up to 0.55 Å. Its curvatures were taken at DFT's positions, where its forces reach 0.14 eV/Å, and no dynamics was run in it.

At 300 K DFT's restoring work is over 1.25 times the harmonic one. The amplitudes' error is then one-sided, towards a smaller shift.

Fröhlich's coupling constant is 12.1 for holes and 11.5 for electrons, from the masses at the very edges and summed over all polar phonons (thermally averaged masses and one effective phonon, as used for mobility, give other values). The longer polar waves are taken only to lowest order, which no bar covers.

The longer polar waves' part is for a free electron and a free hole, and would be smaller for a bound pair. Its bar is from halving and doubling the masses.

The expansion by zero-point motion is left out.

Harmonic motion would pass 25 pm at 600 K, so no harmonic displacements were made above 300 K.

### Wall time and hardware

Phonons by finite displacements in PET-MAD, supercells of 63 atoms: 104 s of wall time on 16 virtual x86-64 CPUs (AMD EPYC), loading included
VASP, r²SCAN+rVV10, self-consistent supercell of 63 atoms: a median of 14 min of wall time each (4 to 44 over 19 runs, to the nearest minute), on 60 virtual x86-64 CPUs of shared hosts

## Core-level photoemission of Na9CaCu9Hg6Pd2Br36, polymorph F1

A core electron's binding energy is the cost of taking it out, and has two parts. The first is the depth of its level in the ground state, which follows the electrostatic potential at the atom. The second is the energy that the other electrons gain as they screen the hole. The second's change between crystals can outweigh the first's, so both are calculated. What the hole adds to the depth is E(hole) − E(ground) + the level in that supercell + the images' correction, or in a metal less the Fermi level in place of that correction. Softer PAW files move the zero of all levels, so a supercell's level differs from that in the crystal's own cell.

The depths come from the crystal's own cell, in r²SCAN at a cutoff of 500 eV, on the structure that r²SCAN+rVV10 relaxed. They are repeated in LAK, a meta-GGA of another design, for an error bar. A level includes exchange and correlation, and feels the potential over its own shell, so its shifts differ from shell to shell, and from those of the electrostatic potential at the core. The holes are made one at a time in supercells, in the same functional at 450 eV with the atoms held, and with softer PAW files for the atoms that only screen. They are made on sites that are picked to differ in depth and in neighbours, and each other site takes the screening of the one that is most like it in both.

Every energy with a hole holds a constant of that atom's PAW file, so the sums below aren't binding energies, and only their differences between crystals or sites have meaning. Each crystal's energies are counted from its own valence top, or from its Fermi level if it has no gap. A spectrometer counts from the Fermi level, whose place in a gap depends on the sample, so a measurement would shift all of one insulator's lines together, and their spacings are the safer test. Spin–orbit partners, multiplets and satellites aren't calculated.

Ordering of polymorph F1: F1-1, P1, 63 atoms, standing for orderings with 99% of the polymorph's weight at 300 K.

For reference, HgBr2, NaBr, CuBr, PdBr2 and CaBr2 are relaxed in the same way and put through the same calculation. They made up the lowest mixture of competing phases at 0 K in the learned potential of the structure search. DFT may favour another mixture, so a sample that split could hold other phases, with other spectra.

### Na9CaCu9Hg6Pd2Br36, polymorph F1, ordering F1-1

Within 0.02 Å its space group is P1, and its cell of 63 atoms has these vectors in Å, which fix x, y and z: a₁ = (11.9071, 0.0079, 0.0624); a₂ = (-4.2266, 11.4932, 0.0010); a₃ = (-3.7440, -5.5718, 12.4239). Each atom's number in VASP's tables for this cell (a supercell has its own), its site and its fractional coordinates are:

(This output is printed above, under “Field gradients at the nuclei of Na9CaCu9Hg6Pd2Br36, polymorph F1”.)

(This table is printed above, under “Field gradients at the nuclei of Na9CaCu9Hg6Pd2Br36, polymorph F1”.)

The ground state in r²SCAN, on a 3×2×2 mesh, where the highest filled level is at 1.6225 and the lowest empty one at 2.0705 eV. Its core levels, by atom, are:

```
       N       E                     dE             d eps       ncg     rms          rms(c)
DAV:  14    -0.101450582773E+04   -0.21686E-05   -0.25385E-05  4264   0.245E-02
   1 F= -.10145058E+04 E0= -.10145058E+04  d E =-.316681E-14

the core state eigenenergies are
   1-  1s  -1045.9399  2s    -55.0964
   2-  1s  -1046.0917  2s    -55.2369
   3-  1s  -1045.8111  2s    -54.9723
   4-  1s  -1045.8808  2s    -55.0374
   5-  1s  -1045.9139  2s    -55.0659
   6-  1s  -1046.1512  2s    -55.2973
   7-  1s  -1045.8271  2s    -54.9896
   8-  1s  -1045.9144  2s    -55.0709
   9-  1s  -1045.9726  2s    -55.1308
  10-  1s  -3982.2442  2s   -418.9461  2p   -339.6929
  11-  1s  -8906.3004  2s  -1076.6297  2p   -932.2825  3s   -116.9982  3p    -73.6522
  12-  1s  -8906.6180  2s  -1076.9388  2p   -932.5925  3s   -117.2837  3p    -73.9337
  13-  1s  -8906.4364  2s  -1076.7650  2p   -932.4179  3s   -117.1217  3p    -73.7741
  14-  1s  -8906.4844  2s  -1076.7885  2p   -932.4436  3s   -117.1606  3p    -73.8163
  15-  1s  -8906.1321  2s  -1076.4526  2p   -932.1058  3s   -116.8486  3p    -73.5064
  16-  1s  -8906.3780  2s  -1076.7030  2p   -932.3564  3s   -117.0616  3p    -73.7159
  17-  1s  -8907.2516  2s  -1077.5923  2p   -933.2457  3s   -117.8511  3p    -74.4914
  18-  1s  -8907.1905  2s  -1077.5287  2p   -933.1822  3s   -117.7948  3p    -74.4358
  19-  1s  -8906.0272  2s  -1076.3441  2p   -931.9976  3s   -116.7356  3p    -73.3932
  20-  1s -13386.5170  2s  -1752.0138  2p  -1549.0233  3s   -242.1321  3p   -176.7808
       3d    -68.1949
  21-  1s -13386.2541  2s  -1751.7555  2p  -1548.7644  3s   -241.8797  3p   -176.5285
       3d    -67.9433
  22-  1s -13386.5995  2s  -1752.0886  2p  -1549.0987  3s   -242.2084  3p   -176.8569
       3d    -68.2696
  23-  1s -13386.4181  2s  -1751.9163  2p  -1548.9258  3s   -242.0321  3p   -176.6807
       3d    -68.0951
  24-  1s -13386.9037  2s  -1752.3905  2p  -1549.4009  3s   -242.5074  3p   -177.1558
       3d    -68.5682
  25-  1s -13386.5315  2s  -1752.0335  2p  -1549.0425  3s   -242.1537  3p   -176.8025
       3d    -68.2175
  26-  1s -13386.4149  2s  -1751.9136  2p  -1548.9228  3s   -242.0349  3p   -176.6836
       3d    -68.0980
  27-  1s -13386.2310  2s  -1751.7234  2p  -1548.7337  3s   -241.8319  3p   -176.4803
       3d    -67.8938
  28-  1s -13386.6410  2s  -1752.1245  2p  -1549.1350  3s   -242.2402  3p   -176.8883
       3d    -68.3001
  29-  1s -13386.5523  2s  -1752.0545  2p  -1549.0633  3s   -242.1793  3p   -176.8281
       3d    -68.2431
  30-  1s -13386.4630  2s  -1751.9576  2p  -1548.9669  3s   -242.0849  3p   -176.7335
       3d    -68.1472
  31-  1s -13386.6652  2s  -1752.1548  2p  -1549.1652  3s   -242.2638  3p   -176.9121
       3d    -68.3250
  32-  1s -13386.7883  2s  -1752.2721  2p  -1549.2828  3s   -242.3830  3p   -177.0311
       3d    -68.4430
  33-  1s -13386.4142  2s  -1751.9090  2p  -1548.9187  3s   -242.0277  3p   -176.6762
       3d    -68.0901
  34-  1s -13386.5243  2s  -1752.0192  2p  -1549.0288  3s   -242.1395  3p   -176.7881
       3d    -68.2018
  35-  1s -13386.4372  2s  -1751.9350  2p  -1548.9440  3s   -242.0629  3p   -176.7116
       3d    -68.1258
  36-  1s -13386.9233  2s  -1752.4024  2p  -1549.4137  3s   -242.5086  3p   -177.1565
       3d    -68.5677
  37-  1s -13386.0935  2s  -1751.5942  2p  -1548.6033  3s   -241.7152  3p   -176.3639
       3d    -67.7788
  38-  1s -13386.5509  2s  -1752.0455  2p  -1549.0555  3s   -242.1575  3p   -176.8060
       3d    -68.2199
  39-  1s -13386.8024  2s  -1752.2875  2p  -1549.2980  3s   -242.4035  3p   -177.0517
       3d    -68.4638
  40-  1s -13386.2111  2s  -1751.7122  2p  -1548.7214  3s   -241.8319  3p   -176.4807
       3d    -67.8955
  41-  1s -13386.6138  2s  -1752.1056  2p  -1549.1155  3s   -242.2245  3p   -176.8730
       3d    -68.2863
  42-  1s -13386.1985  2s  -1751.6940  2p  -1548.7038  3s   -241.8078  3p   -176.4563
       3d    -67.8702
  43-  1s -13386.7338  2s  -1752.2259  2p  -1549.2357  3s   -242.3468  3p   -176.9953
       3d    -68.4086
  44-  1s -13386.0927  2s  -1751.6002  2p  -1548.6084  3s   -241.7286  3p   -176.3775
       3d    -67.7936
  45-  1s -13386.4494  2s  -1751.9584  2p  -1548.9665  3s   -242.0892  3p   -176.7383
       3d    -68.1546
  46-  1s -13386.2826  2s  -1751.7788  2p  -1548.7887  3s   -241.8884  3p   -176.5370
       3d    -67.9512
  47-  1s -13386.3475  2s  -1751.8376  2p  -1548.8475  3s   -241.9589  3p   -176.6073
       3d    -68.0202
  48-  1s -13385.8621  2s  -1751.3787  2p  -1548.3860  3s   -241.5148  3p   -176.1640
       3d    -67.5815
  49-  1s -13386.0163  2s  -1751.5247  2p  -1548.5326  3s   -241.6588  3p   -176.3078
       3d    -67.7239
  50-  1s -13386.3153  2s  -1751.8067  2p  -1548.8168  3s   -241.9189  3p   -176.5674
       3d    -67.9806
  51-  1s -13386.3982  2s  -1751.8978  2p  -1548.9069  3s   -242.0195  3p   -176.6682
       3d    -68.0827
  52-  1s -13385.9161  2s  -1751.4332  2p  -1548.4403  3s   -241.5705  3p   -176.2198
       3d    -67.6374
  53-  1s -13386.5933  2s  -1752.0924  2p  -1549.1015  3s   -242.2176  3p   -176.8663
       3d    -68.2807
  54-  1s -13386.5841  2s  -1752.0752  2p  -1549.0852  3s   -242.1905  3p   -176.8389
       3d    -68.2521
  55-  1s -13386.4893  2s  -1751.9797  2p  -1548.9897  3s   -242.0978  3p   -176.7462
       3d    -68.1592
  56-  1s -24266.4550  2s  -3564.1698  2p  -3201.0744  3s   -651.0438  3p   -530.4324
       3d   -338.7787
  57-  1s -24266.5434  2s  -3564.2597  2p  -3201.1642  3s   -651.1327  3p   -530.5213
       3d   -338.8678
  58-  1s -83358.7792  2s -14813.8986  2p -12781.7523  3s  -3532.5426  3p  -2943.8190
       3d  -2326.4338  4s   -785.6782  4p   -591.6127  4d   -361.1340  4f   -105.4219
  59-  1s -83358.7463  2s -14813.8633  2p -12781.7172  3s  -3532.5066  3p  -2943.7829
       3d  -2326.3977  4s   -785.6413  4p   -591.5757  4d   -361.0969  4f   -105.3846
  60-  1s -83358.9623  2s -14814.0882  2p -12781.9421  3s  -3532.7300  3p  -2944.0064
       3d  -2326.6219  4s   -785.8624  4p   -591.7969  4d   -361.3184  4f   -105.6056
  61-  1s -83358.8419  2s -14813.9759  2p -12781.8297  3s  -3532.6159  3p  -2943.8922
       3d  -2326.5084  4s   -785.7462  4p   -591.6807  4d   -361.2024  4f   -105.4893
  62-  1s -83358.8166  2s -14813.9431  2p -12781.7968  3s  -3532.5871  3p  -2943.8634
       3d  -2326.4786  4s   -785.7227  4p   -591.6574  4d   -361.1792  4f   -105.4670
  63-  1s -83358.7732  2s -14813.8904  2p -12781.7442  3s  -3532.5342  3p  -2943.8105
       3d  -2326.4253  4s   -785.6695  4p   -591.6040  4d   -361.1252  4f   -105.4130
```

The ground state in LAK, on a 3×2×2 mesh, where the highest filled level is at 1.8535 and the lowest empty one at 2.2972 eV. Its core levels, by atom, are:

```
       N       E                     dE             d eps       ncg     rms          rms(c)
DAV:  14     0.106533534370E+04    0.15107E-05   -0.15843E-05  3640   0.190E-02
   1 F= 0.10653353E+04 E0= 0.10653353E+04  d E =-.113541E-25

the core state eigenenergies are
   1-  1s  -1047.5057  2s    -56.6502
   2-  1s  -1047.6608  2s    -56.8085
   3-  1s  -1047.4022  2s    -56.5488
   4-  1s  -1047.4606  2s    -56.6057
   5-  1s  -1047.4827  2s    -56.6289
   6-  1s  -1047.7055  2s    -56.8523
   7-  1s  -1047.4115  2s    -56.5581
   8-  1s  -1047.4943  2s    -56.6405
   9-  1s  -1047.5552  2s    -56.7010
  10-  1s  -3989.0355  2s   -422.1977  2p   -343.0930
  11-  1s  -8917.3198  2s  -1081.6376  2p   -938.0020  3s   -119.3705  3p    -75.6508
  12-  1s  -8917.6706  2s  -1081.9793  2p   -938.3448  3s   -119.6769  3p    -75.9521
  13-  1s  -8917.4720  2s  -1081.7891  2p   -938.1537  3s   -119.5113  3p    -75.7903
  14-  1s  -8917.5240  2s  -1081.8178  2p   -938.1842  3s   -119.5451  3p    -75.8278
  15-  1s  -8917.1457  2s  -1081.4560  2p   -937.8204  3s   -119.2169  3p    -75.5016
  16-  1s  -8917.4281  2s  -1081.7420  2p   -938.1071  3s   -119.4589  3p    -75.7390
  17-  1s  -8918.2983  2s  -1082.6257  2p   -938.9913  3s   -120.2582  3p    -76.5262
  18-  1s  -8918.2332  2s  -1082.5579  2p   -938.9236  3s   -120.1998  3p    -76.4689
  19-  1s  -8917.0478  2s  -1081.3546  2p   -937.7194  3s   -119.1104  3p    -75.3951
  20-  1s -13401.4839  2s  -1759.7279  2p  -1557.5745  3s   -245.8137  3p   -180.1788
       3d    -70.8955
  21-  1s -13401.2258  2s  -1759.4736  2p  -1557.3198  3s   -245.5636  3p   -179.9287
       3d    -70.6457
  22-  1s -13401.5301  2s  -1759.7722  2p  -1557.6184  3s   -245.8674  3p   -180.2326
       3d    -70.9482
  23-  1s -13401.4084  2s  -1759.6523  2p  -1557.4991  3s   -245.7335  3p   -180.0988
       3d    -70.8154
  24-  1s -13401.8329  2s  -1760.0723  2p  -1557.9188  3s   -246.1642  3p   -180.5293
       3d    -71.2444
  25-  1s -13401.5265  2s  -1759.7735  2p  -1557.6200  3s   -245.8580  3p   -180.2232
       3d    -70.9403
  26-  1s -13401.3398  2s  -1759.5892  2p  -1557.4351  3s   -245.6836  3p   -180.0490
       3d    -70.7664
  27-  1s -13401.2127  2s  -1759.4517  2p  -1557.2991  3s   -245.5271  3p   -179.8923
       3d    -70.6082
  28-  1s -13401.5775  2s  -1759.8118  2p  -1557.6587  3s   -245.8983  3p   -180.2624
       3d    -70.9760
  29-  1s -13401.5251  2s  -1759.7735  2p  -1557.6196  3s   -245.8634  3p   -180.2284
       3d    -70.9455
  30-  1s -13401.3988  2s  -1759.6451  2p  -1557.4908  3s   -245.7456  3p   -180.1106
       3d    -70.8266
  31-  1s -13401.6157  2s  -1759.8555  2p  -1557.7025  3s   -245.9366  3p   -180.3018
       3d    -71.0176
  32-  1s -13401.7107  2s  -1759.9479  2p  -1557.7947  3s   -246.0347  3p   -180.3995
       3d    -71.1139
  33-  1s -13401.3319  2s  -1759.5782  2p  -1557.4243  3s   -245.6710  3p   -180.0362
       3d    -70.7531
  34-  1s -13401.4764  2s  -1759.7222  2p  -1557.5684  3s   -245.8158  3p   -180.1812
       3d    -70.8978
  35-  1s -13401.3871  2s  -1759.6347  2p  -1557.4804  3s   -245.7335  3p   -180.0984
       3d    -70.8148
  36-  1s -13401.8416  2s  -1760.0746  2p  -1557.9218  3s   -246.1570  3p   -180.5215
       3d    -71.2352
  37-  1s -13401.0133  2s  -1759.2651  2p  -1557.1108  3s   -245.3603  3p   -179.7258
       3d    -70.4440
  38-  1s -13401.5408  2s  -1759.7827  2p  -1557.6297  3s   -245.8627  3p   -180.2280
       3d    -70.9445
  39-  1s -13401.7327  2s  -1759.9698  2p  -1557.8164  3s   -246.0589  3p   -180.4234
       3d    -71.1379
  40-  1s -13401.2044  2s  -1759.4511  2p  -1557.2976  3s   -245.5361  3p   -179.9014
       3d    -70.6184
  41-  1s -13401.5150  2s  -1759.7612  2p  -1557.6071  3s   -245.8587  3p   -180.2239
       3d    -70.9404
  42-  1s -13401.1814  2s  -1759.4238  2p  -1557.2707  3s   -245.5050  3p   -179.8703
       3d    -70.5867
  43-  1s -13401.6467  2s  -1759.8932  2p  -1557.7390  3s   -245.9926  3p   -180.3578
       3d    -71.0743
  44-  1s -13401.0855  2s  -1759.3360  2p  -1557.1820  3s   -245.4247  3p   -179.7896
       3d    -70.5071
  45-  1s -13401.4296  2s  -1759.6843  2p  -1557.5299  3s   -245.7810  3p   -180.1466
       3d    -70.8651
  46-  1s -13401.2149  2s  -1759.4601  2p  -1557.3068  3s   -245.5412  3p   -179.9066
       3d    -70.6241
  47-  1s -13401.2520  2s  -1759.4952  2p  -1557.3412  3s   -245.5921  3p   -179.9571
       3d    -70.6727
  48-  1s -13400.9017  2s  -1759.1580  2p  -1557.0036  3s   -245.2498  3p   -179.6148
       3d    -70.3335
  49-  1s -13401.0246  2s  -1759.2758  2p  -1557.1216  3s   -245.3698  3p   -179.7347
       3d    -70.4523
  50-  1s -13401.2478  2s  -1759.4884  2p  -1557.3352  3s   -245.5712  3p   -179.9362
       3d    -70.6524
  51-  1s -13401.3368  2s  -1759.5854  2p  -1557.4314  3s   -245.6775  3p   -180.0428
       3d    -70.7602
  52-  1s -13400.9397  2s  -1759.1973  2p  -1557.0427  3s   -245.2917  3p   -179.6569
       3d    -70.3758
  53-  1s -13401.5552  2s  -1759.8031  2p  -1557.6491  3s   -245.8978  3p   -180.2630
       3d    -70.9799
  54-  1s -13401.4918  2s  -1759.7352  2p  -1557.5816  3s   -245.8256  3p   -180.1906
       3d    -70.9068
  55-  1s -13401.4133  2s  -1759.6560  2p  -1557.5023  3s   -245.7488  3p   -180.1139
       3d    -70.8298
  56-  1s -24287.0912  2s  -3575.4816  2p  -3213.3974  3s   -655.6019  3p   -534.9679
       3d   -343.4818
  57-  1s -24287.1835  2s  -3575.5752  2p  -3213.4911  3s   -655.6948  3p   -535.0607
       3d   -343.5747
  58-  1s -83393.4235  2s -14835.8108  2p -12805.8532  3s  -3542.3657  3p  -2954.2291
       3d  -2338.2064  4s   -790.3045  4p   -596.1770  4d   -365.7614  4f   -109.4559
  59-  1s -83393.3960  2s -14835.7801  2p -12805.8227  3s  -3542.3325  3p  -2954.1959
       3d  -2338.1734  4s   -790.2680  4p   -596.1400  4d   -365.7240  4f   -109.4181
  60-  1s -83393.6180  2s -14836.0123  2p -12806.0549  3s  -3542.5624  3p  -2954.4257
       3d  -2338.4041  4s   -790.4946  4p   -596.3670  4d   -365.9515  4f   -109.6448
  61-  1s -83393.4837  2s -14835.8868  2p -12805.9295  3s  -3542.4343  3p  -2954.2976
       3d  -2338.2766  4s   -790.3632  4p   -596.2358  4d   -365.8208  4f   -109.5132
  62-  1s -83393.4591  2s -14835.8538  2p -12805.8962  3s  -3542.4068  3p  -2954.2702
       3d  -2338.2481  4s   -790.3432  4p   -596.2159  4d   -365.8007  4f   -109.4947
  63-  1s -83393.4174  2s -14835.8021  2p -12805.8446  3s  -3542.3567  3p  -2954.2202
       3d  -2338.1974  4s   -790.2953  4p   -596.1676  4d   -365.7518  4f   -109.4463
```

A level's depth is the highest filled level less its own energy:

| Site | Shell | Depth in r²SCAN (eV) | Depth in LAK (eV) |
| --- | --- | --- | --- |
| Na1 | 1s | 1047.562 | 1049.359 |
| Na2 | 1s | 1047.714 | 1049.514 |
| Na3 | 1s | 1047.434 | 1049.256 |
| Na4 | 1s | 1047.503 | 1049.314 |
| Na5 | 1s | 1047.536 | 1049.336 |
| Na6 | 1s | 1047.774 | 1049.559 |
| Na7 | 1s | 1047.450 | 1049.265 |
| Na8 | 1s | 1047.537 | 1049.348 |
| Na9 | 1s | 1047.595 | 1049.409 |
| Ca1 | 2p | 341.315 | 344.947 |
| Cu1 | 2p | 933.905 | 939.856 |
| Cu2 | 2p | 934.215 | 940.198 |
| Cu3 | 2p | 934.040 | 940.007 |
| Cu4 | 2p | 934.066 | 940.038 |
| Cu5 | 2p | 933.728 | 939.674 |
| Cu6 | 2p | 933.979 | 939.961 |
| Cu7 | 2p | 934.868 | 940.845 |
| Cu8 | 2p | 934.805 | 940.777 |
| Cu9 | 2p | 933.620 | 939.573 |
| Br1 | 3d | 69.817 | 72.749 |
| Br2 | 3d | 69.566 | 72.499 |
| Br3 | 3d | 69.892 | 72.802 |
| Br4 | 3d | 69.718 | 72.669 |
| Br5 | 3d | 70.191 | 73.098 |
| Br6 | 3d | 69.840 | 72.794 |
| Br7 | 3d | 69.721 | 72.620 |
| Br8 | 3d | 69.516 | 72.462 |
| Br9 | 3d | 69.923 | 72.829 |
| Br10 | 3d | 69.866 | 72.799 |
| Br11 | 3d | 69.770 | 72.680 |
| Br12 | 3d | 69.948 | 72.871 |
| Br13 | 3d | 70.066 | 72.967 |
| Br14 | 3d | 69.713 | 72.607 |
| Br15 | 3d | 69.824 | 72.751 |
| Br16 | 3d | 69.748 | 72.668 |
| Br17 | 3d | 70.190 | 73.089 |
| Br18 | 3d | 69.401 | 72.297 |
| Br19 | 3d | 69.842 | 72.798 |
| Br20 | 3d | 70.086 | 72.991 |
| Br21 | 3d | 69.518 | 72.472 |
| Br22 | 3d | 69.909 | 72.794 |
| Br23 | 3d | 69.493 | 72.440 |
| Br24 | 3d | 70.031 | 72.928 |
| Br25 | 3d | 69.416 | 72.361 |
| Br26 | 3d | 69.777 | 72.719 |
| Br27 | 3d | 69.574 | 72.478 |
| Br28 | 3d | 69.643 | 72.526 |
| Br29 | 3d | 69.204 | 72.187 |
| Br30 | 3d | 69.346 | 72.306 |
| Br31 | 3d | 69.603 | 72.506 |
| Br32 | 3d | 69.705 | 72.614 |
| Br33 | 3d | 69.260 | 72.229 |
| Br34 | 3d | 69.903 | 72.833 |
| Br35 | 3d | 69.875 | 72.760 |
| Br36 | 3d | 69.782 | 72.683 |
| Pd1 | 3d | 340.401 | 345.335 |
| Pd2 | 3d | 340.490 | 345.428 |
| Hg1 | 4f | 107.044 | 111.309 |
| Hg2 | 4f | 107.007 | 111.272 |
| Hg3 | 4f | 107.228 | 111.498 |
| Hg4 | 4f | 107.112 | 111.367 |
| Hg5 | 4f | 107.090 | 111.348 |
| Hg6 | 4f | 107.035 | 111.300 |

Its holes are made in a supercell of 63 atoms, in which a hole's images lie at least 11.9 Å away. The electron leaves the cell, whose charge a uniform background cancels.

The charge's images are screened by the electrons' permittivity, which r²SCAN gives, for independent particles and at zero frequency, as:

```
  frequency dependent      REAL DIELECTRIC FUNCTION (independent particle, no local field effects) density-density
     E(ev)        X           Y           Z
  ------------------------------------------------
    0.000000    5.453446    4.962085    5.560444
```

Only the diagonal is shown and used.

With it, Ewald's sum for a point charge in this supercell gives 0.325 eV, which the images have taken off the hole's energy and is added back.

A hole in Na3's 1s shell, on a 2×2×2 mesh. The settings with the hole are below, and then the last cycles without it and with it.

```
ENCUT = 450
LREAL = Auto
NBANDS = 243
ISMEAR = 0
SIGMA = 0.03
NELECT = 466.0
METAGGA = R2SCAN
ICORELEVEL = 2
CLNT = 1
CLN = 1
CLL = 0
CLZ = 1

       N       E                     dE             d eps       ncg     rms          rms(c)
DAV:   9    -0.101267178380E+04    0.15457E-04   -0.17153E-03  4620   0.348E-01    0.531E-02
DAV:  10    -0.101267179028E+04   -0.64802E-05   -0.31566E-04  3120   0.172E-01
   1 F= -.10126718E+04 E0= -.10126718E+04  d E =-.194005E-21
the core state eigenenergies are
   1-  1s  -1045.9128  2s    -55.0700

       N       E                     dE             d eps       ncg     rms          rms(c)
DAV:  15    -0.119558555604E+04    0.88336E-03   -0.20777E-03  6225   0.237E-01    0.757E-02
DAV:  16    -0.119558559095E+04   -0.34909E-04   -0.60475E-04  4380   0.207E-01
   1 F= -.11955856E+04 E0= -.11955856E+04  d E =-.156591E-11
```

VASP's list of core levels for the supercell without the hole has it at -1045.9128 eV. So the hole adds (-1195.586) − (-1012.672) + (-1045.913) + 0.325 = -1228.501 eV to the level's depth.

A hole in Na4's 1s shell, on a 2×2×2 mesh. The settings with the hole are below, and then the last cycles without it and with it.

```
ENCUT = 450
LREAL = Auto
NBANDS = 243
ISMEAR = 0
SIGMA = 0.03
NELECT = 466.0
METAGGA = R2SCAN
ICORELEVEL = 2
CLNT = 1
CLN = 1
CLL = 0
CLZ = 1

       N       E                     dE             d eps       ncg     rms          rms(c)
DAV:   9    -0.101267526371E+04    0.30966E-04   -0.12150E-03  4845   0.287E-01    0.488E-02
DAV:  10    -0.101267526252E+04    0.11930E-05   -0.24705E-04  3135   0.175E-01
   1 F= -.10126753E+04 E0= -.10126753E+04  d E =-.936073E-21
the core state eigenenergies are
   1-  1s  -1045.9821  2s    -55.1343

       N       E                     dE             d eps       ncg     rms          rms(c)
DAV:  22    -0.119549931859E+04    0.74519E-05   -0.13794E-03  5340   0.110E-01    0.277E-02
DAV:  23    -0.119549936870E+04   -0.50114E-04   -0.70569E-05  2550   0.569E-02
   1 F= -.11954994E+04 E0= -.11954994E+04  d E =-.256276E-07
```

VASP's list of core levels for the supercell without the hole has it at -1045.9821 eV. So the hole adds (-1195.499) − (-1012.675) + (-1045.982) + 0.325 = -1228.481 eV to the level's depth.

A hole in Na6's 1s shell, on a 2×2×2 mesh. The settings with the hole are below, and then the last cycles without it and with it.

```
ENCUT = 450
LREAL = Auto
NBANDS = 243
ISMEAR = 0
SIGMA = 0.03
NELECT = 466.0
METAGGA = R2SCAN
ICORELEVEL = 2
CLNT = 1
CLN = 1
CLL = 0
CLZ = 1

       N       E                     dE             d eps       ncg     rms          rms(c)
DAV:   9    -0.101268035225E+04    0.19073E-04   -0.79831E-04  4470   0.231E-01    0.466E-02
DAV:  10    -0.101268034137E+04    0.10877E-04   -0.25023E-04  3060   0.189E-01
   1 F= -.10126803E+04 E0= -.10126803E+04  d E =-.118872E-13
the core state eigenenergies are
   1-  1s  -1046.2513  2s    -55.3925

       N       E                     dE             d eps       ncg     rms          rms(c)
DAV:  18    -0.119523202256E+04   -0.36423E-04   -0.78535E-04  5535   0.831E-02    0.572E-02
DAV:  19    -0.119523206147E+04   -0.38904E-04   -0.70604E-05  2955   0.657E-02
   1 F= -.11952321E+04 E0= -.11952321E+04  d E =-.155717E-12
```

VASP's list of core levels for the supercell without the hole has it at -1046.2513 eV. So the hole adds (-1195.232) − (-1012.680) + (-1046.251) + 0.325 = -1228.478 eV to the level's depth.

A hole in Na7's 1s shell, on a 2×2×2 mesh. The settings with the hole are below, and then the last cycles without it and with it.

```
ENCUT = 450
LREAL = Auto
NBANDS = 243
ISMEAR = 0
SIGMA = 0.03
NELECT = 466.0
METAGGA = R2SCAN
ICORELEVEL = 2
CLNT = 1
CLN = 1
CLL = 0
CLZ = 1

       N       E                     dE             d eps       ncg     rms          rms(c)
DAV:   9    -0.101267208622E+04    0.18573E-04   -0.19466E-03  4590   0.347E-01    0.557E-02
DAV:  10    -0.101267209258E+04   -0.63575E-05   -0.34897E-04  3000   0.185E-01
   1 F= -.10126721E+04 E0= -.10126721E+04  d E =-.293344E-19
the core state eigenenergies are
   1-  1s  -1045.9259  2s    -55.0835

       N       E                     dE             d eps       ncg     rms          rms(c)
DAV:  16    -0.119558799458E+04    0.26927E-03   -0.76155E-04  5040   0.140E-01    0.331E-02
DAV:  17    -0.119558795803E+04    0.36550E-04   -0.14275E-04  3000   0.559E-02
   1 F= -.11955880E+04 E0= -.11955880E+04  d E =-.325700E-38
```

VASP's list of core levels for the supercell without the hole has it at -1045.9259 eV. So the hole adds (-1195.588) − (-1012.672) + (-1045.926) + 0.325 = -1228.517 eV to the level's depth.

A hole in Na8's 1s shell, on a 2×2×2 mesh. The settings with the hole are below, and then the last cycles without it and with it.

```
ENCUT = 450
LREAL = Auto
NBANDS = 243
ISMEAR = 0
SIGMA = 0.03
NELECT = 466.0
METAGGA = R2SCAN
ICORELEVEL = 2
CLNT = 1
CLN = 1
CLL = 0
CLZ = 1

       N       E                     dE             d eps       ncg     rms          rms(c)
DAV:   9    -0.101267453788E+04    0.18460E-04   -0.14637E-03  4590   0.326E-01    0.487E-02
DAV:  10    -0.101267455001E+04   -0.12124E-04   -0.27776E-04  3240   0.142E-01
   1 F= -.10126746E+04 E0= -.10126746E+04  d E =-.133890E-22
the core state eigenenergies are
   1-  1s  -1046.0143  2s    -55.1661

       N       E                     dE             d eps       ncg     rms          rms(c)
DAV:  14    -0.119548903268E+04   -0.35454E-03   -0.18827E-03  5865   0.317E-01    0.918E-02
DAV:  15    -0.119548905278E+04   -0.20098E-04   -0.45188E-04  4245   0.814E-02
   1 F= -.11954891E+04 E0= -.11954891E+04  d E =-.583864E-12
```

VASP's list of core levels for the supercell without the hole has it at -1046.0143 eV. So the hole adds (-1195.489) − (-1012.675) + (-1046.014) + 0.325 = -1228.504 eV to the level's depth.

A hole in Ca1's 2p shell, on a 2×2×2 mesh. The settings with the hole are below, and then the last cycles without it and with it.

```
ENCUT = 450
LREAL = Auto
NBANDS = 241
ISMEAR = 0
SIGMA = 0.03
NELECT = 462.0
METAGGA = R2SCAN
ICORELEVEL = 2
CLNT = 2
CLN = 2
CLL = 1
CLZ = 1

       N       E                     dE             d eps       ncg     rms          rms(c)
DAV:   9    -0.101765408671E+04   -0.20903E-03   -0.31835E-03  4880   0.376E-01    0.761E-02
DAV:  10    -0.101765410532E+04   -0.18606E-04   -0.55203E-04  2984   0.177E-01
   1 F= -.10176541E+04 E0= -.10176541E+04  d E =-.951175E-18
the core state eigenenergies are
  10-  1s  -3982.2574  2s   -418.9799  2p   -339.7245

       N       E                     dE             d eps       ncg     rms          rms(c)
DAV:  33    -0.118512123510E+04   -0.23884E-03   -0.21905E-03  5544   0.195E-01    0.101E+00
DAV:  34    -0.118512128896E+04   -0.53860E-04   -0.23671E-04  3012   0.887E-02
   1 F= -.11851213E+04 E0= -.11851213E+04  d E =-.512846E-11
```

VASP's list of core levels for the supercell without the hole has it at -339.7245 eV. So the hole adds (-1185.121) − (-1017.654) + (-339.724) + 0.325 = -506.867 eV to the level's depth.

A hole in Cu2's 2p shell, on a 2×2×2 mesh. The settings with the hole are below, and then the last cycles without it and with it.

```
ENCUT = 450
LREAL = Auto
NBANDS = 240
ISMEAR = 0
SIGMA = 0.03
METAGGA = R2SCAN
ICORELEVEL = 2
CLNT = 3
CLN = 2
CLL = 1
CLZ = 1
NELECT = 460.0

       N       E                     dE             d eps       ncg     rms          rms(c)
DAV:  28    -0.101271671025E+04   -0.14918E-03   -0.27243E-04  2944   0.853E-02    0.391E-01
DAV:  29    -0.101271676588E+04   -0.55627E-04   -0.36276E-05  2112   0.262E-02
   1 F= -.10127168E+04 E0= -.10127168E+04  d E =-.630690E-21
the core state eigenenergies are
  11-  1s  -8906.7695  2s  -1077.0846  2p   -932.7387  3s   -117.4297  3p    -74.0784

       N       E                     dE             d eps       ncg     rms          rms(c)
DAV:  15    -0.128172120701E+04   -0.33235E-04   -0.13451E-03  5216   0.158E-01    0.752E-02
DAV:  16    -0.128172117780E+04    0.29216E-04   -0.77677E-05  2184   0.539E-02
   1 F= -.12817212E+04 E0= -.12817212E+04  d E =-.624005E-09
```

VASP's list of core levels for the supercell without the hole has it at -932.7387 eV. So the hole adds (-1281.721) − (-1012.717) + (-932.739) + 0.325 = -1201.418 eV to the level's depth.

A hole in Cu3's 2p shell, on a 2×2×2 mesh. The settings with the hole are below, and then the last cycles without it and with it.

```
ENCUT = 450
LREAL = Auto
NBANDS = 240
ISMEAR = 0
SIGMA = 0.03
METAGGA = R2SCAN
ICORELEVEL = 2
CLNT = 3
CLN = 2
CLL = 1
CLZ = 1
NELECT = 460.0

       N       E                     dE             d eps       ncg     rms          rms(c)
DAV:  31    -0.101271573764E+04    0.10361E-03   -0.32857E-03  6352   0.296E-01    0.128E-01
DAV:  32    -0.101271571070E+04    0.26940E-04   -0.20986E-04  2640   0.793E-02
   1 F= -.10127157E+04 E0= -.10127157E+04  d E =-.367252E-16
the core state eigenenergies are
  11-  1s  -8906.5210  2s  -1076.8496  2p   -932.5025  3s   -117.2130  3p    -73.8659

       N       E                     dE             d eps       ncg     rms          rms(c)
DAV:  18    -0.128183053391E+04    0.49139E-04   -0.68558E-04  4632   0.123E-01    0.371E-02
DAV:  19    -0.128183054608E+04   -0.12168E-04   -0.16124E-04  2488   0.628E-02
   1 F= -.12818305E+04 E0= -.12818305E+04  d E =-.438766E-07
```

VASP's list of core levels for the supercell without the hole has it at -932.5025 eV. So the hole adds (-1281.831) − (-1012.716) + (-932.503) + 0.325 = -1201.292 eV to the level's depth.

A hole in Cu4's 2p shell, on a 2×2×2 mesh. The settings with the hole are below, and then the last cycles without it and with it.

```
ENCUT = 450
LREAL = Auto
NBANDS = 240
ISMEAR = 0
SIGMA = 0.03
METAGGA = R2SCAN
ICORELEVEL = 2
CLNT = 3
CLN = 2
CLL = 1
CLZ = 1
NELECT = 460.0

       N       E                     dE             d eps       ncg     rms          rms(c)
DAV:  30    -0.101271225062E+04   -0.54240E-04   -0.29010E-03  6216   0.267E-01    0.867E-02
DAV:  31    -0.101271226408E+04   -0.13464E-04   -0.30880E-04  2896   0.771E-02
   1 F= -.10127123E+04 E0= -.10127123E+04  d E =-.122067E-13
the core state eigenenergies are
  11-  1s  -8906.5652  2s  -1076.8711  2p   -932.5258  3s   -117.2523  3p    -73.9084

       N       E                     dE             d eps       ncg     rms          rms(c)
DAV:  15    -0.128161070093E+04   -0.96498E-04   -0.14469E-03  5192   0.126E-01    0.606E-02
DAV:  16    -0.128161068461E+04    0.16323E-04   -0.45983E-05  2112   0.418E-02
   1 F= -.12816107E+04 E0= -.12816107E+04  d E =-.584142E-22
```

VASP's list of core levels for the supercell without the hole has it at -932.5258 eV. So the hole adds (-1281.611) − (-1012.712) + (-932.526) + 0.325 = -1201.099 eV to the level's depth.

A hole in Cu5's 2p shell, on a 2×2×2 mesh. The settings with the hole are below, and then the last cycles without it and with it.

```
ENCUT = 450
LREAL = Auto
NBANDS = 240
ISMEAR = 0
SIGMA = 0.03
METAGGA = R2SCAN
ICORELEVEL = 2
CLNT = 3
CLN = 2
CLL = 1
CLZ = 1
NELECT = 460.0

       N       E                     dE             d eps       ncg     rms          rms(c)
DAV:  31    -0.101271461346E+04   -0.69157E-04   -0.15195E-03  4824   0.127E-01    0.925E-02
DAV:  32    -0.101271461520E+04   -0.17370E-05   -0.73045E-05  2392   0.412E-02
   1 F= -.10127146E+04 E0= -.10127146E+04  d E =-.119840E-14
the core state eigenenergies are
  11-  1s  -8906.2275  2s  -1076.5488  2p   -932.2016  3s   -116.9525  3p    -73.6103

       N       E                     dE             d eps       ncg     rms          rms(c)
DAV:  15    -0.128187603286E+04   -0.22837E-03   -0.28963E-03  5120   0.140E-01    0.695E-02
DAV:  16    -0.128187598954E+04    0.43320E-04   -0.10794E-04  2376   0.721E-02
   1 F= -.12818760E+04 E0= -.12818760E+04  d E =-.202812E-19
```

VASP's list of core levels for the supercell without the hole has it at -932.2016 eV. So the hole adds (-1281.876) − (-1012.715) + (-932.202) + 0.325 = -1201.038 eV to the level's depth.

A hole in Cu6's 2p shell, on a 2×2×2 mesh. The settings with the hole are below, and then the last cycles without it and with it.

```
ENCUT = 450
LREAL = Auto
NBANDS = 240
ISMEAR = 0
SIGMA = 0.03
METAGGA = R2SCAN
ICORELEVEL = 2
CLNT = 3
CLN = 2
CLL = 1
CLZ = 1
NELECT = 460.0

       N       E                     dE             d eps       ncg     rms          rms(c)
DAV:  34    -0.101271586447E+04    0.16745E-03   -0.61453E-04  4368   0.216E-01    0.562E-02
DAV:  35    -0.101271586492E+04   -0.45208E-06   -0.39281E-04  3512   0.104E-01
   1 F= -.10127159E+04 E0= -.10127159E+04  d E =-.492382E-14
the core state eigenenergies are
  11-  1s  -8906.4739  2s  -1076.7996  2p   -932.4529  3s   -117.1615  3p    -73.8157

       N       E                     dE             d eps       ncg     rms          rms(c)
DAV:  19    -0.128174036081E+04    0.22934E-03   -0.63442E-04  4168   0.140E-01    0.134E-01
DAV:  20    -0.128174032434E+04    0.36472E-04   -0.16207E-04  2496   0.471E-02
   1 F= -.12817403E+04 E0= -.12817402E+04  d E =-.152516E-03
```

VASP's list of core levels for the supercell without the hole has it at -932.4529 eV. So the hole adds (-1281.740) − (-1012.716) + (-932.453) + 0.325 = -1201.152 eV to the level's depth.

A hole in Cu7's 2p shell, on a 2×2×2 mesh. The settings with the hole are below, and then the last cycles without it and with it.

```
ENCUT = 450
LREAL = Auto
NBANDS = 240
ISMEAR = 0
SIGMA = 0.03
METAGGA = R2SCAN
ICORELEVEL = 2
CLNT = 3
CLN = 2
CLL = 1
CLZ = 1
NELECT = 460.0

       N       E                     dE             d eps       ncg     rms          rms(c)
DAV:   9    -0.101271979321E+04    0.68063E-04   -0.17507E-03  4680   0.494E-01    0.673E-02
DAV:  10    -0.101271975912E+04    0.34093E-04   -0.39221E-04  3248   0.198E-01
   1 F= -.10127198E+04 E0= -.10127198E+04  d E =-.351428E-15
the core state eigenenergies are
  11-  1s  -8907.3448  2s  -1077.6868  2p   -933.3399  3s   -117.9532  3p    -74.5936

       N       E                     dE             d eps       ncg     rms          rms(c)
DAV:  16    -0.128128707368E+04   -0.81415E-04   -0.16977E-03  5064   0.204E-01    0.478E-02
DAV:  17    -0.128128707049E+04    0.31949E-05   -0.90828E-05  2352   0.515E-02
   1 F= -.12812871E+04 E0= -.12812871E+04  d E =-.241476E-12
```

VASP's list of core levels for the supercell without the hole has it at -933.3399 eV. So the hole adds (-1281.287) − (-1012.720) + (-933.340) + 0.325 = -1201.582 eV to the level's depth.

A hole in Cu8's 2p shell, on a 2×2×2 mesh. The settings with the hole are below, and then the last cycles without it and with it.

```
ENCUT = 450
LREAL = Auto
NBANDS = 240
ISMEAR = 0
SIGMA = 0.03
METAGGA = R2SCAN
ICORELEVEL = 2
CLNT = 3
CLN = 2
CLL = 1
CLZ = 1
NELECT = 460.0

       N       E                     dE             d eps       ncg     rms          rms(c)
DAV:  31    -0.101271908150E+04    0.68580E-04   -0.31463E-04  3192   0.130E-01    0.570E-02
DAV:  32    -0.101271910782E+04   -0.26324E-04   -0.36049E-04  3928   0.842E-02
   1 F= -.10127191E+04 E0= -.10127191E+04  d E =-.103646E-13
the core state eigenenergies are
  11-  1s  -8907.2804  2s  -1077.6184  2p   -933.2719  3s   -117.8905  3p    -74.5319

       N       E                     dE             d eps       ncg     rms          rms(c)
DAV:  16    -0.128132042077E+04   -0.13122E-03   -0.19371E-03  5176   0.190E-01    0.103E-01
DAV:  17    -0.128132040083E+04    0.19933E-04   -0.10189E-04  2392   0.998E-02
   1 F= -.12813204E+04 E0= -.12813204E+04  d E =-.300484E-15
```

VASP's list of core levels for the supercell without the hole has it at -933.2719 eV. So the hole adds (-1281.320) − (-1012.719) + (-933.272) + 0.325 = -1201.548 eV to the level's depth.

A hole in Cu9's 2p shell, on a 2×2×2 mesh. The settings with the hole are below, and then the last cycles without it and with it.

```
ENCUT = 450
LREAL = Auto
NBANDS = 240
ISMEAR = 0
SIGMA = 0.03
METAGGA = R2SCAN
ICORELEVEL = 2
CLNT = 3
CLN = 2
CLL = 1
CLZ = 1
NELECT = 460.0

       N       E                     dE             d eps       ncg     rms          rms(c)
DAV:  31    -0.101271307326E+04    0.27212E-03   -0.14149E-03  5392   0.346E-01    0.724E-02
DAV:  32    -0.101271311996E+04   -0.46700E-04   -0.57774E-04  4184   0.935E-02
   1 F= -.10127131E+04 E0= -.10127131E+04  d E =-.106100E-12
the core state eigenenergies are
  11-  1s  -8906.1180  2s  -1076.4347  2p   -932.0883  3s   -116.8251  3p    -73.4829

       N       E                     dE             d eps       ncg     rms          rms(c)
DAV:  17    -0.128192898974E+04    0.33776E-05   -0.65803E-04  4888   0.999E-02    0.439E-02
DAV:  18    -0.128192895021E+04    0.39527E-04   -0.20060E-04  2856   0.106E-01
   1 F= -.12819290E+04 E0= -.12819290E+04  d E =-.127005E-14
```

VASP's list of core levels for the supercell without the hole has it at -932.0883 eV. So the hole adds (-1281.929) − (-1012.713) + (-932.088) + 0.325 = -1200.979 eV to the level's depth.

A hole in Br5's 3d shell, on a 2×2×2 mesh. The settings with the hole are below, and then the last cycles without it and with it.

```
ENCUT = 450
LREAL = Auto
NBANDS = 240
ISMEAR = 0
SIGMA = 0.03
METAGGA = R2SCAN
ICORELEVEL = 2
CLNT = 4
CLN = 3
CLL = 2
CLZ = 1
NELECT = 460.0

       N       E                     dE             d eps       ncg     rms          rms(c)
DAV:  10    -0.101270755278E+04   -0.26952E-04   -0.23036E-03  4688   0.416E-01    0.648E-02
DAV:  11    -0.101270756270E+04   -0.99181E-05   -0.48637E-04  2832   0.264E-01
   1 F= -.10127076E+04 E0= -.10127076E+04  d E =-.133247E-14
the core state eigenenergies are
  20-  1s -13386.9950  2s  -1752.4814  2p  -1549.4918  3s   -242.5973  3p   -177.2457
       3d    -68.6580

       N       E                     dE             d eps       ncg     rms          rms(c)
DAV:  15    -0.107886859742E+04   -0.12551E-03   -0.12756E-03  5480   0.196E-01    0.648E-02
DAV:  16    -0.107886859933E+04   -0.19072E-05   -0.20628E-04  2928   0.117E-01
   1 F= -.10788686E+04 E0= -.10788686E+04  d E =-.124286E-11
```

VASP's list of core levels for the supercell without the hole has it at -68.6580 eV. So the hole adds (-1078.869) − (-1012.708) + (-68.658) + 0.325 = -134.494 eV to the level's depth.

A hole in Br6's 3d shell, on a 2×2×2 mesh. The settings with the hole are below, and then the last cycles without it and with it.

```
ENCUT = 450
LREAL = Auto
NBANDS = 240
ISMEAR = 0
SIGMA = 0.03
METAGGA = R2SCAN
ICORELEVEL = 2
CLNT = 4
CLN = 3
CLL = 2
CLZ = 1
NELECT = 460.0

       N       E                     dE             d eps       ncg     rms          rms(c)
DAV:  10    -0.101270629738E+04    0.51886E-04   -0.13700E-03  3544   0.347E-01    0.546E-02
DAV:  11    -0.101270632139E+04   -0.24013E-04   -0.37140E-04  2744   0.214E-01
   1 F= -.10127063E+04 E0= -.10127063E+04  d E =-.807404E-15
the core state eigenenergies are
  20-  1s -13386.6292  2s  -1752.1300  2p  -1549.1392  3s   -242.2481  3p   -176.8968
       3d    -68.3117

       N       E                     dE             d eps       ncg     rms          rms(c)
DAV:  39    -0.107898644894E+04    0.17120E-02   -0.97981E-04  3352   0.366E-01    0.394E-01
DAV:  40    -0.107898647255E+04   -0.23611E-04   -0.54092E-04  3704   0.623E-02
   1 F= -.10789865E+04 E0= -.10789865E+04  d E =-.842947E-12
```

VASP's list of core levels for the supercell without the hole has it at -68.3117 eV. So the hole adds (-1078.986) − (-1012.706) + (-68.312) + 0.325 = -134.267 eV to the level's depth.

A hole in Br16's 3d shell, on a 2×2×2 mesh. The settings with the hole are below, and then the last cycles without it and with it.

```
ENCUT = 450
LREAL = Auto
NBANDS = 240
ISMEAR = 0
SIGMA = 0.03
METAGGA = R2SCAN
ICORELEVEL = 2
CLNT = 4
CLN = 3
CLL = 2
CLZ = 1
NELECT = 460.0

       N       E                     dE             d eps       ncg     rms          rms(c)
DAV:  10    -0.101270701734E+04    0.97518E-04   -0.12755E-03  3696   0.372E-01    0.515E-02
DAV:  11    -0.101270704498E+04   -0.27636E-04   -0.36060E-04  2792   0.201E-01
   1 F= -.10127070E+04 E0= -.10127070E+04  d E =-.665969E-15
the core state eigenenergies are
  20-  1s -13386.5194  2s  -1752.0174  2p  -1549.0264  3s   -242.1457  3p   -176.7944
       3d    -68.2086

       N       E                     dE             d eps       ncg     rms          rms(c)
DAV:  15    -0.107905942998E+04    0.68815E-04   -0.46862E-04  3536   0.270E-01    0.653E-02
DAV:  16    -0.107905946078E+04   -0.30795E-04   -0.39972E-04  4048   0.102E-01
   1 F= -.10790595E+04 E0= -.10790595E+04  d E =-.541613E-23
```

VASP's list of core levels for the supercell without the hole has it at -68.2086 eV. So the hole adds (-1079.059) − (-1012.707) + (-68.209) + 0.325 = -134.236 eV to the level's depth.

A hole in Br19's 3d shell, on a 2×2×2 mesh. The settings with the hole are below, and then the last cycles without it and with it.

```
ENCUT = 450
LREAL = Auto
NBANDS = 240
ISMEAR = 0
SIGMA = 0.03
METAGGA = R2SCAN
ICORELEVEL = 2
CLNT = 4
CLN = 3
CLL = 2
CLZ = 1
NELECT = 460.0

       N       E                     dE             d eps       ncg     rms          rms(c)
DAV:  10    -0.101270692724E+04    0.76413E-04   -0.12788E-03  3624   0.356E-01    0.525E-02
DAV:  11    -0.101270695562E+04   -0.28381E-04   -0.36939E-04  2784   0.211E-01
   1 F= -.10127070E+04 E0= -.10127070E+04  d E =-.784600E-15
the core state eigenenergies are
  20-  1s -13386.6386  2s  -1752.1334  2p  -1549.1433  3s   -242.2457  3p   -176.8943
       3d    -68.3081

       N       E                     dE             d eps       ncg     rms          rms(c)
DAV:  16    -0.107900645057E+04    0.12191E-03   -0.75900E-04  4496   0.154E-01    0.599E-02
DAV:  17    -0.107900646041E+04   -0.98342E-05   -0.46056E-04  3824   0.110E-01
   1 F= -.10790065E+04 E0= -.10790065E+04  d E =-.224447E-09
```

VASP's list of core levels for the supercell without the hole has it at -68.3081 eV. So the hole adds (-1079.006) − (-1012.707) + (-68.308) + 0.325 = -134.282 eV to the level's depth.

A hole in Br25's 3d shell, on a 2×2×2 mesh. The settings with the hole are below, and then the last cycles without it and with it.

```
ENCUT = 450
LREAL = Auto
NBANDS = 240
ISMEAR = 0
SIGMA = 0.03
METAGGA = R2SCAN
ICORELEVEL = 2
CLNT = 4
CLN = 3
CLL = 2
CLZ = 1
NELECT = 460.0

       N       E                     dE             d eps       ncg     rms          rms(c)
DAV:  10    -0.101270637660E+04    0.48702E-04   -0.21814E-03  4632   0.444E-01    0.616E-02
DAV:  11    -0.101270639600E+04   -0.19404E-04   -0.46796E-04  2832   0.253E-01
   1 F= -.10127064E+04 E0= -.10127064E+04  d E =-.134075E-14
the core state eigenenergies are
  20-  1s -13386.1901  2s  -1751.6956  2p  -1548.7041  3s   -241.8206  3p   -176.4694
       3d    -67.8851

       N       E                     dE             d eps       ncg     rms          rms(c)
DAV:  15    -0.107912402477E+04    0.22452E-04   -0.15880E-03  5192   0.330E-01    0.732E-02
DAV:  16    -0.107912405994E+04   -0.35169E-04   -0.21466E-04  3168   0.975E-02
   1 F= -.10791241E+04 E0= -.10791241E+04  d E =-.475728E-24
```

VASP's list of core levels for the supercell without the hole has it at -67.8851 eV. So the hole adds (-1079.124) − (-1012.706) + (-67.885) + 0.325 = -133.978 eV to the level's depth.

A hole in Br27's 3d shell, on a 2×2×2 mesh. The settings with the hole are below, and then the last cycles without it and with it.

```
ENCUT = 450
LREAL = Auto
NBANDS = 240
ISMEAR = 0
SIGMA = 0.03
METAGGA = R2SCAN
ICORELEVEL = 2
CLNT = 4
CLN = 3
CLL = 2
CLZ = 1
NELECT = 460.0

       N       E                     dE             d eps       ncg     rms          rms(c)
DAV:  10    -0.101270628550E+04   -0.99715E-04   -0.24425E-03  4712   0.384E-01    0.686E-02
DAV:  11    -0.101270629250E+04   -0.70039E-05   -0.56527E-04  2968   0.295E-01
   1 F= -.10127063E+04 E0= -.10127063E+04  d E =-.154155E-14
the core state eigenenergies are
  20-  1s -13386.3794  2s  -1751.8746  2p  -1548.8846  3s   -241.9825  3p   -176.6310
       3d    -68.0451

       N       E                     dE             d eps       ncg     rms          rms(c)
DAV:  24    -0.107948136984E+04    0.12950E-02   -0.77182E-04  3472   0.279E-01    0.426E-01
DAV:  25    -0.107948138717E+04   -0.17336E-04   -0.33837E-04  3224   0.650E-02
   1 F= -.10794814E+04 E0= -.10794814E+04  d E =-.250305E-15
```

VASP's list of core levels for the supercell without the hole has it at -68.0451 eV. So the hole adds (-1079.481) − (-1012.706) + (-68.045) + 0.325 = -134.495 eV to the level's depth.

A hole in Br29's 3d shell, on a 2×2×2 mesh. The settings with the hole are below, and then the last cycles without it and with it.

```
ENCUT = 450
LREAL = Auto
NBANDS = 240
ISMEAR = 0
SIGMA = 0.03
METAGGA = R2SCAN
ICORELEVEL = 2
CLNT = 4
CLN = 3
CLL = 2
CLZ = 1
NELECT = 460.0

       N       E                     dE             d eps       ncg     rms          rms(c)
DAV:  10    -0.101270596183E+04    0.34050E-04   -0.16205E-03  3632   0.371E-01    0.563E-02
DAV:  11    -0.101270598835E+04   -0.26526E-04   -0.40935E-04  2656   0.239E-01
   1 F= -.10127060E+04 E0= -.10127060E+04  d E =-.836161E-15
the core state eigenenergies are
  20-  1s -13385.9574  2s  -1751.4725  2p  -1548.4799  3s   -241.6061  3p   -176.2552
       3d    -67.6726

       N       E                     dE             d eps       ncg     rms          rms(c)
DAV:  32    -0.107919157550E+04    0.15893E-03   -0.27950E-04  3136   0.120E-01    0.138E-01
DAV:  33    -0.107919153688E+04    0.38627E-04   -0.33748E-04  3616   0.823E-02
   1 F= -.10791915E+04 E0= -.10791915E+04  d E =-.677572E-22
```

VASP's list of core levels for the supercell without the hole has it at -67.6726 eV. So the hole adds (-1079.192) − (-1012.706) + (-67.673) + 0.325 = -133.833 eV to the level's depth.

A hole in Br32's 3d shell, on a 2×2×2 mesh. The hole pulls an empty level down to the valence top or below it, and the gap, which is negative if an empty level of one spin lies under a filled one of the other, goes from 0.46 to 0.05 eV. Electrons flow into that level, and the charge may spread. The settings with the hole are below, and then the last cycles without it and with it.

```
ENCUT = 450
LREAL = Auto
NBANDS = 240
ISMEAR = 0
SIGMA = 0.03
METAGGA = R2SCAN
ICORELEVEL = 2
CLNT = 4
CLN = 3
CLL = 2
CLZ = 1
NELECT = 460.0

       N       E                     dE             d eps       ncg     rms          rms(c)
DAV:  10    -0.101270598262E+04    0.45258E-05   -0.21955E-03  4632   0.420E-01    0.625E-02
DAV:  11    -0.101270599920E+04   -0.16573E-04   -0.47683E-04  2808   0.259E-01
   1 F= -.10127060E+04 E0= -.10127060E+04  d E =-.134938E-14
the core state eigenenergies are
  20-  1s -13386.5010  2s  -1751.9988  2p  -1549.0082  3s   -242.1176  3p   -176.7662
       3d    -68.1805

       N       E                     dE             d eps       ncg     rms          rms(c)
DAV:  22    -0.107927656148E+04   -0.20399E-03   -0.15126E-03  4352   0.111E-01    0.430E-01
DAV:  23    -0.107927653282E+04    0.28668E-04   -0.24492E-05  2112   0.305E-02
   1 F= -.10792765E+04 E0= -.10792731E+04  d E =-.686136E-02
```

VASP's list of core levels for the supercell without the hole has it at -68.1805 eV. So the hole adds (-1079.273) − (-1012.706) + (-68.180) + 0.325 = -134.422 eV to the level's depth.

A hole in Pd1's 3d shell, on a 2×2×2 mesh. The hole pulls an empty level down to the valence top or below it, and the gap, which is negative if an empty level of one spin lies under a filled one of the other, goes from 0.46 to 0.04 eV. Electrons flow into that level, and the charge may spread. The settings with the hole are below, and then the last cycles without it and with it.

```
ENCUT = 450
LREAL = Auto
NBANDS = 244
ISMEAR = 0
SIGMA = 0.03
NELECT = 468.0
METAGGA = R2SCAN
ICORELEVEL = 2
CLNT = 5
CLN = 3
CLL = 2
CLZ = 1

       N       E                     dE             d eps       ncg     rms          rms(c)
DAV:  18    -0.101122060814E+04   -0.10008E-04   -0.23688E-03  5832   0.265E-01    0.736E-02
DAV:  19    -0.101122064414E+04   -0.36004E-04   -0.61793E-04  4816   0.105E-01
   1 F= -.10112206E+04 E0= -.10112206E+04  d E =-.298752E-22
the core state eigenenergies are
  56-  1s -24266.4606  2s  -3564.1921  2p  -3201.0939  3s   -651.0998  3p   -530.4884
       3d   -338.8322

       N       E                     dE             d eps       ncg     rms          rms(c)
DAV:  27    -0.139622671855E+04    0.95143E-04   -0.46818E-04  2264   0.117E-01    0.323E-02
DAV:  28    -0.139622676446E+04   -0.45914E-04   -0.15798E-04  2744   0.330E-02
   1 F= -.13962268E+04 E0= -.13962207E+04  d E =-.121979E-01
```

VASP's list of core levels for the supercell without the hole has it at -338.8322 eV. So the hole adds (-1396.221) − (-1011.221) + (-338.832) + 0.325 = -723.507 eV to the level's depth.

A hole in Hg1's 4f shell, on a 2×2×2 mesh. The hole pulls an empty level down to the valence top or below it, and the gap, which is negative if an empty level of one spin lies under a filled one of the other, goes from 0.46 to 0.05 eV. Electrons flow into that level, and the charge may spread. The settings with the hole are below, and then the last cycles without it and with it.

```
ENCUT = 450
LREAL = Auto
NBANDS = 244
ISMEAR = 0
SIGMA = 0.03
NELECT = 468.0
METAGGA = R2SCAN
ICORELEVEL = 2
CLNT = 6
CLN = 4
CLL = 3
CLZ = 1

       N       E                     dE             d eps       ncg     rms          rms(c)
DAV:  10    -0.101264196494E+04   -0.41630E-04   -0.83897E-04  3512   0.256E-01    0.474E-02
DAV:  11    -0.101264196706E+04   -0.21191E-05   -0.24200E-04  2624   0.168E-01
   1 F= -.10126420E+04 E0= -.10126420E+04  d E =-.141789E-25
the core state eigenenergies are
  58-  1s -83358.7333  2s -14813.8655  2p -12781.7181  3s  -3532.5271  3p  -2943.8037
       3d  -2326.4165  4s   -785.6879  4p   -591.6251  4d   -361.1488  4f   -105.4392

       N       E                     dE             d eps       ncg     rms          rms(c)
DAV:  19    -0.140987291809E+04    0.20209E-04   -0.18813E-03  5272   0.332E-01    0.751E-02
DAV:  20    -0.140987290392E+04    0.14177E-04   -0.24133E-04  2976   0.981E-02
   1 F= -.14098729E+04 E0= -.14098711E+04  d E =-.360591E-02
```

VASP's list of core levels for the supercell without the hole has it at -105.4392 eV. So the hole adds (-1409.871) − (-1012.642) + (-105.439) + 0.325 = -502.343 eV to the level's depth.

A hole in Hg2's 4f shell, on a 2×2×2 mesh. The hole pulls an empty level down to the valence top or below it, and the gap, which is negative if an empty level of one spin lies under a filled one of the other, goes from 0.46 to 0.08 eV. Electrons flow into that level, and the charge may spread. The settings with the hole are below, and then the last cycles without it and with it.

```
ENCUT = 450
LREAL = Auto
NBANDS = 244
ISMEAR = 0
SIGMA = 0.03
NELECT = 468.0
METAGGA = R2SCAN
ICORELEVEL = 2
CLNT = 6
CLN = 4
CLL = 3
CLZ = 1

       N       E                     dE             d eps       ncg     rms          rms(c)
DAV:  10    -0.101265040534E+04   -0.27426E-04   -0.88951E-04  3480   0.231E-01    0.515E-02
DAV:  11    -0.101265042374E+04   -0.18404E-04   -0.50911E-04  3536   0.208E-01
   1 F= -.10126504E+04 E0= -.10126504E+04  d E =-.247968E-24
the core state eigenenergies are
  58-  1s -83358.6936  2s -14813.8235  2p -12781.6762  3s  -3532.4841  3p  -2943.7608
       3d  -2326.3736  4s   -785.6441  4p   -591.5811  4d   -361.1046  4f   -105.3949

       N       E                     dE             d eps       ncg     rms          rms(c)
DAV:  22    -0.140980052940E+04    0.18172E-03   -0.82761E-04  4864   0.191E-01    0.921E-02
DAV:  23    -0.140980052241E+04    0.69834E-05   -0.13421E-04  2752   0.463E-02
   1 F= -.14098005E+04 E0= -.14098001E+04  d E =-.930906E-03
```

VASP's list of core levels for the supercell without the hole has it at -105.3949 eV. So the hole adds (-1409.800) − (-1012.650) + (-105.395) + 0.325 = -502.219 eV to the level's depth.

A hole in Hg3's 4f shell, on a 2×2×2 mesh. The hole pulls an empty level down to the valence top or below it, and the gap, which is negative if an empty level of one spin lies under a filled one of the other, goes from 0.47 to 0.05 eV. Electrons flow into that level, and the charge may spread. The settings with the hole are below, and then the last cycles without it and with it.

```
ENCUT = 450
LREAL = Auto
NBANDS = 244
ISMEAR = 0
SIGMA = 0.03
NELECT = 468.0
METAGGA = R2SCAN
ICORELEVEL = 2
CLNT = 6
CLN = 4
CLL = 3
CLZ = 1

       N       E                     dE             d eps       ncg     rms          rms(c)
DAV:  10    -0.101265144952E+04    0.12433E-04   -0.77214E-04  3400   0.270E-01    0.483E-02
DAV:  11    -0.101265144732E+04    0.21988E-05   -0.23210E-04  2928   0.139E-01
   1 F= -.10126514E+04 E0= -.10126514E+04  d E =-.479778E-24
the core state eigenenergies are
  58-  1s -83358.9101  2s -14814.0489  2p -12781.9016  3s  -3532.7082  3p  -2943.9848
       3d  -2326.5983  4s   -785.8660  4p   -591.8031  4d   -361.3269  4f   -105.6167

       N       E                     dE             d eps       ncg     rms          rms(c)
DAV:  21    -0.140949820707E+04    0.91437E-04   -0.83907E-04  5056   0.181E-01    0.149E-01
DAV:  22    -0.140949815671E+04    0.50358E-04   -0.83453E-05  2224   0.614E-02
   1 F= -.14094982E+04 E0= -.14094962E+04  d E =-.385667E-02
```

VASP's list of core levels for the supercell without the hole has it at -105.6167 eV. So the hole adds (-1409.496) − (-1012.651) + (-105.617) + 0.325 = -502.136 eV to the level's depth.

A hole in Hg4's 4f shell, on a 2×2×2 mesh. The settings with the hole are below, and then the last cycles without it and with it.

```
ENCUT = 450
LREAL = Auto
NBANDS = 244
ISMEAR = 0
SIGMA = 0.03
NELECT = 468.0
METAGGA = R2SCAN
ICORELEVEL = 2
CLNT = 6
CLN = 4
CLL = 3
CLZ = 1

       N       E                     dE             d eps       ncg     rms          rms(c)
DAV:  10    -0.101265765219E+04   -0.20137E-04   -0.67683E-04  3352   0.223E-01    0.417E-02
DAV:  11    -0.101265765889E+04   -0.67024E-05   -0.24639E-04  2552   0.161E-01
   1 F= -.10126577E+04 E0= -.10126577E+04  d E =-.454507E-25
the core state eigenenergies are
  58-  1s -83358.7882  2s -14813.9350  2p -12781.7877  3s  -3532.5925  3p  -2943.8691
       3d  -2326.4832  4s   -785.7480  4p   -591.6852  4d   -361.2092  4f   -105.4986

       N       E                     dE             d eps       ncg     rms          rms(c)
DAV:  16    -0.140957936144E+04    0.15670E-04   -0.15088E-03  5544   0.145E-01    0.883E-02
DAV:  17    -0.140957934980E+04    0.11641E-04   -0.37030E-04  3616   0.111E-01
   1 F= -.14095793E+04 E0= -.14095793E+04  d E =-.388646E-09
```

VASP's list of core levels for the supercell without the hole has it at -105.4986 eV. So the hole adds (-1409.579) − (-1012.658) + (-105.499) + 0.325 = -502.095 eV to the level's depth.

A hole in Hg5's 4f shell, on a 2×2×2 mesh. The settings with the hole are below, and then the last cycles without it and with it.

```
ENCUT = 450
LREAL = Auto
NBANDS = 244
ISMEAR = 0
SIGMA = 0.03
NELECT = 468.0
METAGGA = R2SCAN
ICORELEVEL = 2
CLNT = 6
CLN = 4
CLL = 3
CLZ = 1

       N       E                     dE             d eps       ncg     rms          rms(c)
DAV:  10    -0.101264645368E+04   -0.19816E-04   -0.10405E-03  3360   0.314E-01    0.443E-02
DAV:  11    -0.101264645714E+04   -0.34650E-05   -0.22994E-04  2904   0.136E-01
   1 F= -.10126465E+04 E0= -.10126465E+04  d E =-.458915E-25
the core state eigenenergies are
  58-  1s -83358.7637  2s -14813.9030  2p -12781.7556  3s  -3532.5645  3p  -2943.8412
       3d  -2326.4544  4s   -785.7256  4p   -591.6630  4d   -361.1871  4f   -105.4775

       N       E                     dE             d eps       ncg     rms          rms(c)
DAV:  19    -0.140978867239E+04    0.90122E-04   -0.67031E-04  4488   0.986E-02    0.264E-01
DAV:  20    -0.140978862244E+04    0.49951E-04   -0.36764E-05  2048   0.278E-02
   1 F= -.14097886E+04 E0= -.14097886E+04  d E =-.169646E-07
```

VASP's list of core levels for the supercell without the hole has it at -105.4775 eV. So the hole adds (-1409.789) − (-1012.646) + (-105.478) + 0.325 = -502.295 eV to the level's depth.

| Site | Depth (eV) | Hole taken from | What it adds (eV) | Sum (eV) |
| --- | --- | --- | --- | --- |
| Na1 | 1047.562 | Na6 | -1228.478 | -180.915 |
| Na2 | 1047.714 | Na6 | -1228.478 | -180.764 |
| Na3 | 1047.434 | Na3 | -1228.501 | -181.068 |
| Na4 | 1047.503 | Na4 | -1228.481 | -180.978 |
| Na5 | 1047.536 | Na4 | -1228.481 | -180.945 |
| Na6 | 1047.774 | Na6 | -1228.478 | -180.704 |
| Na7 | 1047.450 | Na7 | -1228.517 | -181.067 |
| Na8 | 1047.537 | Na8 | -1228.504 | -180.967 |
| Na9 | 1047.595 | Na7 | -1228.517 | -180.922 |
| Ca1 | 341.315 | Ca1 | -506.867 | -165.551 |
| Cu1 | 933.905 | Cu5 | -1201.038 | -267.133 |
| Cu2 | 934.215 | Cu2 | -1201.418 | -267.203 |
| Cu3 | 934.040 | Cu3 | -1201.292 | -267.252 |
| Cu4 | 934.066 | Cu4 | -1201.099 | -267.033 |
| Cu5 | 933.728 | Cu5 | -1201.038 | -267.310 |
| Cu6 | 933.979 | Cu6 | -1201.152 | -267.173 |
| Cu7 | 934.868 | Cu7 | -1201.582 | -266.714 |
| Cu8 | 934.805 | Cu8 | -1201.548 | -266.743 |
| Cu9 | 933.620 | Cu9 | -1200.979 | -267.359 |
| Br1 | 69.817 | Br6 | -134.267 | -64.449 |
| Br2 | 69.566 | Br32 | -134.422 | -64.857 |
| Br3 | 69.892 | Br32 | -134.422 | -64.530 |
| Br4 | 69.718 | Br6 | -134.267 | -64.549 |
| Br5 | 70.191 | Br5 | -134.494 | -64.303 |
| Br6 | 69.840 | Br6 | -134.267 | -64.427 |
| Br7 | 69.721 | Br32 | -134.422 | -64.702 |
| Br8 | 69.516 | Br27 | -134.495 | -64.979 |
| Br9 | 69.923 | Br5 | -134.494 | -64.571 |
| Br10 | 69.866 | Br32 | -134.422 | -64.557 |
| Br11 | 69.770 | Br16 | -134.236 | -64.466 |
| Br12 | 69.948 | Br5 | -134.494 | -64.546 |
| Br13 | 70.066 | Br32 | -134.422 | -64.357 |
| Br14 | 69.713 | Br27 | -134.495 | -64.782 |
| Br15 | 69.824 | Br5 | -134.494 | -64.670 |
| Br16 | 69.748 | Br16 | -134.236 | -64.488 |
| Br17 | 70.190 | Br5 | -134.494 | -64.304 |
| Br18 | 69.401 | Br27 | -134.495 | -65.094 |
| Br19 | 69.842 | Br19 | -134.282 | -64.440 |
| Br20 | 70.086 | Br5 | -134.494 | -64.408 |
| Br21 | 69.518 | Br6 | -134.267 | -64.749 |
| Br22 | 69.909 | Br5 | -134.494 | -64.585 |
| Br23 | 69.493 | Br27 | -134.495 | -65.002 |
| Br24 | 70.031 | Br5 | -134.494 | -64.463 |
| Br25 | 69.416 | Br25 | -133.978 | -64.562 |
| Br26 | 69.777 | Br6 | -134.267 | -64.490 |
| Br27 | 69.574 | Br27 | -134.495 | -64.921 |
| Br28 | 69.643 | Br16 | -134.236 | -64.593 |
| Br29 | 69.204 | Br29 | -133.833 | -64.629 |
| Br30 | 69.346 | Br29 | -133.833 | -64.487 |
| Br31 | 69.603 | Br27 | -134.495 | -64.892 |
| Br32 | 69.705 | Br32 | -134.422 | -64.717 |
| Br33 | 69.260 | Br29 | -133.833 | -64.573 |
| Br34 | 69.903 | Br6 | -134.267 | -64.364 |
| Br35 | 69.875 | Br5 | -134.494 | -64.619 |
| Br36 | 69.782 | Br32 | -134.422 | -64.641 |
| Pd1 | 340.401 | Pd1 | -723.507 | -383.106 |
| Pd2 | 340.490 | Pd1 | -723.507 | -383.017 |
| Hg1 | 107.044 | Hg1 | -502.343 | -395.299 |
| Hg2 | 107.007 | Hg2 | -502.219 | -395.212 |
| Hg3 | 107.228 | Hg3 | -502.136 | -394.908 |
| Hg4 | 107.112 | Hg4 | -502.095 | -394.983 |
| Hg5 | 107.090 | Hg5 | -502.295 | -395.205 |
| Hg6 | 107.035 | Hg1 | -502.343 | -395.308 |

### HgBr2, a competing phase

Within 0.02 Å its space group is Cmc21, and its cell of 6 atoms has these vectors in Å, which fix x, y and z: a₁ = (2.2190, -3.4292, 0.0000); a₂ = (2.2190, 3.4292, 0.0000); a₃ = (0.0000, 0.0000, 12.5155). Each atom's number in VASP's tables for this cell (a supercell has its own), its site and its fractional coordinates are:

```
  1 Br1   0.39117 0.60883 0.86802
  2 Br1   0.60883 0.39117 0.36802
  3 Br2   0.93505 0.06495 0.13202
  4 Br2   0.06495 0.93505 0.63202
  5 Hg1   0.33692 0.66308 0.49997
  6 Hg1   0.66308 0.33692 0.99997
```

(This table is printed above, under “Field gradients at the nuclei of Na9CaCu9Hg6Pd2Br36, polymorph F1”.)

The ground state in r²SCAN, on a 6×6×2 mesh, where the highest filled level is at -0.0047 and the lowest empty one at 2.6481 eV. Its core levels, by atom, are:

```
       N       E                     dE             d eps       ncg     rms          rms(c)
DAV:   6    -0.154971290035E+03    0.10599E-05   -0.77431E-06  2560   0.264E-02
   1 F= -.15497129E+03 E0= -.15497129E+03  d E =-.295766E-86

the core state eigenenergies are
   1-  1s -13386.5111  2s  -1752.0029  2p  -1549.0132  3s   -242.1112  3p   -176.7597
       3d    -68.1730
   2-  1s -13386.5111  2s  -1752.0029  2p  -1549.0132  3s   -242.1112  3p   -176.7597
       3d    -68.1730
   3-  1s -13386.5110  2s  -1752.0031  2p  -1549.0134  3s   -242.1116  3p   -176.7601
       3d    -68.1735
   4-  1s -13386.5110  2s  -1752.0031  2p  -1549.0134  3s   -242.1116  3p   -176.7601
       3d    -68.1735
   5-  1s -83358.8435  2s -14813.9698  2p -12781.8236  3s  -3532.6113  3p  -2943.8877
       3d  -2326.5032  4s   -785.7439  4p   -591.6784  4d   -361.1999  4f   -105.4871
   6-  1s -83358.8435  2s -14813.9698  2p -12781.8236  3s  -3532.6113  3p  -2943.8877
       3d  -2326.5032  4s   -785.7439  4p   -591.6784  4d   -361.1999  4f   -105.4871
```

The ground state in LAK, on a 6×6×2 mesh, where the highest filled level is at 0.0704 and the lowest empty one at 2.9002 eV. Its core levels, by atom, are:

```
       N       E                     dE             d eps       ncg     rms          rms(c)
DAV:   8     0.183135962794E+03   -0.14890E-06   -0.65670E-06  2478   0.156E-02
   1 F= 0.18313596E+03 E0= 0.18313596E+03  d E =-.339028E-46

the core state eigenenergies are
   1-  1s -13401.4482  2s  -1759.6905  2p  -1557.5374  3s   -245.7727  3p   -180.1382
       3d    -70.8551
   2-  1s -13401.4482  2s  -1759.6905  2p  -1557.5374  3s   -245.7727  3p   -180.1382
       3d    -70.8551
   3-  1s -13401.4479  2s  -1759.6903  2p  -1557.5372  3s   -245.7724  3p   -180.1379
       3d    -70.8549
   4-  1s -13401.4479  2s  -1759.6903  2p  -1557.5372  3s   -245.7724  3p   -180.1379
       3d    -70.8549
   5-  1s -83393.5000  2s -14835.8937  2p -12805.9365  3s  -3542.4423  3p  -2954.3056
       3d  -2338.2841  4s   -790.3726  4p   -596.2448  4d   -365.8292  4f   -109.5221
   6-  1s -83393.5000  2s -14835.8937  2p -12805.9365  3s  -3542.4423  3p  -2954.3056
       3d  -2338.2841  4s   -790.3726  4p   -596.2448  4d   -365.8292  4f   -109.5221
```

A level's depth is the highest filled level less its own energy:

| Site | Shell | Depth in r²SCAN (eV) | Depth in LAK (eV) |
| --- | --- | --- | --- |
| Br1 | 3d | 68.168 | 70.925 |
| Br2 | 3d | 68.169 | 70.925 |
| Hg1 | 4f | 105.482 | 109.593 |

Its holes are made in a supercell of 42 atoms, in which a hole's images lie at least 10.5 Å away. The electron leaves the cell, whose charge a uniform background cancels.

The charge's images are screened by the electrons' permittivity, which r²SCAN gives, for independent particles and at zero frequency, as:

```
  frequency dependent      REAL DIELECTRIC FUNCTION (independent particle, no local field effects) density-density
     E(ev)        X           Y           Z
  ------------------------------------------------
    0.000000    3.902053    5.013165    4.780846
```

Only the diagonal is shown and used.

With it, Ewald's sum for a point charge in this supercell gives 0.407 eV, which the images have taken off the hole's energy and is added back.

A hole in Br2's 3d shell, on a 2×2×2 mesh. The settings with the hole are below, and then the last cycles without it and with it.

```
ENCUT = 450
LREAL = Auto
NBANDS = 190
ISMEAR = 0
SIGMA = 0.03
METAGGA = R2SCAN
ICORELEVEL = 2
CLNT = 1
CLN = 3
CLL = 2
CLZ = 1
NELECT = 364.0

       N       E                     dE             d eps       ncg     rms          rms(c)
DAV:   5    -0.108520149578E+04    0.12927E-03   -0.14904E-03  3466   0.909E-02    0.134E-01
DAV:   6    -0.108520150728E+04   -0.11506E-04   -0.19201E-04  2456   0.292E-02
   1 F= -.10852015E+04 E0= -.10852015E+04  d E =-.503257E-18
the core state eigenenergies are
   1-  1s -13387.3213  2s  -1752.8128  2p  -1549.8232  3s   -242.9203  3p   -177.5688
       3d    -68.9821

       N       E                     dE             d eps       ncg     rms          rms(c)
DAV:  13    -0.115100716518E+04   -0.11527E-03   -0.11946E-03  3496   0.920E-02    0.996E-02
DAV:  14    -0.115100713182E+04    0.33359E-04   -0.15193E-04  2658   0.308E-02
   1 F= -.11510071E+04 E0= -.11510071E+04  d E =-.120159E-11
```

VASP's list of core levels for the supercell without the hole has it at -68.9821 eV. So the hole adds (-1151.007) − (-1085.202) + (-68.982) + 0.407 = -134.381 eV to the level's depth.

A hole in Hg1's 4f shell, on a 2×2×2 mesh. The settings with the hole are below, and then the last cycles without it and with it.

```
ENCUT = 450
LREAL = Auto
NBANDS = 194
ISMEAR = 0
SIGMA = 0.03
NELECT = 372.0
METAGGA = R2SCAN
ICORELEVEL = 2
CLNT = 2
CLN = 4
CLL = 3
CLZ = 1

       N       E                     dE             d eps       ncg     rms          rms(c)
DAV:   6    -0.108515104227E+04   -0.73121E-04   -0.52404E-04  4176   0.955E-02    0.336E-02
DAV:   7    -0.108515104635E+04   -0.40808E-05   -0.37198E-05  1788   0.280E-02
   1 F= -.10851510E+04 E0= -.10851510E+04  d E =-.278086E-28
the core state eigenenergies are
  29-  1s -83359.4932  2s -14814.6318  2p -12782.4846  3s  -3533.2906  3p  -2944.5672
       3d  -2327.1807  4s   -786.4479  4p   -592.3850  4d   -361.9087  4f   -106.1985

       N       E                     dE             d eps       ncg     rms          rms(c)
DAV:  16    -0.148128409644E+04   -0.12252E-03   -0.14235E-03  3432   0.867E-02    0.968E-02
DAV:  17    -0.148128408660E+04    0.98420E-05   -0.64712E-05  2024   0.300E-02
   1 F= -.14812841E+04 E0= -.14812841E+04  d E =-.615219E-36
```

VASP's list of core levels for the supercell without the hole has it at -106.1985 eV. So the hole adds (-1481.284) − (-1085.151) + (-106.198) + 0.407 = -501.925 eV to the level's depth.

| Site | Depth (eV) | Hole taken from | What it adds (eV) | Sum (eV) |
| --- | --- | --- | --- | --- |
| Br1 | 68.168 | Br2 | -134.381 | -66.212 |
| Br2 | 68.169 | Br2 | -134.381 | -66.212 |
| Hg1 | 105.482 | Hg1 | -501.925 | -396.442 |

### NaBr, a competing phase

Within 0.02 Å its space group is Fm-3m, and its cell of 2 atoms has these vectors in Å, which fix x, y and z: a₁ = (0.0000, 2.9419, 2.9419); a₂ = (2.9419, 0.0000, 2.9419); a₃ = (2.9419, 2.9419, 0.0000). Each atom's number in VASP's tables for this cell (a supercell has its own), its site and its fractional coordinates are:

```
  1 Na1   0.50000 0.50000 0.50000
  2 Br1   0.00000 0.00000 0.00000
```

| Site | Atoms in the cell | Neighbours (within 1.2 times either atom's nearest, as they are or scaled by covalent radii, with no atom but hydrogen between; a cation among anions lists only those) |
| --- | --- | --- |
| Na1 | 1 | 6 Br at 2.94 Å |
| Br1 | 1 | 6 Na at 2.94 Å |

The ground state in r²SCAN, on a 7×7×7 mesh, where the highest filled level is at -0.9056 and the lowest empty one at 4.1987 eV. Its core levels, by atom, are:

```
       N       E                     dE             d eps       ncg     rms          rms(c)
DAV:   7    -0.204461759160E+02    0.88166E-07   -0.92691E-08   704   0.243E-03
   1 F= -.20446176E+02 E0= -.20446176E+02  d E =-.118413E-33

the core state eigenenergies are
   1-  1s  -1046.3332  2s    -55.4839
   2-  1s -13386.2762  2s  -1751.7941  2p  -1548.8012  3s   -241.9315  3p   -176.5807
       3d    -67.9985
```

The ground state in LAK, on a 7×7×7 mesh, where the highest filled level is at -0.9052 and the lowest empty one at 4.3808 eV. Its core levels, by atom, are:

```
       N       E                     dE             d eps       ncg     rms          rms(c)
DAV:   9     0.130871532320E+02    0.25063E-06   -0.15891E-09   336   0.337E-04
   1 F= 0.13087153E+02 E0= 0.13087153E+02  d E =-.328082E-30

the core state eigenenergies are
   1-  1s  -1047.9604  2s    -57.1061
   2-  1s -13401.3769  2s  -1759.6320  2p  -1557.4778  3s   -245.7203  3p   -180.0851
       3d    -70.8037
```

A level's depth is the highest filled level less its own energy:

| Site | Shell | Depth in r²SCAN (eV) | Depth in LAK (eV) |
| --- | --- | --- | --- |
| Na1 | 1s | 1045.428 | 1047.055 |
| Br1 | 3d | 67.093 | 69.899 |

Its holes are made in a supercell of 26 atoms, in which a hole's images lie at least 9.3 Å away. The electron leaves the cell, whose charge a uniform background cancels.

The charge's images are screened by the electrons' permittivity, which r²SCAN gives, for independent particles and at zero frequency, as:

```
  frequency dependent      REAL DIELECTRIC FUNCTION (independent particle, no local field effects) density-density
     E(ev)        X           Y           Z          XY          YZ          ZX
  --------------------------------------------------------------------------------------------------------------
    0.000000    2.892298    2.892298    2.892298    0.000000    0.000000   -0.000000
```

With it, Ewald's sum for a point charge in this supercell gives 0.824 eV, which the images have taken off the hole's energy and is added back.

A hole in Na1's 1s shell, on a 2×2×2 mesh. The settings with the hole are below, and then the last cycles without it and with it.

```
ENCUT = 450
LREAL = Auto
NBANDS = 63
ISMEAR = 0
SIGMA = 0.03
NELECT = 110.0
METAGGA = R2SCAN
ICORELEVEL = 2
CLNT = 1
CLN = 1
CLL = 0
CLZ = 1

       N       E                     dE             d eps       ncg     rms          rms(c)
DAV:   6    -0.266057567564E+03    0.39410E-04   -0.14785E-05   360   0.201E-02    0.446E-03
DAV:   7    -0.266057564807E+03    0.27571E-05   -0.29484E-06   344   0.926E-03
   1 F= -.26605756E+03 E0= -.26605756E+03  d E =-.292400E-17
the core state eigenenergies are
   1-  1s  -1046.1635  2s    -55.3098

       N       E                     dE             d eps       ncg     rms          rms(c)
DAV:  18    -0.448781135127E+03    0.12393E-03   -0.99401E-05   488   0.249E-02    0.593E-03
DAV:  19    -0.448781145784E+03   -0.10658E-04   -0.50911E-06   392   0.836E-03
   1 F= -.44878115E+03 E0= -.44878115E+03  d E =-.146652E-39
```

VASP's list of core levels for the supercell without the hole has it at -1046.1635 eV. So the hole adds (-448.781) − (-266.058) + (-1046.164) + 0.824 = -1228.063 eV to the level's depth.

A hole in Br1's 3d shell, on a 2×2×2 mesh. The settings with the hole are below, and then the last cycles without it and with it.

```
ENCUT = 450
LREAL = Auto
NBANDS = 60
ISMEAR = 0
SIGMA = 0.03
METAGGA = R2SCAN
ICORELEVEL = 2
CLNT = 2
CLN = 3
CLL = 2
CLZ = 1
NELECT = 104.0

       N       E                     dE             d eps       ncg     rms          rms(c)
DAV:   4    -0.266085478745E+03   -0.15630E-03   -0.27202E-04   636   0.689E-02    0.537E-02
DAV:   5    -0.266085453141E+03    0.25604E-04   -0.65858E-05   400   0.356E-02
   1 F= -.26608545E+03 E0= -.26608545E+03  d E =-.240798E-11
the core state eigenenergies are
  14-  1s -13386.0998  2s  -1751.6157  2p  -1548.6231  3s   -241.7496  3p   -176.3987
       3d    -67.8162

       N       E                     dE             d eps       ncg     rms          rms(c)
DAV:   9    -0.332486522725E+03   -0.24759E-03   -0.11766E-03   584   0.105E-01    0.307E-02
DAV:  10    -0.332486537423E+03   -0.14698E-04   -0.12526E-04   528   0.410E-02
   1 F= -.33248654E+03 E0= -.33248654E+03  d E =-.368975E-13
```

VASP's list of core levels for the supercell without the hole has it at -67.8162 eV. So the hole adds (-332.487) − (-266.085) + (-67.816) + 0.824 = -133.393 eV to the level's depth.

| Site | Depth (eV) | Hole taken from | What it adds (eV) | Sum (eV) |
| --- | --- | --- | --- | --- |
| Na1 | 1045.428 | Na1 | -1228.063 | -182.636 |
| Br1 | 67.093 | Br1 | -133.393 | -66.300 |

### CuBr, a competing phase

Within 0.02 Å its space group is F-43m, and its cell of 2 atoms has these vectors in Å, which fix x, y and z: a₁ = (0.0000, 2.8119, 2.8119); a₂ = (2.8119, 0.0000, 2.8119); a₃ = (2.8119, 2.8119, 0.0000). Each atom's number in VASP's tables for this cell (a supercell has its own), its site and its fractional coordinates are:

```
  1 Cu1   0.00000 0.00000 0.00000
  2 Br1   0.25000 0.25000 0.25000
```

| Site | Atoms in the cell | Neighbours (within 1.2 times either atom's nearest, as they are or scaled by covalent radii, with no atom but hydrogen between; a cation among anions lists only those) |
| --- | --- | --- |
| Cu1 | 1 | 4 Br at 2.44 Å |
| Br1 | 1 | 4 Cu at 2.44 Å |

The ground state in r²SCAN, on a 7×7×7 mesh, where the highest filled level is at 2.7302 and the lowest empty one at 3.6309 eV. Its core levels, by atom, are:

```
       N       E                     dE             d eps       ncg     rms          rms(c)
DAV:   8    -0.247850206322E+02   -0.24018E-06   -0.21502E-07   752   0.399E-03
   1 F= -.24785021E+02 E0= -.24785021E+02  d E =-.582917E-20

the core state eigenenergies are
   1-  1s  -8905.5813  2s  -1075.9081  2p   -931.5608  3s   -116.3128  3p    -72.9734
   2-  1s -13386.5488  2s  -1752.0218  2p  -1549.0332  3s   -242.1365  3p   -176.7843
       3d    -68.1946
```

The ground state in LAK, on a 7×7×7 mesh, where the highest filled level is at 3.0378 and the lowest empty one at 4.1962 eV. Its core levels, by atom, are:

```
       N       E                     dE             d eps       ncg     rms          rms(c)
DAV:  10     0.280304984533E+02    0.63700E-07   -0.29010E-08   432   0.275E-03
   1 F= 0.28030498E+02 E0= 0.28030498E+02  d E =-.590402E-21

the core state eigenenergies are
   1-  1s  -8916.4936  2s  -1080.8114  2p   -937.1751  3s   -118.5907  3p    -74.8792
   2-  1s -13401.3577  2s  -1759.5874  2p  -1557.4342  3s   -245.6813  3p   -180.0453
       3d    -70.7575
```

A level's depth is the highest filled level less its own energy:

| Site | Shell | Depth in r²SCAN (eV) | Depth in LAK (eV) |
| --- | --- | --- | --- |
| Cu1 | 2p | 934.291 | 940.213 |
| Br1 | 3d | 70.925 | 73.795 |

Its holes are made in a supercell of 26 atoms, in which a hole's images lie at least 8.9 Å away. The electron leaves the cell, whose charge a uniform background cancels.

The charge's images are screened by the electrons' permittivity, which r²SCAN gives, for independent particles and at zero frequency, as:

```
  frequency dependent      REAL DIELECTRIC FUNCTION (independent particle, no local field effects) density-density
     E(ev)        X           Y           Z
  ------------------------------------------------
    0.000000    5.345875    5.345875    5.345875
```

Only the diagonal is shown and used.

With it, Ewald's sum for a point charge in this supercell gives 0.466 eV, which the images have taken off the hole's energy and is added back.

A hole in Cu1's 2p shell, on a 3×3×3 mesh. The settings with the hole are below, and then the last cycles without it and with it.

```
ENCUT = 450
LREAL = Auto
NBANDS = 125
ISMEAR = 0
SIGMA = 0.03
METAGGA = R2SCAN
ICORELEVEL = 2
CLNT = 1
CLN = 2
CLL = 1
CLZ = 1
NELECT = 234.0

       N       E                     dE             d eps       ncg     rms          rms(c)
DAV:  11    -0.321936159408E+03    0.10830E-03   -0.28668E-04  1632   0.193E-01    0.659E-02
DAV:  12    -0.321936151918E+03    0.74899E-05   -0.19635E-04  1640   0.154E-01
   1 F= -.32193615E+03 E0= -.32193615E+03  d E =-.202161E-14
the core state eigenenergies are
   1-  1s  -8905.0354  2s  -1075.3622  2p   -931.0149  3s   -115.7644  3p    -72.4248

       N       E                     dE             d eps       ncg     rms          rms(c)
DAV:  13    -0.592335533652E+03    0.19044E-04   -0.34190E-04  2056   0.160E-01    0.396E-02
DAV:  14    -0.592335529840E+03    0.38124E-05   -0.45092E-05   952   0.677E-02
   1 F= -.59233553E+03 E0= -.59233553E+03  d E =-.259508E-12
```

VASP's list of core levels for the supercell without the hole has it at -931.0149 eV. So the hole adds (-592.336) − (-321.936) + (-931.015) + 0.466 = -1200.948 eV to the level's depth.

A hole in Br1's 3d shell, on a 3×3×3 mesh. The settings with the hole are below, and then the last cycles without it and with it.

```
ENCUT = 450
LREAL = Auto
NBANDS = 125
ISMEAR = 0
SIGMA = 0.03
METAGGA = R2SCAN
ICORELEVEL = 2
CLNT = 2
CLN = 3
CLL = 2
CLZ = 1
NELECT = 234.0

       N       E                     dE             d eps       ncg     rms          rms(c)
DAV:  11    -0.321928097996E+03    0.29233E-04   -0.30189E-04  1912   0.173E-01    0.273E-02
DAV:  12    -0.321928109678E+03   -0.11682E-04   -0.20893E-04  1344   0.224E-01
   1 F= -.32192811E+03 E0= -.32192811E+03  d E =-.624109E-14
the core state eigenenergies are
  14-  1s -13385.9532  2s  -1751.4263  2p  -1548.4377  3s   -241.5409  3p   -176.1887
       3d    -67.5990

       N       E                     dE             d eps       ncg     rms          rms(c)
DAV:  11    -0.389161176619E+03    0.86448E-04   -0.68642E-04  2264   0.314E-01    0.373E-02
DAV:  12    -0.389161180210E+03   -0.35915E-05   -0.54090E-05  1032   0.924E-02
   1 F= -.38916118E+03 E0= -.38916118E+03  d E =-.313427E-13
```

VASP's list of core levels for the supercell without the hole has it at -67.5990 eV. So the hole adds (-389.161) − (-321.928) + (-67.599) + 0.466 = -134.366 eV to the level's depth.

| Site | Depth (eV) | Hole taken from | What it adds (eV) | Sum (eV) |
| --- | --- | --- | --- | --- |
| Cu1 | 934.291 | Cu1 | -1200.948 | -266.657 |
| Br1 | 70.925 | Br1 | -134.366 | -63.441 |

### PdBr2, a competing phase

Within 0.02 Å its space group is C2/c, and its cell of 6 atoms has these vectors in Å, which fix x, y and z: a₁ = (0.0000, 3.9311, 0.0000); a₂ = (-1.3126, 0.0000, 6.3956); a₃ = (6.4293, -1.9656, 0.0163). Each atom's number in VASP's tables for this cell (a supercell has its own), its site and its fractional coordinates are:

```
  1 Br1   0.18151 0.69808 0.73499
  2 Br1   0.44652 0.80192 0.26501
  3 Br1   0.81849 0.30192 0.26501
  4 Br1   0.55348 0.19808 0.73499
  5 Pd1   0.50000 0.00000 0.00000
  6 Pd1   0.50000 0.50000 0.00000
```

| Site | Atoms in the cell | Neighbours (within 1.2 times either atom's nearest, as they are or scaled by covalent radii, with no atom but hydrogen between; a cation among anions lists only those) |
| --- | --- | --- |
| Br1 | 4 | 2 Pd at 2.45 Å |
| Pd1 | 2 | 4 Br at 2.45 Å |

The ground state in r²SCAN, on a 6×4×4 mesh, where the highest filled level is at 1.5173 and the lowest empty one at 2.3555 eV. Its core levels, by atom, are:

```
       N       E                     dE             d eps       ncg     rms          rms(c)
DAV:   8    -0.984775401524E+02    0.58923E-07   -0.31773E-06  2995   0.303E-02
   1 F= -.98477540E+02 E0= -.98477540E+02  d E =-.221725E-12

the core state eigenenergies are
   1-  1s -13386.2856  2s  -1751.7659  2p  -1548.7772  3s   -241.8729  3p   -176.5211
       3d    -67.9324
   2-  1s -13386.2860  2s  -1751.7664  2p  -1548.7776  3s   -241.8734  3p   -176.5215
       3d    -67.9329
   3-  1s -13386.2856  2s  -1751.7659  2p  -1548.7772  3s   -241.8729  3p   -176.5211
       3d    -67.9324
   4-  1s -13386.2860  2s  -1751.7664  2p  -1548.7776  3s   -241.8734  3p   -176.5215
       3d    -67.9329
   5-  1s -24265.9836  2s  -3563.7135  2p  -3200.6172  3s   -650.5891  3p   -529.9777
       3d   -338.3246
   6-  1s -24265.9836  2s  -3563.7135  2p  -3200.6172  3s   -650.5891  3p   -529.9777
       3d   -338.3246
```

The ground state in LAK, on a 6×4×4 mesh, where the highest filled level is at 1.5762 and the lowest empty one at 2.5990 eV. Its core levels, by atom, are:

```
       N       E                     dE             d eps       ncg     rms          rms(c)
DAV:  10     0.118895253410E+03   -0.23068E-06   -0.12563E-06  2845   0.139E-02
   1 F= 0.11889525E+03 E0= 0.11889525E+03  d E =-.155059E-29

the core state eigenenergies are
   1-  1s -13401.1536  2s  -1759.3915  2p  -1557.2382  3s   -245.4816  3p   -179.8470
       3d    -70.5621
   2-  1s -13401.1536  2s  -1759.3915  2p  -1557.2382  3s   -245.4816  3p   -179.8470
       3d    -70.5620
   3-  1s -13401.1536  2s  -1759.3915  2p  -1557.2382  3s   -245.4816  3p   -179.8470
       3d    -70.5621
   4-  1s -13401.1536  2s  -1759.3915  2p  -1557.2382  3s   -245.4816  3p   -179.8470
       3d    -70.5620
   5-  1s -24286.6332  2s  -3575.0398  2p  -3212.9551  3s   -655.1620  3p   -534.5280
       3d   -343.0422
   6-  1s -24286.6333  2s  -3575.0399  2p  -3212.9552  3s   -655.1621  3p   -534.5281
       3d   -343.0423
```

A level's depth is the highest filled level less its own energy:

| Site | Shell | Depth in r²SCAN (eV) | Depth in LAK (eV) |
| --- | --- | --- | --- |
| Br1 | 3d | 69.450 | 72.138 |
| Pd1 | 3d | 339.842 | 344.618 |

Its holes are made in a supercell of 36 atoms, in which a hole's images lie at least 10.1 Å away. The electron leaves the cell, whose charge a uniform background cancels.

The charge's images are screened by the electrons' permittivity, which r²SCAN gives, for independent particles and at zero frequency, as:

```
  frequency dependent      REAL DIELECTRIC FUNCTION (independent particle, no local field effects) density-density
     E(ev)        X           Y           Z          XY          YZ          ZX
  --------------------------------------------------------------------------------------------------------------
    0.000000    8.123829    4.325107    8.225929    0.000000    0.000000   -0.011635
```

With it, Ewald's sum for a point charge in this supercell gives 0.317 eV, which the images have taken off the hole's energy and is added back.

A hole in Br1's 3d shell, on a 3×3×2 mesh. The settings with the hole are below, and then the last cycles without it and with it.

```
ENCUT = 450
LREAL = Auto
NBANDS = 152
ISMEAR = 0
SIGMA = 0.03
METAGGA = R2SCAN
ICORELEVEL = 2
CLNT = 1
CLN = 3
CLL = 2
CLZ = 1
NELECT = 288.0

       N       E                     dE             d eps       ncg     rms          rms(c)
DAV:   6    -0.608440269139E+03    0.11096E-03   -0.89027E-04  3416   0.118E-01    0.384E-02
DAV:   7    -0.608440276503E+03   -0.73638E-05   -0.68135E-05  1808   0.250E-02
   1 F= -.60844028E+03 E0= -.60844028E+03  d E =-.255019E-18
the core state eigenenergies are
   1-  1s -13386.0495  2s  -1751.5296  2p  -1548.5409  3s   -241.6362  3p   -176.2843
       3d    -67.6956

       N       E                     dE             d eps       ncg     rms          rms(c)
DAV:  13    -0.675792984263E+03   -0.92489E-04   -0.23409E-04  3128   0.408E-02    0.237E-02
DAV:  14    -0.675792982265E+03    0.19974E-05   -0.22139E-05  1744   0.165E-02
   1 F= -.67579298E+03 E0= -.67579298E+03  d E =-.944769E-15
```

VASP's list of core levels for the supercell without the hole has it at -67.6956 eV. So the hole adds (-675.793) − (-608.440) + (-67.696) + 0.317 = -134.731 eV to the level's depth.

A hole in Pd1's 3d shell, on a 3×3×2 mesh. The hole pulls an empty level down to the valence top or below it, and the gap, which is negative if an empty level of one spin lies under a filled one of the other, goes from 0.83 to 0.03 eV. Electrons flow into that level, and the charge may spread. The settings with the hole are below, and then the last cycles without it and with it.

```
ENCUT = 450
LREAL = Auto
NBANDS = 156
ISMEAR = 0
SIGMA = 0.03
NELECT = 296.0
METAGGA = R2SCAN
ICORELEVEL = 2
CLNT = 2
CLN = 3
CLL = 2
CLZ = 1

       N       E                     dE             d eps       ncg     rms          rms(c)
DAV:  40    -0.606953717289E+03    0.18311E-03   -0.10004E-03  5640   0.242E-01    0.125E-01
DAV:  41    -0.606953697456E+03    0.19833E-04   -0.12016E-04  2652   0.387E-02
   1 F= -.60695370E+03 E0= -.60695370E+03  d E =-.546995E-47
the core state eigenenergies are
  25-  1s -24265.6670  2s  -3563.4121  2p  -3200.3132  3s   -650.3197  3p   -529.7084
       3d   -338.0528

       N       E                     dE             d eps       ncg     rms          rms(c)
DAV:  19    -0.992242085482E+03    0.36117E-03   -0.15600E-03  4912   0.262E-01    0.242E-01
DAV:  20    -0.992242084262E+03    0.12195E-05   -0.34765E-04  3496   0.603E-02
   1 F= -.99224208E+03 E0= -.99223937E+03  d E =-.542182E-02
```

VASP's list of core levels for the supercell without the hole has it at -338.0528 eV. So the hole adds (-992.239) − (-606.954) + (-338.053) + 0.317 = -723.021 eV to the level's depth.

| Site | Depth (eV) | Hole taken from | What it adds (eV) | Sum (eV) |
| --- | --- | --- | --- | --- |
| Br1 | 69.450 | Br1 | -134.731 | -65.281 |
| Pd1 | 339.842 | Pd1 | -723.021 | -383.179 |

### CaBr2, a competing phase

Within 0.02 Å its space group is R-3m, and its cell of 3 atoms has these vectors in Å, which fix x, y and z: a₁ = (-4.2290, 0.0000, 0.0000); a₂ = (2.1145, -3.6624, 0.0000); a₃ = (2.1145, 1.2208, 6.2474). Each atom's number in VASP's tables for this cell (a supercell has its own), its site and its fractional coordinates are:

```
  1 Ca1   0.00000 0.50000 0.50000
  2 Br1   0.50068 0.75034 0.25103
  3 Br1   0.49932 0.24966 0.74897
```

| Site | Atoms in the cell | Neighbours (within 1.2 times either atom's nearest, as they are or scaled by covalent radii, with no atom but hydrogen between; a cation among anions lists only those) |
| --- | --- | --- |
| Ca1 | 1 | 6 Br at 2.89 Å |
| Br1 | 2 | 3 Ca at 2.89 Å |

The ground state in r²SCAN, on a 7×7×4 mesh, where the highest filled level is at 0.0184 and the lowest empty one at 5.0002 eV. Its core levels, by atom, are:

```
       N       E                     dE             d eps       ncg     rms          rms(c)
DAV:   8    -0.454306671501E+02   -0.41883E-06   -0.34469E-07  2944   0.650E-03
   1 F= -.45430667E+02 E0= -.45430667E+02  d E =-.122896E-11

the core state eigenenergies are
   1-  1s  -3982.0310  2s   -418.7341  2p   -339.4808
   2-  1s -13385.7578  2s  -1751.2757  2p  -1548.2827  3s   -241.4173  3p   -176.0667
       3d    -67.4846
   3-  1s -13385.7578  2s  -1751.2757  2p  -1548.2827  3s   -241.4173  3p   -176.0667
       3d    -67.4846
```

The ground state in LAK, on a 7×7×4 mesh, where the highest filled level is at 0.0381 and the lowest empty one at 5.1290 eV. Its core levels, by atom, are:

```
       N       E                     dE             d eps       ncg     rms          rms(c)
DAV:   9     0.253172593047E+02   -0.58906E-06   -0.27126E-07  2094   0.435E-03
   1 F= 0.25317259E+02 E0= 0.25317259E+02  d E =-.767188E-11

the core state eigenenergies are
   1-  1s  -3988.8524  2s   -422.0153  2p   -342.9107
   2-  1s -13400.8279  2s  -1759.0853  2p  -1556.9306  3s   -245.1822  3p   -179.5475
       3d    -70.2663
   3-  1s -13400.8279  2s  -1759.0853  2p  -1556.9306  3s   -245.1822  3p   -179.5475
       3d    -70.2663
```

A level's depth is the highest filled level less its own energy:

| Site | Shell | Depth in r²SCAN (eV) | Depth in LAK (eV) |
| --- | --- | --- | --- |
| Ca1 | 2p | 339.499 | 342.949 |
| Br1 | 3d | 67.503 | 70.304 |

Its holes are made in a supercell of 33 atoms, in which a hole's images lie at least 10.8 Å away. The electron leaves the cell, whose charge a uniform background cancels.

The charge's images are screened by the electrons' permittivity, which r²SCAN gives, for independent particles and at zero frequency, as:

```
  frequency dependent      REAL DIELECTRIC FUNCTION (independent particle, no local field effects) density-density
     E(ev)        X           Y           Z          XY          YZ          ZX
  --------------------------------------------------------------------------------------------------------------
    0.000000    3.309717    3.309717    3.198448    0.000000   -0.000000   -0.000000
```

With it, Ewald's sum for a point charge in this supercell gives 0.621 eV, which the images have taken off the hole's energy and is added back.

A hole in Ca1's 2p shell, on a 2×2×2 mesh. The settings with the hole are below, and then the last cycles without it and with it.

```
ENCUT = 450
LREAL = Auto
NBANDS = 130
ISMEAR = 0
SIGMA = 0.03
NELECT = 244.0
METAGGA = R2SCAN
ICORELEVEL = 2
CLNT = 1
CLN = 2
CLL = 1
CLZ = 1

       N       E                     dE             d eps       ncg     rms          rms(c)
DAV:   8    -0.450062099169E+03   -0.36471E-04   -0.16578E-04  1848   0.566E-02    0.172E-02
DAV:   9    -0.450062101836E+03   -0.26671E-05   -0.53875E-05  1392   0.501E-02
   1 F= -.45006210E+03 E0= -.45006210E+03  d E =-.576960E-12
the core state eigenenergies are
   1-  1s  -3982.4914  2s   -419.2159  2p   -339.9604

       N       E                     dE             d eps       ncg     rms          rms(c)
DAV:  21    -0.617112070463E+03    0.40258E-04   -0.35792E-05  1320   0.292E-02    0.203E-01
DAV:  22    -0.617112057672E+03    0.12791E-04   -0.19233E-04  2232   0.444E-02
   1 F= -.61711206E+03 E0= -.61711206E+03  d E =-.354969E-36
```

VASP's list of core levels for the supercell without the hole has it at -339.9604 eV. So the hole adds (-617.112) − (-450.062) + (-339.960) + 0.621 = -506.390 eV to the level's depth.

A hole in Br1's 3d shell, on a 2×2×2 mesh. The settings with the hole are below, and then the last cycles without it and with it.

```
ENCUT = 450
LREAL = Auto
NBANDS = 129
ISMEAR = 0
SIGMA = 0.03
METAGGA = R2SCAN
ICORELEVEL = 2
CLNT = 2
CLN = 3
CLL = 2
CLZ = 1
NELECT = 242.0

       N       E                     dE             d eps       ncg     rms          rms(c)
DAV:   7    -0.445114969378E+03    0.54120E-04   -0.70792E-05  1336   0.571E-02    0.193E-02
DAV:   8    -0.445114990138E+03   -0.20760E-04   -0.38359E-05  1226   0.249E-02
   1 F= -.44511499E+03 E0= -.44511499E+03  d E =-.129416E-13
the core state eigenenergies are
  12-  1s -13386.3149  2s  -1751.8328  2p  -1548.8398  3s   -241.9741  3p   -176.6236
       3d    -68.0415

       N       E                     dE             d eps       ncg     rms          rms(c)
DAV:  11    -0.511286589272E+03   -0.34261E-03   -0.18829E-03  3192   0.149E-01    0.977E-02
DAV:  12    -0.511286592453E+03   -0.31811E-05   -0.10301E-04  1576   0.535E-02
   1 F= -.51128659E+03 E0= -.51128659E+03  d E =-.934446E-22
```

VASP's list of core levels for the supercell without the hole has it at -68.0415 eV. So the hole adds (-511.287) − (-445.115) + (-68.041) + 0.621 = -133.593 eV to the level's depth.

| Site | Depth (eV) | Hole taken from | What it adds (eV) | Sum (eV) |
| --- | --- | --- | --- | --- |
| Ca1 | 339.499 | Ca1 | -506.390 | -166.891 |
| Br1 | 67.503 | Br1 | -133.593 | -66.090 |

### Shifts

The mean of Na's sums in NaBr, weighted by atoms, is -182.636 eV. So Na1's line lies at -180.915 − (-182.636) = +1.72 eV from it. The column without the hole is the same difference of the depths alone, and the error bar is how much that changes in LAK.

| Element | Reference | Mean of its sums (eV) |
| --- | --- | --- |
| Na | NaBr | -182.636 |
| Ca | CaBr2 | -166.891 |
| Cu | CuBr | -266.657 |
| Br | HgBr2 | -66.212 |
| Pd | PdBr2 | -383.179 |
| Hg | HgBr2 | -396.442 |

| Line | Phase | Site | Atoms | Reference | Shift (eV) | That shell's level, without the hole (eV) | Own hole |
| --- | --- | --- | --- | --- | --- | --- | --- |
| Na 1s | F1-1 | Na1 | 1 | NaBr | +1.72 ± 0.17 | +2.13 | no |
| Na 1s | F1-1 | Na2 | 1 | NaBr | +1.87 ± 0.17 | +2.29 | no |
| Na 1s | F1-1 | Na3 | 1 | NaBr | +1.57 ± 0.19 | +2.01 | yes |
| Na 1s | F1-1 | Na4 | 1 | NaBr | +1.66 ± 0.18 | +2.08 | yes |
| Na 1s | F1-1 | Na5 | 1 | NaBr | +1.69 ± 0.17 | +2.11 | no |
| Na 1s | F1-1 | Na6 | 1 | NaBr | +1.93 ± 0.16 | +2.35 | yes |
| Na 1s | F1-1 | Na7 | 1 | NaBr | +1.57 ± 0.19 | +2.02 | yes |
| Na 1s | F1-1 | Na8 | 1 | NaBr | +1.67 ± 0.18 | +2.11 | yes |
| Na 1s | F1-1 | Na9 | 1 | NaBr | +1.71 ± 0.19 | +2.17 | no |
| Ca 2p | F1-1 | Ca1 | 1 | CaBr2 | +1.34 ± 0.18 | +1.82 | yes |
| Cu 2p | F1-1 | Cu1 | 1 | CuBr | -0.48 ± 0.03 | -0.39 | no |
| Cu 2p | F1-1 | Cu2 | 1 | CuBr | -0.55 ± 0.06 | -0.08 | yes |
| Cu 2p | F1-1 | Cu3 | 1 | CuBr | -0.59 ± 0.04 | -0.25 | yes |
| Cu 2p | F1-1 | Cu4 | 1 | CuBr | -0.38 ± 0.05 | -0.22 | yes |
| Cu 2p | F1-1 | Cu5 | 1 | CuBr | -0.65 ± 0.02 | -0.56 | yes |
| Cu 2p | F1-1 | Cu6 | 1 | CuBr | -0.52 ± 0.06 | -0.31 | yes |
| Cu 2p | F1-1 | Cu7 | 1 | CuBr | -0.06 ± 0.05 | +0.58 | yes |
| Cu 2p | F1-1 | Cu8 | 1 | CuBr | -0.09 ± 0.05 | +0.51 | yes |
| Cu 2p | F1-1 | Cu9 | 1 | CuBr | -0.70 ± 0.03 | -0.67 | yes |
| Br 3d | F1-1 | Br1 | 1 | HgBr2 | +1.76 ± 0.50 | +1.65 | no |
| Br 3d | F1-1 | Br2 | 1 | HgBr2 | +1.36 ± 0.50 | +1.40 | no |
| Br 3d | F1-1 | Br3 | 1 | HgBr2 | +1.68 ± 0.48 | +1.72 | no |
| Br 3d | F1-1 | Br4 | 1 | HgBr2 | +1.66 ± 0.52 | +1.55 | no |
| Br 3d | F1-1 | Br5 | 1 | HgBr2 | +1.91 ± 0.48 | +2.02 | yes |
| Br 3d | F1-1 | Br6 | 1 | HgBr2 | +1.79 ± 0.52 | +1.67 | yes |
| Br 3d | F1-1 | Br7 | 1 | HgBr2 | +1.51 ± 0.47 | +1.55 | no |
| Br 3d | F1-1 | Br8 | 1 | HgBr2 | +1.23 ± 0.51 | +1.35 | no |
| Br 3d | F1-1 | Br9 | 1 | HgBr2 | +1.64 ± 0.48 | +1.75 | no |
| Br 3d | F1-1 | Br10 | 1 | HgBr2 | +1.66 ± 0.50 | +1.70 | no |
| Br 3d | F1-1 | Br11 | 1 | HgBr2 | +1.75 ± 0.48 | +1.60 | no |
| Br 3d | F1-1 | Br12 | 1 | HgBr2 | +1.67 ± 0.49 | +1.78 | no |
| Br 3d | F1-1 | Br13 | 1 | HgBr2 | +1.86 ± 0.47 | +1.90 | no |
| Br 3d | F1-1 | Br14 | 1 | HgBr2 | +1.43 ± 0.46 | +1.54 | no |
| Br 3d | F1-1 | Br15 | 1 | HgBr2 | +1.54 ± 0.50 | +1.66 | no |
| Br 3d | F1-1 | Br16 | 1 | HgBr2 | +1.72 ± 0.49 | +1.58 | yes |
| Br 3d | F1-1 | Br17 | 1 | HgBr2 | +1.91 ± 0.47 | +2.02 | no |
| Br 3d | F1-1 | Br18 | 1 | HgBr2 | +1.12 ± 0.46 | +1.23 | no |
| Br 3d | F1-1 | Br19 | 1 | HgBr2 | +1.77 ± 0.52 | +1.67 | yes |
| Br 3d | F1-1 | Br20 | 1 | HgBr2 | +1.80 ± 0.47 | +1.92 | no |
| Br 3d | F1-1 | Br21 | 1 | HgBr2 | +1.46 ± 0.52 | +1.35 | no |
| Br 3d | F1-1 | Br22 | 1 | HgBr2 | +1.63 ± 0.45 | +1.74 | no |
| Br 3d | F1-1 | Br23 | 1 | HgBr2 | +1.21 ± 0.52 | +1.32 | no |
| Br 3d | F1-1 | Br24 | 1 | HgBr2 | +1.75 ± 0.46 | +1.86 | no |
| Br 3d | F1-1 | Br25 | 1 | HgBr2 | +1.65 ± 0.51 | +1.25 | yes |
| Br 3d | F1-1 | Br26 | 1 | HgBr2 | +1.72 ± 0.51 | +1.61 | no |
| Br 3d | F1-1 | Br27 | 1 | HgBr2 | +1.29 ± 0.47 | +1.41 | yes |
| Br 3d | F1-1 | Br28 | 1 | HgBr2 | +1.62 ± 0.45 | +1.47 | no |
| Br 3d | F1-1 | Br29 | 1 | HgBr2 | +1.58 ± 0.55 | +1.04 | yes |
| Br 3d | F1-1 | Br30 | 1 | HgBr2 | +1.73 ± 0.53 | +1.18 | no |
| Br 3d | F1-1 | Br31 | 1 | HgBr2 | +1.32 ± 0.47 | +1.43 | no |
| Br 3d | F1-1 | Br32 | 1 | HgBr2 | +1.49 ± 0.48 | +1.54 | yes |
| Br 3d | F1-1 | Br33 | 1 | HgBr2 | +1.64 ± 0.54 | +1.09 | no |
| Br 3d | F1-1 | Br34 | 1 | HgBr2 | +1.85 ± 0.50 | +1.73 | no |
| Br 3d | F1-1 | Br35 | 1 | HgBr2 | +1.59 ± 0.45 | +1.71 | no |
| Br 3d | F1-1 | Br36 | 1 | HgBr2 | +1.57 ± 0.47 | +1.61 | no |
| Br 3d | HgBr2 | Br1 | 2 | HgBr2 | +0.00 ± <0.01 | +0.00 | no |
| Br 3d | HgBr2 | Br2 | 2 | HgBr2 | +0.00 ± <0.01 | +0.00 | yes |
| Br 3d | NaBr | Br1 | 1 | HgBr2 | -0.09 ± 0.05 | -1.08 | yes |
| Br 3d | CuBr | Br1 | 1 | HgBr2 | +2.77 ± 0.11 | +2.76 | yes |
| Br 3d | PdBr2 | Br1 | 4 | HgBr2 | +0.93 ± 0.07 | +1.28 | yes |
| Br 3d | CaBr2 | Br1 | 2 | HgBr2 | +0.12 ± 0.04 | -0.67 | yes |
| Pd 3d | F1-1 | Pd1 | 1 | PdBr2 | +0.07 ± 0.17 | +0.56 | yes |
| Pd 3d | F1-1 | Pd2 | 1 | PdBr2 | +0.16 ± 0.17 | +0.65 | no |
| Hg 4f | F1-1 | Hg1 | 1 | HgBr2 | +1.14 ± 0.48 | +1.56 | yes |
| Hg 4f | F1-1 | Hg2 | 1 | HgBr2 | +1.23 ± 0.48 | +1.52 | yes |
| Hg 4f | F1-1 | Hg3 | 1 | HgBr2 | +1.53 ± 0.49 | +1.75 | yes |
| Hg 4f | F1-1 | Hg4 | 1 | HgBr2 | +1.46 ± 0.47 | +1.63 | yes |
| Hg 4f | F1-1 | Hg5 | 1 | HgBr2 | +1.24 ± 0.47 | +1.61 | yes |
| Hg 4f | F1-1 | Hg6 | 1 | HgBr2 | +1.13 ± 0.48 | +1.55 | no |

Where a hole closes the gap in one of two crystals that are compared, that crystal's correction for images is added to the ± of that line's shifts and spacings, and where it does in both, the difference between their corrections is.

The spacing of two elements' lines needs no valence top, and no correction for images while both holes stay compact, so its change from a competing phase is the surer mark. Its error bar is how much the same change, taken from the depths alone, differs in LAK.

| Lines | Phase | Competing phase | Difference of the mean sums (eV) | The same in the competing phase (eV) | Change (eV) |
| --- | --- | --- | --- | --- | --- |
| Br 3d − Na 1s | F1-1 | NaBr | 116.321 | 116.335 | -0.01 ± 0.39 |
| Br 3d − Ca 2p | F1-1 | CaBr2 | 100.947 | 100.801 | +0.15 ± 0.39 |
| Br 3d − Cu 2p | F1-1 | CuBr | 202.498 | 203.216 | -0.72 ± 0.33 |
| Pd 3d − Br 3d | F1-1 | PdBr2 | -318.457 | -317.898 | -0.56 ± 0.41 |
| Hg 4f − Br 3d | F1-1 | HgBr2 | -330.548 | -330.230 | -0.32 ± 0.34 |

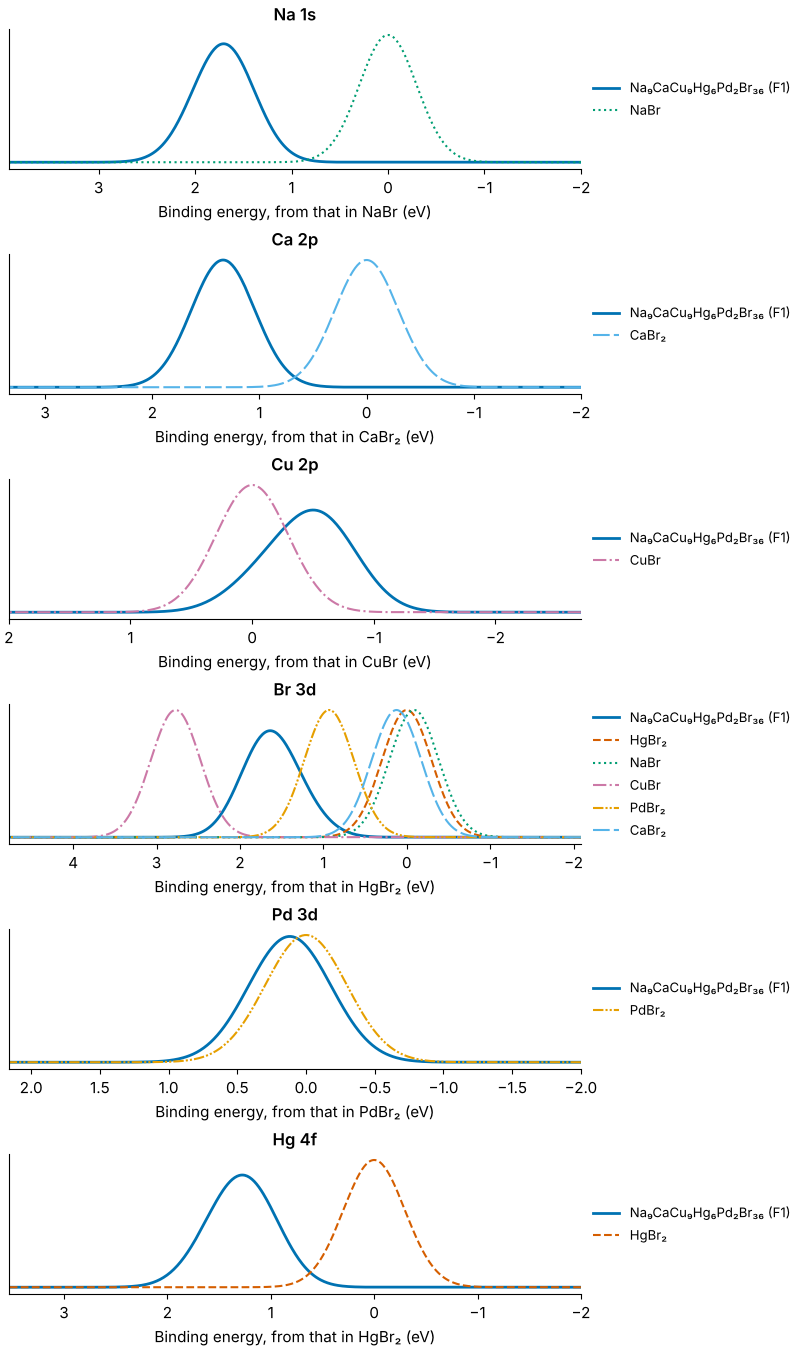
The core-level photoemission lines of Na9CaCu9Hg6Pd2Br36 (F1) and of its competing phases, with a core hole, in r²SCAN. Each crystal's energies are counted from its own valence top, or Fermi level if it has no gap, so unless both are metals, an offset between two crystals' lines includes the difference between those zeros. Each panel's zero is the mean line of the phase that its axis names. Lines are drawn 0.7 eV wide, without spin–orbit partners or satellites.

### Wall times

Each is the whole time from the start to the converged result. Like runs can differ several times over from one machine to another.

```
VASP, r²SCAN, core levels, Na9CaCu9Hg6Pd2Br36 (F1-1), 63 atoms, 500 eV, 3×2×2 k-points: 56.4 min on 16 virtual CPU cores (AMD EPYC)
VASP, LAK, core levels, Na9CaCu9Hg6Pd2Br36 (F1-1), 63 atoms, 500 eV, 3×2×2 k-points: 53.6 min on 16 virtual CPU cores (AMD EPYC)
VASP, r²SCAN, permittivity, Na9CaCu9Hg6Pd2Br36 (F1-1), 63 atoms, 450 eV, 4×3×3 k-points: 109.7 min on 30 virtual CPU cores (Intel(R) Xeon(R) Processor)
VASP, r²SCAN, ground state, a hole in Na3's 1s and its K edge, Na9CaCu9Hg6Pd2Br36 (F1-1), 63 atoms, 450 eV, 2×2×2 k-points, then 1200 bands on 3×3×2: 34.7 min on 60 virtual CPU cores (Intel(R) Xeon(R) Processor)
VASP, r²SCAN, ground state, a hole in Na4's 1s and its K edge, Na9CaCu9Hg6Pd2Br36 (F1-1), 63 atoms, 450 eV, 2×2×2 k-points, then 1200 bands on 3×3×2: 27.1 min on 60 virtual CPU cores (Intel(R) Xeon(R) Processor)
VASP, r²SCAN, ground state, a hole in Na6's 1s and its K edge, Na9CaCu9Hg6Pd2Br36 (F1-1), 63 atoms, 450 eV, 2×2×2 k-points, then 1200 bands on 3×3×2: 25.6 min on 60 virtual CPU cores (AMD EPYC)
VASP, r²SCAN, ground state, a hole in Na7's 1s and its K edge, Na9CaCu9Hg6Pd2Br36 (F1-1), 63 atoms, 450 eV, 2×2×2 k-points, then 1200 bands on 3×3×2: 29.0 min on 60 virtual CPU cores (Intel(R) Xeon(R) Processor)
VASP, r²SCAN, ground state, a hole in Na8's 1s and its K edge, Na9CaCu9Hg6Pd2Br36 (F1-1), 63 atoms, 450 eV, 2×2×2 k-points, then 1200 bands on 3×3×2: 81.2 min on 60 virtual CPU cores (Intel(R) Xeon(R) Processor)
VASP, r²SCAN, ground state and a hole in Ca1's 2p, Na9CaCu9Hg6Pd2Br36 (F1-1), 63 atoms, 450 eV, 2×2×2 k-points: 99.0 min on 16 virtual CPU cores (AMD EPYC)
VASP, r²SCAN, ground state and a hole in Cu2's 2p, Na9CaCu9Hg6Pd2Br36 (F1-1), 63 atoms, 450 eV, 2×2×2 k-points: 21.6 min on 16 virtual CPU cores (AMD EPYC)
VASP, r²SCAN, ground state and a hole in Cu3's 2p, Na9CaCu9Hg6Pd2Br36 (F1-1), 63 atoms, 450 eV, 2×2×2 k-points: 25.9 min on 16 virtual CPU cores (AMD EPYC)
VASP, r²SCAN, ground state and a hole in Cu4's 2p, Na9CaCu9Hg6Pd2Br36 (F1-1), 63 atoms, 450 eV, 2×2×2 k-points: 34.3 min on 16 virtual CPU cores (Intel(R) Xeon(R) Processor)
VASP, r²SCAN, ground state and a hole in Cu5's 2p, Na9CaCu9Hg6Pd2Br36 (F1-1), 63 atoms, 450 eV, 2×2×2 k-points: 41.6 min on 16 virtual CPU cores (Intel(R) Xeon(R) Processor)
VASP, r²SCAN, ground state and a hole in Cu6's 2p, Na9CaCu9Hg6Pd2Br36 (F1-1), 63 atoms, 450 eV, 2×2×2 k-points: 46.4 min on 16 virtual CPU cores (AMD EPYC)
VASP, r²SCAN, ground state and a hole in Cu7's 2p, Na9CaCu9Hg6Pd2Br36 (F1-1), 63 atoms, 450 eV, 2×2×2 k-points: 27.6 min on 16 virtual CPU cores (Intel(R) Xeon(R) Processor @ 2.80GHz)
VASP, r²SCAN, ground state and a hole in Cu8's 2p, Na9CaCu9Hg6Pd2Br36 (F1-1), 63 atoms, 450 eV, 2×2×2 k-points: 16.9 min on 16 virtual CPU cores (AMD EPYC)
VASP, r²SCAN, ground state and a hole in Cu9's 2p, Na9CaCu9Hg6Pd2Br36 (F1-1), 63 atoms, 450 eV, 2×2×2 k-points: 49.6 min on 16 virtual CPU cores (AMD EPYC)
VASP, r²SCAN, ground state and a hole in Br5's 3d, Na9CaCu9Hg6Pd2Br36 (F1-1), 63 atoms, 450 eV, 2×2×2 k-points: 17.3 min on 16 virtual CPU cores (Intel(R) Xeon(R) Processor)
VASP, r²SCAN, ground state and a hole in Br6's 3d, Na9CaCu9Hg6Pd2Br36 (F1-1), 63 atoms, 450 eV, 2×2×2 k-points: 48.1 min on 16 virtual CPU cores (AMD EPYC)
VASP, r²SCAN, ground state and a hole in Br16's 3d, Na9CaCu9Hg6Pd2Br36 (F1-1), 63 atoms, 450 eV, 2×2×2 k-points: 20.3 min on 16 virtual CPU cores (Intel(R) Xeon(R) Processor)
VASP, r²SCAN, ground state and a hole in Br19's 3d, Na9CaCu9Hg6Pd2Br36 (F1-1), 63 atoms, 450 eV, 2×2×2 k-points: 26.0 min on 16 virtual CPU cores (AMD EPYC)
VASP, r²SCAN, ground state and a hole in Br25's 3d, Na9CaCu9Hg6Pd2Br36 (F1-1), 63 atoms, 450 eV, 2×2×2 k-points: 40.4 min on 16 virtual CPU cores (Intel(R) Xeon(R) Processor)
VASP, r²SCAN, ground state and a hole in Br27's 3d, Na9CaCu9Hg6Pd2Br36 (F1-1), 63 atoms, 450 eV, 2×2×2 k-points: 37.5 min on 16 virtual CPU cores (AMD EPYC)
VASP, r²SCAN, ground state and a hole in Br29's 3d, Na9CaCu9Hg6Pd2Br36 (F1-1), 63 atoms, 450 eV, 2×2×2 k-points: 35.2 min on 16 virtual CPU cores (AMD EPYC)
VASP, r²SCAN, ground state and a hole in Br32's 3d, Na9CaCu9Hg6Pd2Br36 (F1-1), 63 atoms, 450 eV, 2×2×2 k-points: 31.4 min on 16 virtual CPU cores (AMD EPYC)
VASP, r²SCAN, ground state and a hole in Pd1's 3d, Na9CaCu9Hg6Pd2Br36 (F1-1), 63 atoms, 450 eV, 2×2×2 k-points: 17.3 min on 16 virtual CPU cores (AMD EPYC)
VASP, r²SCAN, ground state and a hole in Hg1's 4f, Na9CaCu9Hg6Pd2Br36 (F1-1), 63 atoms, 450 eV, 2×2×2 k-points: 37.8 min on 16 virtual CPU cores (Intel(R) Xeon(R) Processor @ 2.80GHz)
VASP, r²SCAN, ground state and a hole in Hg2's 4f, Na9CaCu9Hg6Pd2Br36 (F1-1), 63 atoms, 450 eV, 2×2×2 k-points: 38.6 min on 16 virtual CPU cores (AMD EPYC)
VASP, r²SCAN, ground state and a hole in Hg3's 4f, Na9CaCu9Hg6Pd2Br36 (F1-1), 63 atoms, 450 eV, 2×2×2 k-points: 27.6 min on 16 virtual CPU cores (Intel(R) Xeon(R) Processor)
VASP, r²SCAN, ground state and a hole in Hg4's 4f, Na9CaCu9Hg6Pd2Br36 (F1-1), 63 atoms, 450 eV, 2×2×2 k-points: 31.7 min on 16 virtual CPU cores (AMD EPYC)
VASP, r²SCAN, ground state and a hole in Hg5's 4f, Na9CaCu9Hg6Pd2Br36 (F1-1), 63 atoms, 450 eV, 2×2×2 k-points: 34.0 min on 16 virtual CPU cores (AMD EPYC)
VASP, r²SCAN, core levels, HgBr2, 6 atoms, 500 eV, 6×6×2 k-points: 0.50 min on 16 virtual CPU cores (Intel(R) Xeon(R) Processor)
VASP, LAK, core levels, HgBr2, 6 atoms, 500 eV, 6×6×2 k-points: 0.58 min on 16 virtual CPU cores (AMD EPYC)
VASP, r²SCAN, permittivity, HgBr2, 6 atoms, 450 eV, 7×7×2 k-points: 1.4 min on 16 virtual CPU cores (AMD EPYC)
VASP, r²SCAN, ground state and a hole in Br2's 3d, HgBr2, 42 atoms, 450 eV, 2×2×2 k-points: 10.0 min on 16 virtual CPU cores (Intel(R) Xeon(R) Processor)
VASP, r²SCAN, ground state and a hole in Hg1's 4f, HgBr2, 42 atoms, 450 eV, 2×2×2 k-points: 9.6 min on 16 virtual CPU cores (Intel(R) Xeon(R) Processor)
VASP, r²SCAN, core levels, NaBr, 2 atoms, 500 eV, 7×7×7 k-points: 0.22 min on 16 virtual CPU cores (Intel(R) Xeon(R) Processor)
VASP, LAK, core levels, NaBr, 2 atoms, 500 eV, 7×7×7 k-points: 0.22 min on 16 virtual CPU cores (AMD EPYC)
VASP, r²SCAN, permittivity, NaBr, 2 atoms, 450 eV, 6×6×6 k-points: 0.53 min on 16 virtual CPU cores (AMD EPYC)
VASP, r²SCAN, ground state, a hole in Na1's 1s and its K edge, NaBr, 26 atoms, 450 eV, 2×2×2 k-points, then 432 bands on 3×3×3: 3.5 min on 16 virtual CPU cores (AMD EPYC)
VASP, r²SCAN, ground state and a hole in Br1's 3d, NaBr, 26 atoms, 450 eV, 2×2×2 k-points: 2.8 min on 16 virtual CPU cores (Intel(R) Xeon(R) Processor)
VASP, r²SCAN, core levels, CuBr, 2 atoms, 500 eV, 7×7×7 k-points: 0.22 min on 16 virtual CPU cores (AMD EPYC)
VASP, LAK, core levels, CuBr, 2 atoms, 500 eV, 7×7×7 k-points: 0.28 min on 16 virtual CPU cores (Intel(R) Xeon(R) Processor)
VASP, r²SCAN, permittivity, CuBr, 2 atoms, 450 eV, 10×10×10 k-points: 0.33 min on 16 virtual CPU cores (AMD EPYC)
VASP, r²SCAN, ground state and a hole in Cu1's 2p, CuBr, 26 atoms, 450 eV, 3×3×3 k-points: 4.4 min on 16 virtual CPU cores (Intel(R) Xeon(R) Processor)
VASP, r²SCAN, ground state and a hole in Br1's 3d, CuBr, 26 atoms, 450 eV, 3×3×3 k-points: 3.7 min on 16 virtual CPU cores (AMD EPYC)
VASP, r²SCAN, core levels, PdBr2, 6 atoms, 500 eV, 6×4×4 k-points: 0.87 min on 16 virtual CPU cores (AMD EPYC)
VASP, LAK, core levels, PdBr2, 6 atoms, 500 eV, 6×4×4 k-points: 1.5 min on 16 virtual CPU cores (AMD EPYC)
VASP, r²SCAN, permittivity, PdBr2, 6 atoms, 450 eV, 9×5×5 k-points: 3.5 min on 16 virtual CPU cores (AMD EPYC)
VASP, r²SCAN, ground state and a hole in Br1's 3d, PdBr2, 36 atoms, 450 eV, 3×3×2 k-points: 7.7 min on 16 virtual CPU cores (Intel(R) Xeon(R) Processor)
VASP, r²SCAN, ground state and a hole in Pd1's 3d, PdBr2, 36 atoms, 450 eV, 3×3×2 k-points: 23.1 min on 16 virtual CPU cores (AMD EPYC)
VASP, r²SCAN, core levels, CaBr2, 3 atoms, 500 eV, 7×7×4 k-points: 0.40 min on 16 virtual CPU cores (Intel(R) Xeon(R) Processor)
VASP, LAK, core levels, CaBr2, 3 atoms, 500 eV, 7×7×4 k-points: 0.48 min on 16 virtual CPU cores (AMD EPYC)
VASP, r²SCAN, permittivity, CaBr2, 3 atoms, 450 eV, 6×6×4 k-points: 0.62 min on 16 virtual CPU cores (Intel(R) Xeon(R) Processor)
VASP, r²SCAN, ground state and a hole in Ca1's 2p, CaBr2, 33 atoms, 450 eV, 2×2×2 k-points: 6.8 min on 16 virtual CPU cores (Intel(R) Xeon(R) Processor)
VASP, r²SCAN, ground state and a hole in Br1's 3d, CaBr2, 33 atoms, 450 eV, 2×2×2 k-points: 5.9 min on 16 virtual CPU cores (AMD EPYC)
```

## Valence photoemission of Na9CaCu9Hg6Pd2Br36, polymorph F1

An X-ray ejects a valence electron from close to a nucleus, where its orbital is much as in the free atom. So the spectrum is the density of filled states, with each element's s, p, d and f parts weighted by that atomic shell's cross-section: I(E) = Σ (σ/s) × D(E), with s the share that is explained below. The weights fall at different rates as the photons harden, so two photon energies tell the orbitals apart.

The states are from r²SCAN, at a cutoff of 500 eV, on the structure that r²SCAN+rVV10 relaxed, and are repeated in LAK, a meta-GGA of another design, for an error bar. Their energies are Kohn–Sham levels, which put localised bands at too small a binding energy. Spin–orbit splitting, satellites, lifetimes and the angle of emission are left out. Spectra are broadened to 0.6 eV at half height.

A cross-section is for a whole electron, while D(E) counts only the part of each state that lies inside the atoms' spheres. So each cross-section is divided by the share of the free atom's orbital that lies inside the same sphere. That is rough where the share is small, as for a cation's empty outer shells.

Nothing bound by more than 34 eV is shown.

Ordering of polymorph F1: F1-1, P1, 63 atoms, standing for orderings with 99% of the polymorph's weight at 300 K.

For reference, HgBr2, NaBr, CuBr, PdBr2 and CaBr2 are relaxed in the same way and put through the same calculation. They made up the lowest mixture of competing phases at 0 K in the learned potential of the structure search. DFT may favour another mixture, so a sample that split could hold other phases, with other spectra.

The cross-sections are calculated for free atoms in their ground configurations, in the Hartree–Fock–Slater model, without relativity. For each electron of a shell l they are σ = (4π²αω/3)[l R(l − 1)² + (l + 1) R(l + 1)²]/(2l + 1), with R the radial dipole integral to the continuum. Each orbital is given the cross-section of the element's outermost shell of that kind. Where the filled s or p shell beneath is in the valence too, states within 6 eV of that deep band's peak are given the deep shell's cross-section instead. A d or f part with no such shell in the valence is mostly the neighbours' tails, and gets no weight.

| Shell | Level in the free atom (eV) | Barns per electron at 1.5 keV | Barns per electron at 6 keV | Radius set for the sphere (Å) | Share inside it |
| --- | --- | --- | --- | --- | --- |
| Na 3s | -5.1 | 85.5 | 2.13 | 1.45 | 0.228 |
| Na 3p | -3.0 | 5.25 | 0.0344 | 1.45 | 0.0663 |
| Na 2p | -36.3 | 423 | 2.74 | 1.45 | 0.999 |
| Ca 4p | -3.1 | 40.2 | 0.508 | 1.45 | 0.0626 |
| Ca 3p | -33.8 | 1120 | 13.9 | 1.45 | 0.99 |
| Cu 4s | -6.9 | 288 | 15.4 | 1.32 | 0.382 |
| Cu 4p | -3.4 | 62.2 | 1.28 | 1.32 | 0.0978 |
| Cu 3d | -10.2 | 784 | 3.57 | 1.32 | 0.975 |
| Br 4s | -23.4 | 1240 | 75.1 | 1.2 | 0.854 |
| Br 4p | -11.2 | 868 | 23.5 | 1.2 | 0.684 |
| Pd 5s | -5.5 | 189 | 12.7 | 1.39 | 0.24 |
| Pd 5p | -3.1 | 56.7 | 2.26 | 1.39 | 0.0542 |
| Pd 4d | -8.0 | 1670 | 18.5 | 1.39 | 0.926 |
| Hg 6s | -7.7 | 355 | 27.6 | 1.32 | 0.361 |
| Hg 6p | -3.6 | 130 | 9.32 | 1.32 | 0.107 |
| Hg 5d | -17.3 | 2990 | 113 | 1.32 | 0.955 |
| Ca 4s | -5.4 | 179 | 7.33 | 1.45 | 0.208 |
| Ca 3d | -5.7 | 32.7 | 0.0921 | 1.45 | 0.853 |

### Na9CaCu9Hg6Pd2Br36, polymorph F1, ordering F1-1

In r²SCAN, on a 3×3×2 mesh, the highest filled level is at 1.6219 eV. The settings and the last cycles are below, and then, as a sample of VASP's projections, those of the highest filled band at the first k-point. The atoms are 9 Na, 1 Ca, 9 Cu, 36 Br, 2 Pd, 6 Hg, in that order.

```
ENCUT = 500
ISMEAR = 0
SIGMA = 0.03
METAGGA = R2SCAN
LORBIT = 1
RWIGS = 1.45 1.45 1.32 1.2 1.39 1.32

       N       E                     dE             d eps       ncg     rms          rms(c)
DAV:  12    -0.101450761712E+04    0.10387E-03   -0.29554E-04  5864   0.145E-01    0.263E-02
DAV:  13    -0.101450762868E+04   -0.11557E-04   -0.87041E-05  4760   0.439E-02
   1 F= -.10145076E+04 E0= -.10145076E+04  d E =-.222695E-13

band   290 # energy    1.61405867 # occ.  2.00000000
ion      s     py     pz     px    dxy    dyz    dz2    dxz  x2-y2  fy3x2   fxyz   fyz2    fz3   fxz2   fzx2    fx3    tot
    1  0.000  0.000  0.000  0.000  0.000  0.000  0.000  0.000  0.000  0.000  0.000  0.000  0.000  0.000  0.000  0.000  0.000
    2  0.000  0.000  0.000  0.000  0.000  0.000  0.000  0.000  0.000  0.000  0.000  0.000  0.000  0.000  0.000  0.000  0.000
    3  0.000  0.000  0.000  0.000  0.000  0.000  0.000  0.000  0.000  0.000  0.000  0.000  0.000  0.000  0.000  0.000  0.000
    4  0.000  0.000  0.000  0.000  0.000  0.000  0.000  0.000  0.000  0.000  0.000  0.000  0.000  0.000  0.000  0.000  0.000
    5  0.000  0.000  0.000  0.000  0.000  0.000  0.000  0.000  0.000  0.000  0.000  0.000  0.000  0.000  0.000  0.000  0.000
    6  0.000  0.000  0.000  0.000  0.000  0.000  0.000  0.000  0.000  0.000  0.000  0.000  0.000  0.000  0.000  0.000  0.000
    7  0.000  0.000  0.000  0.000  0.000  0.000  0.000  0.000  0.000  0.000  0.000  0.000  0.000  0.000  0.000  0.000  0.001
    8  0.000  0.000  0.000  0.000  0.000  0.000  0.000  0.000  0.000  0.000  0.000  0.000  0.000  0.000  0.000  0.000  0.000
    9  0.000  0.000  0.000  0.000  0.000  0.000  0.000  0.000  0.000  0.000  0.000  0.000  0.000  0.000  0.000  0.000  0.000
   10  0.000  0.000  0.000  0.000  0.000  0.000  0.000  0.000  0.000  0.000  0.000  0.000  0.000  0.000  0.000  0.000  0.001
   11  0.000  0.000  0.000  0.000  0.013  0.018  0.006  0.005  0.010  0.000  0.000  0.000  0.000  0.000  0.000  0.000  0.053
   12  0.000  0.000  0.000  0.000  0.001  0.000  0.000  0.015  0.005  0.000  0.000  0.000  0.000  0.000  0.000  0.000  0.023
   13  0.000  0.000  0.000  0.000  0.000  0.001  0.000  0.002  0.002  0.000  0.000  0.000  0.000  0.000  0.000  0.000  0.005
   14  0.000  0.000  0.000  0.000  0.000  0.000  0.000  0.000  0.000  0.000  0.000  0.000  0.000  0.000  0.000  0.000  0.001
   15  0.000  0.000  0.002  0.000  0.007  0.007  0.019  0.115  0.000  0.000  0.000  0.000  0.000  0.000  0.000  0.000  0.151
   16  0.000  0.000  0.000  0.000  0.000  0.000  0.000  0.000  0.000  0.000  0.000  0.000  0.000  0.000  0.000  0.000  0.001
   17  0.000  0.000  0.000  0.000  0.003  0.000  0.001  0.000  0.000  0.000  0.000  0.000  0.000  0.000  0.000  0.000  0.004
   18  0.000  0.000  0.000  0.000  0.001  0.000  0.000  0.000  0.000  0.000  0.000  0.000  0.000  0.000  0.000  0.000  0.001
   19  0.001  0.000  0.006  0.001  0.140  0.012  0.028  0.003  0.303  0.000  0.000  0.000  0.000  0.000  0.000  0.000  0.494
   20  0.000  0.000  0.000  0.000  0.000  0.000  0.000  0.000  0.000  0.000  0.000  0.000  0.000  0.000  0.000  0.000  0.000
   21  0.000  0.000  0.000  0.000  0.000  0.000  0.000  0.000  0.000  0.000  0.000  0.000  0.000  0.000  0.000  0.000  0.000
   22  0.000  0.000  0.000  0.000  0.000  0.000  0.000  0.000  0.000  0.000  0.000  0.000  0.000  0.000  0.000  0.000  0.000
   23  0.000  0.000  0.000  0.000  0.000  0.000  0.000  0.000  0.000  0.000  0.000  0.000  0.000  0.000  0.000  0.000  0.000
   24  0.000  0.001  0.000  0.000  0.000  0.000  0.000  0.000  0.000  0.000  0.000  0.000  0.000  0.000  0.000  0.000  0.001
   25  0.000  0.000  0.000  0.000  0.000  0.000  0.000  0.000  0.000  0.000  0.000  0.000  0.000  0.000  0.000  0.000  0.000
   26  0.000  0.000  0.000  0.000  0.000  0.000  0.000  0.000  0.000  0.000  0.000  0.000  0.000  0.000  0.000  0.000  0.000
   27  0.000  0.000  0.000  0.000  0.000  0.000  0.000  0.000  0.000  0.000  0.000  0.000  0.000  0.000  0.000  0.000  0.000
   28  0.000  0.000  0.021  0.024  0.000  0.000  0.000  0.000  0.000  0.000  0.000  0.000  0.000  0.000  0.000  0.000  0.046
   29  0.000  0.000  0.000  0.000  0.000  0.000  0.000  0.000  0.000  0.000  0.000  0.000  0.000  0.000  0.000  0.000  0.000
   30  0.000  0.000  0.000  0.000  0.000  0.000  0.000  0.000  0.000  0.000  0.000  0.000  0.000  0.000  0.000  0.000  0.000
   31  0.000  0.000  0.003  0.000  0.000  0.000  0.000  0.000  0.000  0.000  0.000  0.000  0.000  0.000  0.000  0.000  0.004
   32  0.000  0.000  0.000  0.000  0.000  0.000  0.000  0.000  0.000  0.000  0.000  0.000  0.000  0.000  0.000  0.000  0.001
   33  0.000  0.000  0.009  0.003  0.000  0.000  0.000  0.000  0.000  0.000  0.000  0.000  0.000  0.000  0.000  0.000  0.012
   34  0.000  0.000  0.002  0.002  0.000  0.000  0.000  0.000  0.000  0.000  0.000  0.000  0.000  0.000  0.000  0.000  0.004
   35  0.000  0.001  0.000  0.002  0.000  0.000  0.000  0.000  0.000  0.000  0.000  0.000  0.000  0.000  0.000  0.000  0.003
   36  0.000  0.001  0.001  0.000  0.000  0.000  0.000  0.000  0.000  0.000  0.000  0.000  0.000  0.000  0.000  0.000  0.002
   37  0.000  0.000  0.000  0.000  0.000  0.000  0.000  0.000  0.000  0.000  0.000  0.000  0.000  0.000  0.000  0.000  0.000
   38  0.000  0.000  0.000  0.000  0.000  0.000  0.000  0.000  0.000  0.000  0.000  0.000  0.000  0.000  0.000  0.000  0.000
   39  0.000  0.000  0.000  0.001  0.000  0.000  0.000  0.000  0.000  0.000  0.000  0.000  0.000  0.000  0.000  0.000  0.001
   40  0.000  0.000  0.000  0.000  0.000  0.000  0.000  0.000  0.000  0.000  0.000  0.000  0.000  0.000  0.000  0.000  0.000
   41  0.000  0.000  0.000  0.000  0.000  0.000  0.000  0.000  0.000  0.000  0.000  0.000  0.000  0.000  0.000  0.000  0.000
   42  0.000  0.000  0.000  0.000  0.000  0.000  0.000  0.000  0.000  0.000  0.000  0.000  0.000  0.000  0.000  0.000  0.001
   43  0.000  0.000  0.000  0.001  0.000  0.000  0.000  0.000  0.000  0.000  0.000  0.000  0.000  0.000  0.000  0.000  0.001
   44  0.000  0.000  0.000  0.000  0.000  0.000  0.000  0.000  0.000  0.000  0.000  0.000  0.000  0.000  0.000  0.000  0.000
   45  0.000  0.000  0.000  0.000  0.000  0.000  0.000  0.000  0.000  0.000  0.000  0.000  0.000  0.000  0.000  0.000  0.000
   46  0.000  0.000  0.000  0.000  0.000  0.000  0.000  0.000  0.000  0.000  0.000  0.000  0.000  0.000  0.000  0.000  0.000
   47  0.000  0.000  0.000  0.000  0.000  0.000  0.000  0.000  0.000  0.000  0.000  0.000  0.000  0.000  0.000  0.000  0.001
   48  0.000  0.000  0.000  0.000  0.000  0.000  0.000  0.000  0.000  0.000  0.000  0.000  0.000  0.000  0.000  0.000  0.000
   49  0.001  0.002  0.011  0.003  0.000  0.000  0.000  0.001  0.000  0.000  0.000  0.000  0.000  0.000  0.000  0.000  0.018
   50  0.000  0.005  0.018  0.001  0.000  0.000  0.000  0.000  0.000  0.000  0.000  0.000  0.000  0.000  0.000  0.000  0.026
   51  0.000  0.000  0.000  0.000  0.000  0.000  0.000  0.000  0.000  0.000  0.000  0.000  0.000  0.000  0.000  0.000  0.000
   52  0.000  0.000  0.000  0.000  0.000  0.000  0.000  0.000  0.000  0.000  0.000  0.000  0.000  0.000  0.000  0.000  0.000
   53  0.000  0.000  0.000  0.000  0.000  0.000  0.000  0.000  0.000  0.000  0.000  0.000  0.000  0.000  0.000  0.000  0.000
   54  0.000  0.006  0.013  0.000  0.000  0.000  0.000  0.000  0.000  0.000  0.000  0.000  0.000  0.000  0.000  0.000  0.019
   55  0.000  0.001  0.001  0.000  0.000  0.000  0.000  0.000  0.000  0.000  0.000  0.000  0.000  0.000  0.000  0.000  0.001
   56  0.000  0.000  0.000  0.000  0.001  0.001  0.000  0.001  0.000  0.000  0.000  0.000  0.000  0.000  0.000  0.000  0.003
   57  0.000  0.000  0.000  0.000  0.000  0.000  0.000  0.000  0.000  0.000  0.000  0.000  0.000  0.000  0.000  0.000  0.000
   58  0.000  0.000  0.000  0.000  0.000  0.000  0.000  0.000  0.000  0.000  0.000  0.000  0.000  0.000  0.000  0.000  0.001
   59  0.000  0.000  0.000  0.000  0.000  0.000  0.000  0.000  0.000  0.000  0.000  0.000  0.000  0.000  0.000  0.000  0.000
   60  0.000  0.000  0.000  0.000  0.000  0.000  0.000  0.000  0.000  0.000  0.000  0.000  0.000  0.000  0.000  0.000  0.000
   61  0.000  0.000  0.000  0.000  0.000  0.000  0.000  0.000  0.000  0.000  0.000  0.000  0.000  0.000  0.000  0.000  0.000
   62  0.000  0.000  0.000  0.000  0.000  0.000  0.000  0.001  0.000  0.000  0.000  0.000  0.000  0.000  0.000  0.000  0.001
   63  0.000  0.000  0.000  0.000  0.000  0.000  0.000  0.000  0.000  0.000  0.000  0.000  0.000  0.000  0.000  0.000  0.000
tot    0.007  0.020  0.090  0.041  0.167  0.041  0.057  0.144  0.321  0.000  0.000  0.000  0.000  0.000  0.000  0.000  0.888
```

In LAK, on a 3×3×2 mesh, the highest filled level is at 1.8532 eV. The settings and the last cycles are below, and then, as a sample of VASP's projections, those of the highest filled band at the first k-point. The atoms are 9 Na, 1 Ca, 9 Cu, 36 Br, 2 Pd, 6 Hg, in that order.

```
ENCUT = 500
ISMEAR = 0
SIGMA = 0.03
METAGGA = LAK
LORBIT = 1
RWIGS = 1.45 1.45 1.32 1.2 1.39 1.32

       N       E                     dE             d eps       ncg     rms          rms(c)
DAV:  12     0.106533374785E+04    0.12812E-03   -0.25000E-04  5704   0.855E-02    0.267E-02
DAV:  13     0.106533375325E+04    0.53935E-05   -0.10997E-04  4848   0.566E-02
   1 F= 0.10653338E+04 E0= 0.10653338E+04  d E =-.304009E-24

band   290 # energy    1.84573194 # occ.  2.00000000
ion      s     py     pz     px    dxy    dyz    dz2    dxz  x2-y2  fy3x2   fxyz   fyz2    fz3   fxz2   fzx2    fx3    tot
    1  0.000  0.000  0.000  0.000  0.000  0.000  0.000  0.000  0.000  0.000  0.000  0.000  0.000  0.000  0.000  0.000  0.000
    2  0.000  0.000  0.000  0.000  0.000  0.000  0.000  0.000  0.000  0.000  0.000  0.000  0.000  0.000  0.000  0.000  0.000
    3  0.000  0.000  0.000  0.000  0.000  0.000  0.000  0.000  0.000  0.000  0.000  0.000  0.000  0.000  0.000  0.000  0.000
    4  0.000  0.000  0.000  0.000  0.000  0.000  0.000  0.000  0.000  0.000  0.000  0.000  0.000  0.000  0.000  0.000  0.000
    5  0.000  0.000  0.000  0.000  0.000  0.000  0.000  0.000  0.000  0.000  0.000  0.000  0.000  0.000  0.000  0.000  0.000
    6  0.000  0.000  0.000  0.000  0.000  0.000  0.000  0.000  0.000  0.000  0.000  0.000  0.000  0.000  0.000  0.000  0.000
    7  0.000  0.000  0.000  0.000  0.000  0.000  0.000  0.000  0.000  0.000  0.000  0.000  0.000  0.000  0.000  0.000  0.001
    8  0.000  0.000  0.000  0.000  0.000  0.000  0.000  0.000  0.000  0.000  0.000  0.000  0.000  0.000  0.000  0.000  0.000
    9  0.000  0.000  0.000  0.000  0.000  0.000  0.000  0.000  0.000  0.000  0.000  0.000  0.000  0.000  0.000  0.000  0.000
   10  0.000  0.000  0.000  0.000  0.000  0.000  0.000  0.000  0.000  0.000  0.000  0.000  0.000  0.000  0.000  0.000  0.001
   11  0.000  0.000  0.000  0.000  0.014  0.017  0.006  0.005  0.010  0.000  0.000  0.000  0.000  0.000  0.000  0.000  0.052
   12  0.000  0.000  0.000  0.000  0.001  0.000  0.000  0.014  0.005  0.000  0.000  0.000  0.000  0.000  0.000  0.000  0.021
   13  0.000  0.000  0.000  0.000  0.000  0.001  0.000  0.001  0.001  0.000  0.000  0.000  0.000  0.000  0.000  0.000  0.004
   14  0.000  0.000  0.000  0.000  0.000  0.000  0.000  0.000  0.000  0.000  0.000  0.000  0.000  0.000  0.000  0.000  0.001
   15  0.000  0.000  0.002  0.000  0.007  0.007  0.023  0.117  0.000  0.000  0.000  0.000  0.000  0.000  0.000  0.000  0.156
   16  0.000  0.000  0.000  0.000  0.000  0.000  0.000  0.000  0.000  0.000  0.000  0.000  0.000  0.000  0.000  0.000  0.001
   17  0.000  0.000  0.000  0.000  0.002  0.000  0.001  0.000  0.000  0.000  0.000  0.000  0.000  0.000  0.000  0.000  0.004
   18  0.000  0.000  0.000  0.000  0.001  0.000  0.000  0.000  0.000  0.000  0.000  0.000  0.000  0.000  0.000  0.000  0.001
   19  0.001  0.000  0.006  0.001  0.144  0.013  0.028  0.003  0.313  0.000  0.000  0.000  0.000  0.000  0.000  0.000  0.510
   20  0.000  0.000  0.000  0.000  0.000  0.000  0.000  0.000  0.000  0.000  0.000  0.000  0.000  0.000  0.000  0.000  0.000
   21  0.000  0.000  0.000  0.000  0.000  0.000  0.000  0.000  0.000  0.000  0.000  0.000  0.000  0.000  0.000  0.000  0.000
   22  0.000  0.000  0.000  0.000  0.000  0.000  0.000  0.000  0.000  0.000  0.000  0.000  0.000  0.000  0.000  0.000  0.000
   23  0.000  0.000  0.000  0.000  0.000  0.000  0.000  0.000  0.000  0.000  0.000  0.000  0.000  0.000  0.000  0.000  0.000
   24  0.000  0.001  0.000  0.000  0.000  0.000  0.000  0.000  0.000  0.000  0.000  0.000  0.000  0.000  0.000  0.000  0.001
   25  0.000  0.000  0.000  0.000  0.000  0.000  0.000  0.000  0.000  0.000  0.000  0.000  0.000  0.000  0.000  0.000  0.000
   26  0.000  0.000  0.000  0.000  0.000  0.000  0.000  0.000  0.000  0.000  0.000  0.000  0.000  0.000  0.000  0.000  0.000
   27  0.000  0.000  0.000  0.000  0.000  0.000  0.000  0.000  0.000  0.000  0.000  0.000  0.000  0.000  0.000  0.000  0.000
   28  0.000  0.000  0.019  0.023  0.000  0.000  0.000  0.000  0.000  0.000  0.000  0.000  0.000  0.000  0.000  0.000  0.043
   29  0.000  0.000  0.000  0.000  0.000  0.000  0.000  0.000  0.000  0.000  0.000  0.000  0.000  0.000  0.000  0.000  0.000
   30  0.000  0.000  0.000  0.000  0.000  0.000  0.000  0.000  0.000  0.000  0.000  0.000  0.000  0.000  0.000  0.000  0.000
   31  0.000  0.000  0.003  0.000  0.000  0.000  0.000  0.000  0.000  0.000  0.000  0.000  0.000  0.000  0.000  0.000  0.003
   32  0.000  0.000  0.000  0.000  0.000  0.000  0.000  0.000  0.000  0.000  0.000  0.000  0.000  0.000  0.000  0.000  0.001
   33  0.000  0.000  0.008  0.003  0.000  0.000  0.000  0.000  0.000  0.000  0.000  0.000  0.000  0.000  0.000  0.000  0.011
   34  0.000  0.000  0.002  0.001  0.000  0.000  0.000  0.000  0.000  0.000  0.000  0.000  0.000  0.000  0.000  0.000  0.004
   35  0.000  0.001  0.000  0.002  0.000  0.000  0.000  0.000  0.000  0.000  0.000  0.000  0.000  0.000  0.000  0.000  0.003
   36  0.000  0.001  0.001  0.000  0.000  0.000  0.000  0.000  0.000  0.000  0.000  0.000  0.000  0.000  0.000  0.000  0.002
   37  0.000  0.000  0.000  0.000  0.000  0.000  0.000  0.000  0.000  0.000  0.000  0.000  0.000  0.000  0.000  0.000  0.000
   38  0.000  0.000  0.000  0.000  0.000  0.000  0.000  0.000  0.000  0.000  0.000  0.000  0.000  0.000  0.000  0.000  0.000
   39  0.000  0.000  0.000  0.001  0.000  0.000  0.000  0.000  0.000  0.000  0.000  0.000  0.000  0.000  0.000  0.000  0.001
   40  0.000  0.000  0.000  0.000  0.000  0.000  0.000  0.000  0.000  0.000  0.000  0.000  0.000  0.000  0.000  0.000  0.000
   41  0.000  0.000  0.000  0.000  0.000  0.000  0.000  0.000  0.000  0.000  0.000  0.000  0.000  0.000  0.000  0.000  0.000
   42  0.000  0.000  0.000  0.000  0.000  0.000  0.000  0.000  0.000  0.000  0.000  0.000  0.000  0.000  0.000  0.000  0.001
   43  0.000  0.000  0.000  0.001  0.000  0.000  0.000  0.000  0.000  0.000  0.000  0.000  0.000  0.000  0.000  0.000  0.001
   44  0.000  0.000  0.000  0.000  0.000  0.000  0.000  0.000  0.000  0.000  0.000  0.000  0.000  0.000  0.000  0.000  0.000
   45  0.000  0.000  0.000  0.000  0.000  0.000  0.000  0.000  0.000  0.000  0.000  0.000  0.000  0.000  0.000  0.000  0.000
   46  0.000  0.000  0.000  0.000  0.000  0.000  0.000  0.000  0.000  0.000  0.000  0.000  0.000  0.000  0.000  0.000  0.000
   47  0.000  0.000  0.000  0.000  0.000  0.000  0.000  0.000  0.000  0.000  0.000  0.000  0.000  0.000  0.000  0.000  0.000
   48  0.000  0.000  0.000  0.000  0.000  0.000  0.000  0.000  0.000  0.000  0.000  0.000  0.000  0.000  0.000  0.000  0.000
   49  0.001  0.002  0.010  0.003  0.000  0.000  0.000  0.001  0.000  0.000  0.000  0.000  0.000  0.000  0.000  0.000  0.016
   50  0.000  0.005  0.017  0.001  0.000  0.000  0.000  0.000  0.000  0.000  0.000  0.000  0.000  0.000  0.000  0.000  0.024
   51  0.000  0.000  0.000  0.000  0.000  0.000  0.000  0.000  0.000  0.000  0.000  0.000  0.000  0.000  0.000  0.000  0.000
   52  0.000  0.000  0.000  0.000  0.000  0.000  0.000  0.000  0.000  0.000  0.000  0.000  0.000  0.000  0.000  0.000  0.000
   53  0.000  0.000  0.000  0.000  0.000  0.000  0.000  0.000  0.000  0.000  0.000  0.000  0.000  0.000  0.000  0.000  0.000
   54  0.000  0.005  0.012  0.000  0.000  0.000  0.000  0.000  0.000  0.000  0.000  0.000  0.000  0.000  0.000  0.000  0.018
   55  0.000  0.000  0.000  0.000  0.000  0.000  0.000  0.000  0.000  0.000  0.000  0.000  0.000  0.000  0.000  0.000  0.001
   56  0.000  0.000  0.000  0.000  0.001  0.001  0.000  0.000  0.000  0.000  0.000  0.000  0.000  0.000  0.000  0.000  0.003
   57  0.000  0.000  0.000  0.000  0.000  0.000  0.000  0.000  0.000  0.000  0.000  0.000  0.000  0.000  0.000  0.000  0.000
   58  0.000  0.000  0.000  0.000  0.000  0.000  0.000  0.000  0.000  0.000  0.000  0.000  0.000  0.000  0.000  0.000  0.001
   59  0.000  0.000  0.000  0.000  0.000  0.000  0.000  0.000  0.000  0.000  0.000  0.000  0.000  0.000  0.000  0.000  0.000
   60  0.000  0.000  0.000  0.000  0.000  0.000  0.000  0.000  0.000  0.000  0.000  0.000  0.000  0.000  0.000  0.000  0.000
   61  0.000  0.000  0.000  0.000  0.000  0.000  0.000  0.000  0.000  0.000  0.000  0.000  0.000  0.000  0.000  0.000  0.000
   62  0.000  0.000  0.000  0.000  0.000  0.000  0.000  0.000  0.000  0.000  0.000  0.000  0.000  0.000  0.000  0.000  0.001
   63  0.000  0.000  0.000  0.000  0.000  0.000  0.000  0.000  0.000  0.000  0.000  0.000  0.000  0.000  0.000  0.000  0.000
tot    0.006  0.018  0.082  0.038  0.171  0.041  0.061  0.142  0.331  0.000  0.000  0.000  0.000  0.000  0.000  0.000  0.892
```

The filled states of r²SCAN, per eV and atom, summed from VASP's projections with a Gaussian of standard deviation 0.15 eV, and the two spectra in barns per eV and atom, are below. Rows with next to no filled states are left out.

| Binding energy (eV) | Na s | Na p | Ca p | Cu s | Cu p | Cu d | Br s | Br p | Pd s | Pd p | Pd d | Hg s | Hg p | Hg d | At 1.5 keV | At 6 keV |
| --- | --- | --- | --- | --- | --- | --- | --- | --- | --- | --- | --- | --- | --- | --- | --- | --- |
| -0.4 | 0.000 | 0.000 | 0.000 | 0.000 | 0.000 | 0.002 | 0.000 | 0.000 | 0.000 | 0.000 | 0.000 | 0.000 | 0.000 | 0.000 | 23.9 | 0.26 |
| -0.2 | 0.000 | 0.000 | 0.000 | 0.000 | 0.001 | 0.035 | 0.000 | 0.007 | 0.000 | 0.000 | 0.000 | 0.000 | 0.000 | 0.000 | 90.4 | 0.987 |
| 0.0 | 0.000 | 0.000 | 0.000 | 0.001 | 0.002 | 0.167 | 0.001 | 0.034 | 0.000 | 0.000 | 0.005 | 0.000 | 0.000 | 0.001 | 228 | 2.46 |
| 0.2 | 0.000 | 0.000 | 0.000 | 0.001 | 0.005 | 0.360 | 0.001 | 0.071 | 0.000 | 0.000 | 0.016 | 0.001 | 0.000 | 0.002 | 416 | 4.37 |
| 0.4 | 0.000 | 0.000 | 0.000 | 0.002 | 0.007 | 0.574 | 0.002 | 0.096 | 0.000 | 0.000 | 0.019 | 0.001 | 0.001 | 0.003 | 603 | 6.04 |
| 0.6 | 0.000 | 0.000 | 0.000 | 0.002 | 0.006 | 0.725 | 0.002 | 0.098 | 0.000 | 0.000 | 0.017 | 0.001 | 0.001 | 0.003 | 754 | 7.11 |
| 0.8 | 0.000 | 0.000 | 0.000 | 0.003 | 0.006 | 0.907 | 0.002 | 0.100 | 0.000 | 0.000 | 0.021 | 0.001 | 0.001 | 0.003 | 852 | 7.62 |
| 1.0 | 0.000 | 0.000 | 0.000 | 0.003 | 0.005 | 0.943 | 0.001 | 0.087 | 0.000 | 0.000 | 0.025 | 0.002 | 0.001 | 0.003 | 859 | 7.59 |
| 1.2 | 0.000 | 0.000 | 0.000 | 0.002 | 0.003 | 0.724 | 0.001 | 0.073 | 0.001 | 0.000 | 0.037 | 0.002 | 0.001 | 0.004 | 786 | 7.42 |
| 1.4 | 0.000 | 0.000 | 0.000 | 0.001 | 0.003 | 0.454 | 0.001 | 0.083 | 0.002 | 0.000 | 0.095 | 0.001 | 0.001 | 0.005 | 718 | 7.84 |
| 1.6 | 0.000 | 0.000 | 0.000 | 0.001 | 0.002 | 0.339 | 0.001 | 0.102 | 0.002 | 0.000 | 0.151 | 0.001 | 0.001 | 0.005 | 702 | 9.04 |
| 1.8 | 0.001 | 0.001 | 0.000 | 0.001 | 0.002 | 0.261 | 0.001 | 0.143 | 0.001 | 0.000 | 0.169 | 0.001 | 0.000 | 0.007 | 714 | 11.1 |
| 2.0 | 0.001 | 0.002 | 0.000 | 0.001 | 0.001 | 0.120 | 0.001 | 0.241 | 0.001 | 0.000 | 0.141 | 0.002 | 0.001 | 0.013 | 743 | 14.5 |
| 2.2 | 0.001 | 0.002 | 0.000 | 0.001 | 0.002 | 0.072 | 0.001 | 0.399 | 0.000 | 0.000 | 0.063 | 0.004 | 0.002 | 0.025 | 826 | 19.5 |
| 2.4 | 0.001 | 0.004 | 0.000 | 0.001 | 0.002 | 0.077 | 0.001 | 0.595 | 0.000 | 0.001 | 0.030 | 0.005 | 0.003 | 0.036 | 948 | 24.4 |
| 2.6 | 0.002 | 0.006 | 0.001 | 0.001 | 0.003 | 0.079 | 0.001 | 0.673 | 0.000 | 0.001 | 0.027 | 0.004 | 0.004 | 0.036 | 1020 | 26.8 |
| 2.8 | 0.002 | 0.006 | 0.001 | 0.002 | 0.004 | 0.077 | 0.002 | 0.629 | 0.000 | 0.002 | 0.031 | 0.003 | 0.004 | 0.028 | 1000 | 26.2 |
| 3.0 | 0.003 | 0.006 | 0.001 | 0.002 | 0.005 | 0.080 | 0.002 | 0.563 | 0.000 | 0.002 | 0.034 | 0.003 | 0.004 | 0.022 | 935 | 24.2 |
| 3.2 | 0.003 | 0.005 | 0.001 | 0.002 | 0.006 | 0.084 | 0.003 | 0.515 | 0.000 | 0.002 | 0.027 | 0.002 | 0.005 | 0.018 | 876 | 22.6 |
| 3.4 | 0.004 | 0.005 | 0.001 | 0.003 | 0.009 | 0.088 | 0.003 | 0.510 | 0.000 | 0.002 | 0.020 | 0.002 | 0.006 | 0.017 | 849 | 22 |
| 3.6 | 0.004 | 0.005 | 0.001 | 0.003 | 0.011 | 0.090 | 0.003 | 0.520 | 0.000 | 0.003 | 0.018 | 0.002 | 0.008 | 0.017 | 843 | 21.9 |
| 3.8 | 0.004 | 0.004 | 0.001 | 0.003 | 0.014 | 0.088 | 0.003 | 0.508 | 0.000 | 0.003 | 0.020 | 0.002 | 0.009 | 0.015 | 841 | 21.8 |
| 4.0 | 0.005 | 0.004 | 0.001 | 0.004 | 0.018 | 0.088 | 0.003 | 0.512 | 0.000 | 0.004 | 0.025 | 0.002 | 0.008 | 0.015 | 829 | 21.4 |
| 4.2 | 0.006 | 0.004 | 0.001 | 0.004 | 0.020 | 0.078 | 0.003 | 0.502 | 0.001 | 0.005 | 0.029 | 0.002 | 0.008 | 0.013 | 770 | 19.9 |
| 4.4 | 0.006 | 0.003 | 0.000 | 0.007 | 0.017 | 0.057 | 0.003 | 0.400 | 0.001 | 0.004 | 0.024 | 0.002 | 0.006 | 0.011 | 638 | 16.6 |
| 4.6 | 0.003 | 0.002 | 0.000 | 0.012 | 0.010 | 0.032 | 0.002 | 0.238 | 0.001 | 0.002 | 0.017 | 0.002 | 0.003 | 0.008 | 488 | 12.9 |
| 4.8 | 0.002 | 0.001 | 0.000 | 0.021 | 0.005 | 0.017 | 0.003 | 0.180 | 0.002 | 0.001 | 0.028 | 0.004 | 0.002 | 0.009 | 415 | 11.1 |
| 5.0 | 0.002 | 0.001 | 0.000 | 0.025 | 0.004 | 0.014 | 0.004 | 0.197 | 0.004 | 0.000 | 0.058 | 0.008 | 0.001 | 0.010 | 415 | 11.2 |
| 5.2 | 0.001 | 0.001 | 0.000 | 0.022 | 0.004 | 0.011 | 0.004 | 0.190 | 0.004 | 0.000 | 0.068 | 0.017 | 0.001 | 0.012 | 410 | 11.4 |
| 5.4 | 0.001 | 0.001 | 0.000 | 0.016 | 0.003 | 0.008 | 0.004 | 0.140 | 0.005 | 0.000 | 0.035 | 0.026 | 0.000 | 0.014 | 369 | 11.2 |
| 5.6 | 0.000 | 0.000 | 0.000 | 0.019 | 0.003 | 0.009 | 0.005 | 0.140 | 0.007 | 0.001 | 0.018 | 0.036 | 0.000 | 0.017 | 318 | 10.7 |
| 5.8 | 0.000 | 0.000 | 0.000 | 0.015 | 0.002 | 0.006 | 0.004 | 0.107 | 0.004 | 0.000 | 0.009 | 0.035 | 0.000 | 0.018 | 256 | 9.23 |
| 6.0 | 0.000 | 0.000 | 0.000 | 0.009 | 0.002 | 0.003 | 0.003 | 0.060 | 0.001 | 0.000 | 0.002 | 0.027 | 0.000 | 0.017 | 176 | 6.68 |
| 6.2 | 0.000 | 0.000 | 0.000 | 0.005 | 0.001 | 0.001 | 0.001 | 0.027 | 0.000 | 0.000 | 0.000 | 0.012 | 0.000 | 0.010 | 104 | 4.06 |
| 6.4 | 0.000 | 0.000 | 0.000 | 0.001 | 0.000 | 0.000 | 0.000 | 0.004 | 0.000 | 0.000 | 0.000 | 0.002 | 0.000 | 0.002 | 111 | 4.25 |
| 6.6 | 0.000 | 0.000 | 0.000 | 0.000 | 0.000 | 0.000 | 0.000 | 0.000 | 0.000 | 0.000 | 0.000 | 0.000 | 0.000 | 0.020 | 384 | 14.5 |
| 6.8 | 0.000 | 0.000 | 0.000 | 0.000 | 0.000 | 0.000 | 0.000 | 0.004 | 0.000 | 0.000 | 0.000 | 0.000 | 0.000 | 0.230 | 1160 | 43.7 |
| 7.0 | 0.000 | 0.000 | 0.000 | 0.001 | 0.000 | 0.001 | 0.001 | 0.020 | 0.000 | 0.000 | 0.000 | 0.001 | 0.000 | 0.819 | 2270 | 85.3 |
| 7.2 | 0.000 | 0.000 | 0.000 | 0.002 | 0.001 | 0.002 | 0.003 | 0.039 | 0.000 | 0.000 | 0.000 | 0.001 | 0.000 | 1.194 | 2880 | 108 |
| 7.4 | 0.000 | 0.000 | 0.000 | 0.004 | 0.001 | 0.003 | 0.004 | 0.043 | 0.000 | 0.000 | 0.000 | 0.002 | 0.000 | 0.846 | 2490 | 93.6 |
| 7.6 | 0.000 | 0.000 | 0.000 | 0.002 | 0.001 | 0.001 | 0.006 | 0.038 | 0.000 | 0.000 | 0.000 | 0.002 | 0.000 | 0.405 | 1620 | 60.7 |
| 7.8 | 0.000 | 0.000 | 0.000 | 0.000 | 0.000 | 0.000 | 0.008 | 0.035 | 0.000 | 0.000 | 0.000 | 0.003 | 0.000 | 0.231 | 881 | 33.1 |
| 8.0 | 0.000 | 0.000 | 0.000 | 0.000 | 0.000 | 0.000 | 0.004 | 0.015 | 0.000 | 0.000 | 0.000 | 0.001 | 0.000 | 0.090 | 410 | 15.4 |
| 8.2 | 0.000 | 0.000 | 0.000 | 0.000 | 0.000 | 0.000 | 0.000 | 0.002 | 0.000 | 0.000 | 0.000 | 0.000 | 0.000 | 0.009 | 141 | 5.28 |
| 14.8 | 0.000 | 0.000 | 0.000 | 0.000 | 0.000 | 0.000 | 0.013 | 0.000 | 0.000 | 0.000 | 0.000 | 0.000 | 0.000 | 0.000 | 101 | 6.05 |
| 15.0 | 0.000 | 0.000 | 0.000 | 0.000 | 0.000 | 0.000 | 0.133 | 0.000 | 0.000 | 0.000 | 0.000 | 0.000 | 0.000 | 0.000 | 318 | 19.1 |
| 15.2 | 0.000 | 0.001 | 0.001 | 0.000 | 0.001 | 0.001 | 0.453 | 0.000 | 0.000 | 0.000 | 0.001 | 0.000 | 0.001 | 0.002 | 679 | 40.7 |
| 15.4 | 0.000 | 0.001 | 0.000 | 0.001 | 0.002 | 0.002 | 0.763 | 0.001 | 0.000 | 0.001 | 0.002 | 0.001 | 0.002 | 0.004 | 1060 | 63.6 |
| 15.6 | 0.001 | 0.001 | 0.001 | 0.002 | 0.005 | 0.003 | 1.002 | 0.001 | 0.001 | 0.002 | 0.002 | 0.002 | 0.002 | 0.006 | 1280 | 76.8 |
| 15.8 | 0.001 | 0.001 | 0.000 | 0.004 | 0.005 | 0.004 | 0.930 | 0.001 | 0.001 | 0.001 | 0.001 | 0.003 | 0.001 | 0.005 | 1200 | 71.8 |
| 16.0 | 0.000 | 0.000 | 0.000 | 0.005 | 0.004 | 0.003 | 0.560 | 0.001 | 0.001 | 0.001 | 0.001 | 0.002 | 0.000 | 0.002 | 865 | 51.7 |
| 16.2 | 0.000 | 0.000 | 0.000 | 0.004 | 0.002 | 0.001 | 0.284 | 0.000 | 0.001 | 0.000 | 0.001 | 0.001 | 0.000 | 0.001 | 484 | 28.9 |
| 16.4 | 0.000 | 0.000 | 0.000 | 0.001 | 0.000 | 0.000 | 0.072 | 0.000 | 0.000 | 0.000 | 0.000 | 0.000 | 0.000 | 0.000 | 203 | 12.2 |
| 16.6 | 0.000 | 0.000 | 0.000 | 0.000 | 0.000 | 0.000 | 0.005 | 0.000 | 0.000 | 0.000 | 0.000 | 0.000 | 0.000 | 0.000 | 58.6 | 3.5 |
| 22.2 | 0.000 | 0.000 | 0.012 | 0.000 | 0.000 | 0.000 | 0.000 | 0.000 | 0.000 | 0.000 | 0.000 | 0.000 | 0.000 | 0.000 | 56.8 | 0.715 |
| 22.4 | 0.000 | 0.000 | 0.129 | 0.000 | 0.000 | 0.000 | 0.000 | 0.000 | 0.000 | 0.000 | 0.000 | 0.000 | 0.000 | 0.000 | 129 | 1.63 |
| 22.6 | 0.000 | 0.000 | 0.235 | 0.000 | 0.000 | 0.000 | 0.001 | 0.000 | 0.000 | 0.000 | 0.000 | 0.000 | 0.000 | 0.000 | 159 | 2.01 |
| 22.8 | 0.000 | 0.000 | 0.073 | 0.000 | 0.000 | 0.000 | 0.000 | 0.000 | 0.000 | 0.000 | 0.000 | 0.000 | 0.000 | 0.000 | 106 | 1.34 |
| 23.0 | 0.000 | 0.000 | 0.004 | 0.000 | 0.000 | 0.000 | 0.000 | 0.000 | 0.000 | 0.000 | 0.000 | 0.000 | 0.000 | 0.000 | 38.2 | 0.481 |
| 23.8 | 0.000 | 0.004 | 0.000 | 0.000 | 0.000 | 0.000 | 0.000 | 0.000 | 0.000 | 0.000 | 0.000 | 0.000 | 0.000 | 0.000 | 48.1 | 0.313 |
| 24.0 | 0.000 | 0.150 | 0.000 | 0.000 | 0.000 | 0.000 | 0.000 | 0.000 | 0.000 | 0.000 | 0.000 | 0.000 | 0.000 | 0.000 | 187 | 1.22 |
| 24.2 | 0.000 | 1.106 | 0.000 | 0.000 | 0.000 | 0.000 | 0.000 | 0.000 | 0.000 | 0.000 | 0.000 | 0.000 | 0.000 | 0.000 | 413 | 2.68 |
| 24.4 | 0.000 | 1.870 | 0.000 | 0.000 | 0.000 | 0.000 | 0.000 | 0.000 | 0.000 | 0.000 | 0.000 | 0.000 | 0.000 | 0.000 | 524 | 3.41 |
| 24.6 | 0.000 | 0.938 | 0.000 | 0.000 | 0.000 | 0.000 | 0.000 | 0.000 | 0.000 | 0.000 | 0.000 | 0.000 | 0.000 | 0.000 | 390 | 2.54 |
| 24.8 | 0.000 | 0.161 | 0.000 | 0.000 | 0.000 | 0.000 | 0.000 | 0.000 | 0.000 | 0.000 | 0.000 | 0.000 | 0.000 | 0.000 | 173 | 1.12 |
| 25.0 | 0.000 | 0.007 | 0.000 | 0.000 | 0.000 | 0.000 | 0.000 | 0.000 | 0.000 | 0.000 | 0.000 | 0.000 | 0.000 | 0.000 | 45.6 | 0.296 |

The peaks at 1.5 keV are below. A peak's place in LAK is the energy that has the same share of the electrons above it.

| Phase | Binding energy (eV) | In LAK (eV) | Height (b/eV per atom) | Made of |
| --- | --- | --- | --- | --- |
| F1-1 | 0.9 ± <0.1 | 0.9 | 869 | Cu d 79%, Br p 13% |
| F1-1 | 2.7 ± 0.1 | 2.8 | 1020 | Br p 77% |
| F1-1 | 7.2 ± 0.2 | 7.4 | 2880 | Hg d 98% |
| F1-1 | 15.6 ± 0.2 | 15.8 | 1280 | Br s 98% |
| F1-1 | 22.6 ± 0.4 | 23.0 | 159 | Ca p 100% |
| F1-1 | 24.4 ± 0.3 | 24.7 | 524 | Na p 100% |

### HgBr2, a competing phase

In r²SCAN, on a 7×7×2 mesh, the highest filled level is at -0.0143 eV. The settings and the last cycles are below, and then, as a sample of VASP's projections, those of the highest filled band at the first k-point. The atoms are 4 Br, 2 Hg, in that order.

```
ENCUT = 500
ISMEAR = 0
SIGMA = 0.03
METAGGA = R2SCAN
LORBIT = 1
RWIGS = 1.2 1.32

       N       E                     dE             d eps       ncg     rms          rms(c)
DAV:   5    -0.154971526123E+03   -0.71669E-04   -0.29386E-04  3610   0.149E-01    0.554E-02
DAV:   6    -0.154971524568E+03    0.15556E-05   -0.92283E-06  2248   0.357E-02
   1 F= -.15497152E+03 E0= -.15497152E+03  d E =-.285924E-83

band    34 # energy   -0.05166400 # occ.  2.00000000
ion      s     py     pz     px    dxy    dyz    dz2    dxz  x2-y2  fy3x2   fxyz   fyz2    fz3   fxz2   fzx2    fx3    tot
    1  0.002  0.109  0.006  0.000  0.000  0.000  0.000  0.000  0.000  0.000  0.000  0.000  0.000  0.000  0.000  0.000  0.117
    2  0.002  0.109  0.006  0.000  0.000  0.000  0.000  0.000  0.000  0.000  0.000  0.000  0.000  0.000  0.000  0.000  0.117
    3  0.001  0.126  0.032  0.000  0.000  0.000  0.000  0.000  0.000  0.000  0.000  0.000  0.000  0.000  0.000  0.000  0.160
    4  0.001  0.126  0.032  0.000  0.000  0.000  0.000  0.000  0.000  0.000  0.000  0.000  0.000  0.000  0.000  0.000  0.160
    5  0.022  0.000  0.000  0.000  0.000  0.023  0.017  0.000  0.005  0.000  0.000  0.000  0.000  0.000  0.000  0.000  0.067
    6  0.022  0.000  0.000  0.000  0.000  0.023  0.017  0.000  0.005  0.000  0.000  0.000  0.000  0.000  0.000  0.000  0.067
tot    0.051  0.471  0.076  0.000  0.000  0.046  0.033  0.000  0.010  0.000  0.000  0.000  0.000  0.000  0.000  0.000  0.688
```

In LAK, on a 7×7×2 mesh, the highest filled level is at 0.0699 eV. The settings and the last cycles are below, and then, as a sample of VASP's projections, those of the highest filled band at the first k-point. The atoms are 4 Br, 2 Hg, in that order.

```
ENCUT = 500
ISMEAR = 0
SIGMA = 0.03
METAGGA = LAK
LORBIT = 1
RWIGS = 1.2 1.32

       N       E                     dE             d eps       ncg     rms          rms(c)
DAV:   7     0.183135757162E+03   -0.12233E-04   -0.69915E-05  2657   0.509E-02    0.308E-02
DAV:   8     0.183135757263E+03    0.10057E-06   -0.54433E-06  2114   0.194E-02
   1 F= 0.18313576E+03 E0= 0.18313576E+03  d E =-.344960E-45

band    34 # energy    0.03255455 # occ.  2.00000000
ion      s     py     pz     px    dxy    dyz    dz2    dxz  x2-y2  fy3x2   fxyz   fyz2    fz3   fxz2   fzx2    fx3    tot
    1  0.002  0.109  0.005  0.000  0.000  0.000  0.000  0.000  0.000  0.000  0.000  0.000  0.000  0.000  0.000  0.000  0.117
    2  0.002  0.109  0.005  0.000  0.000  0.000  0.000  0.000  0.000  0.000  0.000  0.000  0.000  0.000  0.000  0.000  0.117
    3  0.001  0.125  0.031  0.000  0.000  0.000  0.000  0.000  0.000  0.000  0.000  0.000  0.000  0.000  0.000  0.000  0.157
    4  0.001  0.125  0.031  0.000  0.000  0.000  0.000  0.000  0.000  0.000  0.000  0.000  0.000  0.000  0.000  0.000  0.157
    5  0.024  0.000  0.000  0.000  0.000  0.023  0.016  0.000  0.005  0.000  0.000  0.000  0.000  0.000  0.000  0.000  0.069
    6  0.024  0.000  0.000  0.000  0.000  0.023  0.016  0.000  0.005  0.000  0.000  0.000  0.000  0.000  0.000  0.000  0.069
tot    0.055  0.470  0.072  0.000  0.000  0.047  0.032  0.000  0.010  0.000  0.000  0.000  0.000  0.000  0.000  0.000  0.686
```

The filled states of r²SCAN, per eV and atom, summed from VASP's projections with a Gaussian of standard deviation 0.15 eV, and the two spectra in barns per eV and atom, are below. Rows with next to no filled states are left out.

| Binding energy (eV) | Br s | Br p | Br d | Hg s | Hg p | Hg d | At 1.5 keV | At 6 keV |
| --- | --- | --- | --- | --- | --- | --- | --- | --- |
| -0.4 | 0.000 | 0.003 | 0.000 | 0.000 | 0.000 | 0.000 | 89.5 | 2.79 |
| -0.2 | 0.000 | 0.074 | 0.000 | 0.003 | 0.000 | 0.012 | 339 | 10.5 |
| 0.0 | 0.000 | 0.432 | 0.000 | 0.016 | 0.001 | 0.070 | 797 | 24.6 |
| 0.2 | 0.001 | 0.824 | 0.001 | 0.026 | 0.002 | 0.125 | 1270 | 38.9 |
| 0.4 | 0.002 | 0.966 | 0.001 | 0.018 | 0.004 | 0.118 | 1560 | 47.1 |
| 0.6 | 0.003 | 1.096 | 0.001 | 0.010 | 0.007 | 0.111 | 1630 | 48.7 |
| 0.8 | 0.003 | 1.041 | 0.001 | 0.007 | 0.009 | 0.096 | 1470 | 43.8 |
| 1.0 | 0.002 | 0.703 | 0.001 | 0.004 | 0.009 | 0.062 | 1130 | 33.8 |
| 1.2 | 0.002 | 0.401 | 0.001 | 0.002 | 0.009 | 0.040 | 818 | 24.6 |
| 1.4 | 0.002 | 0.366 | 0.001 | 0.003 | 0.014 | 0.038 | 690 | 21.1 |
| 1.6 | 0.003 | 0.437 | 0.001 | 0.004 | 0.023 | 0.035 | 722 | 22.4 |
| 1.8 | 0.005 | 0.543 | 0.002 | 0.004 | 0.034 | 0.030 | 797 | 24.8 |
| 2.0 | 0.005 | 0.593 | 0.002 | 0.004 | 0.043 | 0.027 | 812 | 25.3 |
| 2.2 | 0.004 | 0.471 | 0.001 | 0.002 | 0.037 | 0.024 | 739 | 23.1 |
| 2.4 | 0.003 | 0.409 | 0.001 | 0.002 | 0.034 | 0.022 | 623 | 19.6 |
| 2.6 | 0.003 | 0.349 | 0.001 | 0.002 | 0.030 | 0.016 | 468 | 14.8 |
| 2.8 | 0.002 | 0.147 | 0.000 | 0.001 | 0.014 | 0.006 | 290 | 9.45 |
| 3.0 | 0.001 | 0.030 | 0.000 | 0.004 | 0.003 | 0.003 | 233 | 8.89 |
| 3.2 | 0.006 | 0.054 | 0.000 | 0.045 | 0.000 | 0.030 | 452 | 19.3 |
| 3.4 | 0.020 | 0.259 | 0.002 | 0.223 | 0.001 | 0.155 | 823 | 35.6 |
| 3.6 | 0.021 | 0.327 | 0.002 | 0.282 | 0.001 | 0.204 | 898 | 38.8 |
| 3.8 | 0.005 | 0.096 | 0.001 | 0.083 | 0.000 | 0.063 | 558 | 24.1 |
| 4.0 | 0.000 | 0.006 | 0.000 | 0.006 | 0.000 | 0.004 | 196 | 8.45 |
| 4.8 | 0.000 | 0.000 | 0.000 | 0.000 | 0.000 | 0.025 | 1010 | 38.1 |
| 5.0 | 0.001 | 0.004 | 0.000 | 0.000 | 0.000 | 0.581 | 3310 | 125 |
| 5.2 | 0.006 | 0.020 | 0.001 | 0.001 | 0.000 | 2.631 | 6420 | 242 |
| 5.4 | 0.005 | 0.041 | 0.002 | 0.002 | 0.000 | 2.936 | 8150 | 307 |
| 5.6 | 0.003 | 0.083 | 0.005 | 0.003 | 0.001 | 2.698 | 7780 | 293 |
| 5.8 | 0.003 | 0.076 | 0.006 | 0.004 | 0.001 | 2.030 | 6050 | 227 |
| 6.0 | 0.018 | 0.084 | 0.005 | 0.009 | 0.000 | 0.817 | 4210 | 158 |
| 6.2 | 0.050 | 0.199 | 0.010 | 0.022 | 0.000 | 1.088 | 3130 | 118 |
| 6.4 | 0.030 | 0.126 | 0.007 | 0.012 | 0.000 | 0.695 | 2110 | 79.5 |
| 6.6 | 0.004 | 0.017 | 0.001 | 0.001 | 0.000 | 0.099 | 947 | 35.6 |
| 6.8 | 0.000 | 0.001 | 0.000 | 0.000 | 0.000 | 0.003 | 248 | 9.3 |
| 13.4 | 0.007 | 0.000 | 0.000 | 0.000 | 0.000 | 0.000 | 189 | 11.3 |
| 13.6 | 0.194 | 0.000 | 0.000 | 0.000 | 0.002 | 0.001 | 692 | 41.5 |
| 13.8 | 1.136 | 0.003 | 0.000 | 0.002 | 0.010 | 0.010 | 1490 | 88.9 |
| 14.0 | 1.733 | 0.005 | 0.000 | 0.010 | 0.011 | 0.030 | 1960 | 117 |
| 14.2 | 1.201 | 0.005 | 0.000 | 0.017 | 0.003 | 0.033 | 1670 | 99 |
| 14.4 | 0.492 | 0.002 | 0.000 | 0.010 | 0.001 | 0.014 | 956 | 56.7 |
| 14.6 | 0.094 | 0.000 | 0.000 | 0.002 | 0.000 | 0.002 | 372 | 22 |
| 14.8 | 0.006 | 0.000 | 0.000 | 0.000 | 0.000 | 0.000 | 95.4 | 5.66 |

The peaks at 1.5 keV are below. A peak's place in LAK is the energy that has the same share of the electrons above it.

| Phase | Binding energy (eV) | In LAK (eV) | Height (b/eV per atom) | Made of |
| --- | --- | --- | --- | --- |
| HgBr2 | 0.6 ± <0.1 | 0.6 | 1630 | Br p 78%, Hg d 20% |
| HgBr2 | 3.5 ± 0.1 | 3.4 | 922 | Hg d 46%, Br p 31%, Hg s 20% |
| HgBr2 | 5.5 ± <0.1 | 5.5 | 8200 | Hg d 99% |
| HgBr2 | 14.0 ± <0.1 | 14.0 | 1960 | Br s 95% |

### NaBr, a competing phase

In r²SCAN, on a 8×8×8 mesh, the highest filled level is at -0.9056 eV. The settings and the last cycles are below, and then, as a sample of VASP's projections, those of the highest filled band at the first k-point. The atoms are 1 Na, 1 Br, in that order.

```
ENCUT = 500
ISMEAR = 0
SIGMA = 0.03
METAGGA = R2SCAN
LORBIT = 1
RWIGS = 1.45 1.2

       N       E                     dE             d eps       ncg     rms          rms(c)
DAV:   6    -0.204461857805E+02   -0.62540E-05   -0.18645E-07  1136   0.342E-03    0.951E-04
DAV:   7    -0.204461861978E+02   -0.41723E-06   -0.10001E-07   528   0.255E-03
   1 F= -.20446186E+02 E0= -.20446186E+02  d E =-.154737E-29

band     7 # energy   -0.90558389 # occ.  2.00000000
ion      s     py     pz     px    dxy    dyz    dz2    dxz  x2-y2    tot
    1  0.000  0.007  0.000  0.007  0.000  0.000  0.000  0.000  0.000  0.013
    2  0.000  0.309  0.000  0.315  0.000  0.000  0.000  0.000  0.000  0.624
tot    0.000  0.316  0.000  0.321  0.000  0.000  0.000  0.000  0.000  0.637
```

In LAK, on a 8×8×8 mesh, the highest filled level is at -0.9052 eV. The settings and the last cycles are below, and then, as a sample of VASP's projections, those of the highest filled band at the first k-point. The atoms are 1 Na, 1 Br, in that order.

```
ENCUT = 500
ISMEAR = 0
SIGMA = 0.03
METAGGA = LAK
LORBIT = 1
RWIGS = 1.45 1.2

       N       E                     dE             d eps       ncg     rms          rms(c)
DAV:   7     0.130871389840E+02    0.10431E-04   -0.32416E-07   832   0.433E-03    0.474E-04
DAV:   8     0.130871397072E+02    0.72314E-06   -0.14452E-08   672   0.103E-03
   1 F= 0.13087140E+02 E0= 0.13087140E+02  d E =-.399997E-26

band     7 # energy   -0.90520475 # occ.  2.00000000
ion      s     py     pz     px    dxy    dyz    dz2    dxz  x2-y2    tot
    1  0.000  0.007  0.000  0.007  0.000  0.000  0.000  0.000  0.000  0.013
    2  0.000  0.311  0.000  0.311  0.000  0.000  0.000  0.000  0.000  0.621
tot    0.000  0.317  0.000  0.317  0.000  0.000  0.000  0.000  0.000  0.634
```

The filled states of r²SCAN, per eV and atom, summed from VASP's projections with a Gaussian of standard deviation 0.15 eV, and the two spectra in barns per eV and atom, are below. Rows with next to no filled states are left out.

| Binding energy (eV) | Na s | Na p | Na d | Br s | Br p | At 1.5 keV | At 6 keV |
| --- | --- | --- | --- | --- | --- | --- | --- |
| -0.4 | 0.000 | 0.000 | 0.000 | 0.000 | 0.001 | 38.9 | 1.05 |
| -0.2 | 0.000 | 0.001 | 0.000 | 0.000 | 0.036 | 178 | 4.81 |
| 0.0 | 0.000 | 0.004 | 0.004 | 0.000 | 0.279 | 523 | 14.2 |
| 0.2 | 0.001 | 0.012 | 0.018 | 0.000 | 0.857 | 1030 | 28 |
| 0.4 | 0.003 | 0.025 | 0.029 | 0.001 | 1.367 | 1430 | 38.8 |
| 0.6 | 0.007 | 0.035 | 0.023 | 0.001 | 1.301 | 1460 | 39.6 |
| 0.8 | 0.009 | 0.033 | 0.012 | 0.001 | 0.926 | 1190 | 32.3 |
| 1.0 | 0.010 | 0.025 | 0.007 | 0.002 | 0.610 | 869 | 23.5 |
| 1.2 | 0.012 | 0.019 | 0.005 | 0.002 | 0.439 | 665 | 18.1 |
| 1.4 | 0.019 | 0.015 | 0.004 | 0.003 | 0.396 | 642 | 17.5 |
| 1.6 | 0.038 | 0.024 | 0.006 | 0.004 | 0.621 | 729 | 19.8 |
| 1.8 | 0.047 | 0.029 | 0.007 | 0.003 | 0.712 | 710 | 19.3 |
| 2.0 | 0.030 | 0.012 | 0.003 | 0.001 | 0.359 | 488 | 13.2 |
| 2.2 | 0.011 | 0.002 | 0.001 | 0.000 | 0.096 | 225 | 6.1 |
| 2.4 | 0.001 | 0.000 | 0.000 | 0.000 | 0.011 | 69.3 | 1.88 |
| 12.4 | 0.000 | 0.000 | 0.000 | 0.001 | 0.000 | 88.1 | 5.31 |
| 12.6 | 0.000 | 0.000 | 0.000 | 0.049 | 0.000 | 415 | 25 |
| 12.8 | 0.001 | 0.004 | 0.002 | 0.655 | 0.000 | 1090 | 65.6 |
| 13.0 | 0.003 | 0.010 | 0.005 | 1.719 | 0.000 | 1600 | 96.6 |
| 13.2 | 0.004 | 0.006 | 0.002 | 1.068 | 0.000 | 1350 | 81.2 |
| 13.4 | 0.002 | 0.001 | 0.000 | 0.220 | 0.000 | 661 | 39.8 |
| 13.6 | 0.000 | 0.000 | 0.000 | 0.017 | 0.000 | 193 | 11.7 |
| 21.6 | 0.000 | 0.001 | 0.000 | 0.000 | 0.000 | 78.9 | 0.513 |
| 21.8 | 0.000 | 0.095 | 0.000 | 0.000 | 0.000 | 425 | 2.76 |
| 22.0 | 0.000 | 2.049 | 0.000 | 0.000 | 0.000 | 1230 | 8.02 |
| 22.2 | 0.000 | 7.517 | 0.000 | 0.001 | 0.000 | 1940 | 12.6 |
| 22.4 | 0.000 | 4.667 | 0.000 | 0.001 | 0.000 | 1640 | 10.7 |
| 22.6 | 0.000 | 0.491 | 0.000 | 0.000 | 0.000 | 752 | 4.89 |
| 22.8 | 0.000 | 0.009 | 0.000 | 0.000 | 0.000 | 186 | 1.21 |

The peaks at 1.5 keV are below. A peak's place in LAK is the energy that has the same share of the electrons above it.

| Phase | Binding energy (eV) | In LAK (eV) | Height (b/eV per atom) | Made of |
| --- | --- | --- | --- | --- |
| NaBr | 0.5 ± <0.1 | 0.5 | 1500 | Br p 100% |
| NaBr | 1.7 ± <0.1 | 1.7 | 746 | Br p 97% |
| NaBr | 13.0 ± <0.1 | 13.0 | 1600 | Br s 100% |
| NaBr | 22.2 ± 0.1 | 22.3 | 1940 | Na p 100% |

### CuBr, a competing phase

In r²SCAN, on a 8×8×8 mesh, the highest filled level is at 2.7303 eV. The settings and the last cycles are below, and then, as a sample of VASP's projections, those of the highest filled band at the first k-point. The atoms are 1 Cu, 1 Br, in that order.

```
ENCUT = 500
ISMEAR = 0
SIGMA = 0.03
METAGGA = R2SCAN
LORBIT = 1
RWIGS = 1.32 1.2

       N       E                     dE             d eps       ncg     rms          rms(c)
DAV:   6    -0.247852599155E+02    0.14676E-04   -0.34484E-05  1448   0.710E-02    0.108E-02
DAV:   7    -0.247852597771E+02    0.13836E-06   -0.78587E-06  1176   0.224E-02
   1 F= -.24785260E+02 E0= -.24785260E+02  d E =-.607140E-11

band     9 # energy    2.73026587 # occ.  1.99999999
ion      s     py     pz     px    dxy    dyz    dz2    dxz  x2-y2  fy3x2   fxyz   fyz2    fz3   fxz2   fzx2    fx3    tot
    1  0.000  0.004  0.000  0.004  0.000  0.350  0.000  0.349  0.000  0.001  0.000  0.000  0.000  0.000  0.000  0.001  0.709
    2  0.000  0.104  0.000  0.104  0.000  0.000  0.000  0.000  0.000  0.000  0.000  0.000  0.000  0.000  0.000  0.000  0.210
tot    0.000  0.108  0.000  0.109  0.000  0.350  0.000  0.350  0.000  0.001  0.000  0.000  0.000  0.000  0.000  0.001  0.919
```

In LAK, on a 8×8×8 mesh, the highest filled level is at 3.0375 eV. The settings and the last cycles are below, and then, as a sample of VASP's projections, those of the highest filled band at the first k-point. The atoms are 1 Cu, 1 Br, in that order.

```
ENCUT = 500
ISMEAR = 0
SIGMA = 0.03
METAGGA = LAK
LORBIT = 1
RWIGS = 1.32 1.2

       N       E                     dE             d eps       ncg     rms          rms(c)
DAV:   8     0.280303288008E+02   -0.10014E-04   -0.19756E-06   720   0.254E-02    0.842E-04
DAV:   9     0.280303300385E+02    0.12377E-05   -0.17076E-07   712   0.623E-03
   1 F= 0.28030330E+02 E0= 0.28030330E+02  d E =-.158387E-17

band     9 # energy    3.03752990 # occ.  2.00000000
ion      s     py     pz     px    dxy    dyz    dz2    dxz  x2-y2  fy3x2   fxyz   fyz2    fz3   fxz2   fzx2    fx3    tot
    1  0.000  0.000  0.008  0.000  0.687  0.014  0.000  0.014  0.000  0.000  0.000  0.000  0.002  0.000  0.000  0.000  0.726
    2  0.000  0.004  0.188  0.004  0.001  0.000  0.000  0.000  0.000  0.000  0.000  0.000  0.000  0.000  0.000  0.000  0.196
tot    0.000  0.004  0.196  0.004  0.687  0.014  0.000  0.014  0.000  0.000  0.000  0.000  0.002  0.000  0.000  0.000  0.922
```

The filled states of r²SCAN, per eV and atom, summed from VASP's projections with a Gaussian of standard deviation 0.15 eV, and the two spectra in barns per eV and atom, are below. Rows with next to no filled states are left out.

| Binding energy (eV) | Cu s | Cu p | Cu d | Cu f | Br s | Br p | Br d | Br f | At 1.5 keV | At 6 keV |
| --- | --- | --- | --- | --- | --- | --- | --- | --- | --- | --- |
| -0.4 | 0.000 | 0.000 | 0.001 | 0.000 | 0.000 | 0.000 | 0.000 | 0.000 | 15.5 | 0.175 |
| -0.2 | 0.000 | 0.000 | 0.018 | 0.000 | 0.000 | 0.005 | 0.000 | 0.000 | 67.7 | 0.751 |
| 0.0 | 0.000 | 0.002 | 0.119 | 0.000 | 0.000 | 0.031 | 0.000 | 0.000 | 202 | 2.17 |
| 0.2 | 0.001 | 0.007 | 0.339 | 0.001 | 0.001 | 0.076 | 0.001 | 0.000 | 450 | 4.66 |
| 0.4 | 0.005 | 0.016 | 0.724 | 0.001 | 0.003 | 0.134 | 0.002 | 0.000 | 817 | 7.97 |
| 0.6 | 0.007 | 0.028 | 1.228 | 0.002 | 0.004 | 0.181 | 0.004 | 0.001 | 1260 | 11.4 |
| 0.8 | 0.011 | 0.038 | 1.869 | 0.002 | 0.007 | 0.199 | 0.007 | 0.001 | 1670 | 13.7 |
| 1.0 | 0.013 | 0.036 | 2.184 | 0.001 | 0.008 | 0.155 | 0.007 | 0.002 | 1960 | 14.5 |
| 1.2 | 0.016 | 0.026 | 2.350 | 0.001 | 0.009 | 0.089 | 0.009 | 0.003 | 2290 | 14.7 |
| 1.4 | 0.018 | 0.017 | 3.207 | 0.001 | 0.007 | 0.044 | 0.015 | 0.004 | 2820 | 15.7 |
| 1.6 | 0.015 | 0.011 | 4.972 | 0.000 | 0.003 | 0.022 | 0.032 | 0.005 | 3120 | 15.9 |
| 1.8 | 0.006 | 0.008 | 3.722 | 0.000 | 0.001 | 0.010 | 0.031 | 0.003 | 2490 | 12.2 |
| 2.0 | 0.001 | 0.003 | 0.885 | 0.000 | 0.000 | 0.002 | 0.009 | 0.001 | 1270 | 6.12 |
| 2.2 | 0.000 | 0.000 | 0.052 | 0.000 | 0.000 | 0.000 | 0.001 | 0.000 | 391 | 1.87 |
| 2.4 | 0.000 | 0.000 | 0.001 | 0.000 | 0.000 | 0.000 | 0.000 | 0.000 | 70.1 | 0.335 |
| 4.2 | 0.000 | 0.000 | 0.003 | 0.000 | 0.000 | 0.006 | 0.000 | 0.000 | 192 | 4.28 |
| 4.4 | 0.000 | 0.011 | 0.077 | 0.001 | 0.000 | 0.172 | 0.000 | 0.000 | 703 | 15.8 |
| 4.6 | 0.002 | 0.078 | 0.441 | 0.007 | 0.000 | 1.071 | 0.003 | 0.000 | 1480 | 33.5 |
| 4.8 | 0.010 | 0.135 | 0.580 | 0.010 | 0.001 | 1.626 | 0.004 | 0.000 | 1860 | 42.8 |
| 5.0 | 0.018 | 0.083 | 0.270 | 0.005 | 0.001 | 0.915 | 0.002 | 0.000 | 1530 | 35.9 |
| 5.2 | 0.023 | 0.046 | 0.123 | 0.003 | 0.001 | 0.502 | 0.001 | 0.000 | 998 | 24.1 |
| 5.4 | 0.025 | 0.037 | 0.087 | 0.002 | 0.002 | 0.403 | 0.001 | 0.000 | 666 | 16.7 |
| 5.6 | 0.023 | 0.025 | 0.062 | 0.001 | 0.003 | 0.289 | 0.001 | 0.000 | 513 | 13.4 |
| 5.8 | 0.040 | 0.011 | 0.037 | 0.001 | 0.003 | 0.210 | 0.001 | 0.000 | 524 | 14.7 |
| 6.0 | 0.123 | 0.018 | 0.046 | 0.004 | 0.005 | 0.455 | 0.002 | 0.000 | 690 | 20.3 |
| 6.2 | 0.190 | 0.028 | 0.051 | 0.005 | 0.005 | 0.670 | 0.002 | 0.000 | 782 | 23.3 |
| 6.4 | 0.122 | 0.019 | 0.027 | 0.003 | 0.002 | 0.427 | 0.001 | 0.000 | 607 | 18.2 |
| 6.6 | 0.034 | 0.006 | 0.006 | 0.001 | 0.000 | 0.120 | 0.000 | 0.000 | 306 | 9.2 |
| 6.8 | 0.003 | 0.001 | 0.000 | 0.000 | 0.000 | 0.012 | 0.000 | 0.000 | 98.5 | 2.96 |
| 7.0 | 0.000 | 0.000 | 0.000 | 0.000 | 0.000 | 0.000 | 0.000 | 0.000 | 19.8 | 0.597 |
| 16.2 | 0.000 | 0.000 | 0.000 | 0.000 | 0.001 | 0.000 | 0.000 | 0.000 | 71.4 | 4.25 |
| 16.4 | 0.000 | 0.001 | 0.001 | 0.000 | 0.039 | 0.000 | 0.000 | 0.000 | 343 | 20.4 |
| 16.6 | 0.003 | 0.011 | 0.009 | 0.001 | 0.511 | 0.000 | 0.000 | 0.000 | 935 | 55.6 |
| 16.8 | 0.015 | 0.030 | 0.023 | 0.004 | 1.446 | 0.000 | 0.000 | 0.000 | 1480 | 87.9 |
| 17.0 | 0.022 | 0.020 | 0.015 | 0.004 | 1.149 | 0.000 | 0.000 | 0.000 | 1400 | 83.2 |
| 17.2 | 0.015 | 0.005 | 0.004 | 0.002 | 0.431 | 0.000 | 0.000 | 0.000 | 833 | 49.7 |
| 17.4 | 0.005 | 0.001 | 0.000 | 0.001 | 0.100 | 0.000 | 0.000 | 0.000 | 331 | 19.8 |
| 17.6 | 0.000 | 0.000 | 0.000 | 0.000 | 0.009 | 0.000 | 0.000 | 0.000 | 89.6 | 5.36 |

The peaks at 1.5 keV are below. A peak's place in LAK is the energy that has the same share of the electrons above it.

| Phase | Binding energy (eV) | In LAK (eV) | Height (b/eV per atom) | Made of |
| --- | --- | --- | --- | --- |
| CuBr | 1.6 ± <0.1 | 1.6 | 3120 | Cu d 98% |
| CuBr | 4.8 ± 0.1 | 4.9 | 1860 | Br p 79%, Cu d 18% |
| CuBr | 6.2 ± 0.1 | 6.3 | 782 | Br p 80%, Cu s 13% |
| CuBr | 16.9 ± 0.1 | 17.0 | 1530 | Br s 98% |

### PdBr2, a competing phase

In r²SCAN, on a 7×4×5 mesh, the highest filled level is at 1.5173 eV. The settings and the last cycles are below, and then, as a sample of VASP's projections, those of the highest filled band at the first k-point. The atoms are 4 Br, 2 Pd, in that order.

```
ENCUT = 500
ISMEAR = 0
SIGMA = 0.03
METAGGA = R2SCAN
LORBIT = 1
RWIGS = 1.2 1.39

       N       E                     dE             d eps       ncg     rms          rms(c)
DAV:   6    -0.984776872490E+02    0.45723E-04   -0.21264E-04  8229   0.260E-01    0.236E-02
DAV:   7    -0.984776845171E+02    0.27319E-05   -0.41303E-05  7246   0.740E-02
   1 F= -.98477685E+02 E0= -.98477685E+02  d E =-.464745E-26

band    32 # energy    1.51729889 # occ.  2.00000000
ion      s     py     pz     px    dxy    dyz    dz2    dxz  x2-y2  fy3x2   fxyz   fyz2    fz3   fxz2   fzx2    fx3    tot
    1  0.000  0.087  0.000  0.003  0.000  0.000  0.000  0.000  0.000  0.000  0.000  0.000  0.000  0.000  0.000  0.000  0.091
    2  0.000  0.087  0.000  0.003  0.000  0.000  0.000  0.000  0.000  0.000  0.000  0.000  0.000  0.000  0.000  0.000  0.091
    3  0.000  0.087  0.000  0.003  0.000  0.000  0.000  0.000  0.000  0.000  0.000  0.000  0.000  0.000  0.000  0.000  0.091
    4  0.000  0.087  0.000  0.003  0.000  0.000  0.000  0.000  0.000  0.000  0.000  0.000  0.000  0.000  0.000  0.000  0.091
    5  0.006  0.000  0.000  0.000  0.002  0.032  0.028  0.001  0.154  0.000  0.000  0.000  0.000  0.000  0.000  0.000  0.222
    6  0.006  0.000  0.000  0.000  0.002  0.032  0.028  0.001  0.154  0.000  0.000  0.000  0.000  0.000  0.000  0.000  0.222
tot    0.012  0.349  0.000  0.011  0.005  0.065  0.055  0.002  0.308  0.000  0.000  0.000  0.000  0.000  0.000  0.000  0.807
```

In LAK, on a 7×4×5 mesh, the highest filled level is at 1.5760 eV. The settings and the last cycles are below, and then, as a sample of VASP's projections, those of the highest filled band at the first k-point. The atoms are 4 Br, 2 Pd, in that order.

```
ENCUT = 500
ISMEAR = 0
SIGMA = 0.03
METAGGA = LAK
LORBIT = 1
RWIGS = 1.2 1.39

       N       E                     dE             d eps       ncg     rms          rms(c)
DAV:   8     0.118895088168E+03   -0.14266E-04   -0.95797E-06  4269   0.467E-02    0.673E-03
DAV:   9     0.118895087489E+03   -0.67958E-06   -0.73298E-06  4197   0.483E-02
   1 F= 0.11889509E+03 E0= 0.11889509E+03  d E =-.151197E-23

band    32 # energy    1.57597752 # occ.  2.00000000
ion      s     py     pz     px    dxy    dyz    dz2    dxz  x2-y2  fy3x2   fxyz   fyz2    fz3   fxz2   fzx2    fx3    tot
    1  0.000  0.087  0.000  0.002  0.000  0.000  0.000  0.000  0.000  0.000  0.000  0.000  0.000  0.000  0.000  0.000  0.090
    2  0.000  0.087  0.000  0.002  0.000  0.000  0.000  0.000  0.000  0.000  0.000  0.000  0.000  0.000  0.000  0.000  0.090
    3  0.000  0.087  0.000  0.002  0.000  0.000  0.000  0.000  0.000  0.000  0.000  0.000  0.000  0.000  0.000  0.000  0.090
    4  0.000  0.087  0.000  0.002  0.000  0.000  0.000  0.000  0.000  0.000  0.000  0.000  0.000  0.000  0.000  0.000  0.090
    5  0.006  0.000  0.000  0.000  0.002  0.029  0.031  0.001  0.154  0.000  0.000  0.000  0.000  0.000  0.000  0.000  0.222
    6  0.006  0.000  0.000  0.000  0.002  0.029  0.031  0.001  0.154  0.000  0.000  0.000  0.000  0.000  0.000  0.000  0.222
tot    0.013  0.349  0.000  0.009  0.004  0.058  0.061  0.001  0.308  0.000  0.000  0.000  0.000  0.000  0.000  0.000  0.805
```

The filled states of r²SCAN, per eV and atom, summed from VASP's projections with a Gaussian of standard deviation 0.15 eV, and the two spectra in barns per eV and atom, are below. Rows with next to no filled states are left out.

| Binding energy (eV) | Br s | Br p | Br d | Pd s | Pd p | Pd d | Pd f | At 1.5 keV | At 6 keV |
| --- | --- | --- | --- | --- | --- | --- | --- | --- | --- |
| -0.2 | 0.000 | 0.004 | 0.000 | 0.000 | 0.000 | 0.008 | 0.000 | 160 | 2.49 |
| 0.0 | 0.000 | 0.049 | 0.000 | 0.004 | 0.000 | 0.107 | 0.000 | 580 | 8.92 |
| 0.2 | 0.001 | 0.230 | 0.002 | 0.018 | 0.001 | 0.538 | 0.001 | 1340 | 20.5 |
| 0.4 | 0.001 | 0.459 | 0.003 | 0.031 | 0.002 | 1.076 | 0.002 | 2070 | 31.3 |
| 0.6 | 0.001 | 0.422 | 0.004 | 0.026 | 0.004 | 1.115 | 0.002 | 2300 | 34.4 |
| 0.8 | 0.002 | 0.297 | 0.004 | 0.018 | 0.006 | 0.889 | 0.003 | 2160 | 31.5 |
| 1.0 | 0.002 | 0.235 | 0.004 | 0.013 | 0.007 | 0.878 | 0.003 | 2050 | 29.3 |
| 1.2 | 0.002 | 0.254 | 0.005 | 0.013 | 0.012 | 0.991 | 0.003 | 2110 | 30.1 |
| 1.4 | 0.003 | 0.321 | 0.006 | 0.011 | 0.017 | 1.035 | 0.005 | 2160 | 31.6 |
| 1.6 | 0.002 | 0.391 | 0.006 | 0.006 | 0.019 | 0.891 | 0.006 | 2020 | 31.1 |
| 1.8 | 0.002 | 0.458 | 0.005 | 0.003 | 0.020 | 0.634 | 0.007 | 1710 | 28 |
| 2.0 | 0.003 | 0.379 | 0.004 | 0.003 | 0.016 | 0.421 | 0.005 | 1350 | 23.4 |
| 2.2 | 0.003 | 0.292 | 0.003 | 0.003 | 0.014 | 0.315 | 0.004 | 1100 | 20 |
| 2.4 | 0.002 | 0.359 | 0.004 | 0.001 | 0.018 | 0.307 | 0.004 | 1010 | 19.1 |
| 2.6 | 0.002 | 0.361 | 0.003 | 0.001 | 0.019 | 0.253 | 0.004 | 1020 | 19.7 |
| 2.8 | 0.004 | 0.401 | 0.004 | 0.004 | 0.022 | 0.298 | 0.005 | 1080 | 21.2 |
| 3.0 | 0.005 | 0.464 | 0.004 | 0.005 | 0.024 | 0.337 | 0.005 | 1120 | 22.5 |
| 3.2 | 0.005 | 0.444 | 0.003 | 0.003 | 0.026 | 0.251 | 0.004 | 1070 | 22.3 |
| 3.4 | 0.005 | 0.444 | 0.003 | 0.004 | 0.032 | 0.205 | 0.003 | 1010 | 21.6 |
| 3.6 | 0.006 | 0.439 | 0.003 | 0.004 | 0.035 | 0.207 | 0.003 | 964 | 21 |
| 3.8 | 0.006 | 0.417 | 0.003 | 0.006 | 0.035 | 0.193 | 0.002 | 920 | 20.1 |
| 4.0 | 0.006 | 0.360 | 0.004 | 0.011 | 0.027 | 0.191 | 0.002 | 893 | 19.1 |
| 4.2 | 0.007 | 0.319 | 0.004 | 0.016 | 0.018 | 0.210 | 0.001 | 969 | 19.8 |
| 4.4 | 0.012 | 0.359 | 0.006 | 0.018 | 0.010 | 0.352 | 0.001 | 1210 | 23.5 |
| 4.6 | 0.016 | 0.510 | 0.009 | 0.026 | 0.008 | 0.572 | 0.001 | 1450 | 27.7 |
| 4.8 | 0.012 | 0.504 | 0.008 | 0.041 | 0.008 | 0.466 | 0.001 | 1430 | 28.3 |
| 5.0 | 0.011 | 0.464 | 0.006 | 0.059 | 0.008 | 0.311 | 0.001 | 1160 | 24.4 |
| 5.2 | 0.010 | 0.298 | 0.004 | 0.047 | 0.004 | 0.180 | 0.000 | 813 | 18 |
| 5.4 | 0.007 | 0.179 | 0.002 | 0.031 | 0.002 | 0.105 | 0.000 | 497 | 11.4 |
| 5.6 | 0.003 | 0.087 | 0.001 | 0.015 | 0.001 | 0.051 | 0.000 | 263 | 6.12 |
| 5.8 | 0.001 | 0.026 | 0.000 | 0.005 | 0.000 | 0.016 | 0.000 | 113 | 2.63 |
| 6.0 | 0.000 | 0.004 | 0.000 | 0.001 | 0.000 | 0.002 | 0.000 | 35.9 | 0.839 |
| 14.6 | 0.012 | 0.000 | 0.000 | 0.000 | 0.000 | 0.000 | 0.000 | 232 | 13.6 |
| 14.8 | 0.269 | 0.001 | 0.000 | 0.000 | 0.004 | 0.007 | 0.001 | 770 | 45.2 |
| 15.0 | 1.257 | 0.003 | 0.000 | 0.002 | 0.017 | 0.032 | 0.004 | 1490 | 87.5 |
| 15.2 | 1.538 | 0.005 | 0.000 | 0.006 | 0.024 | 0.031 | 0.005 | 1770 | 104 |
| 15.4 | 0.876 | 0.004 | 0.000 | 0.013 | 0.013 | 0.012 | 0.002 | 1440 | 85.1 |
| 15.6 | 0.595 | 0.004 | 0.000 | 0.019 | 0.005 | 0.009 | 0.001 | 941 | 55.7 |
| 15.8 | 0.308 | 0.002 | 0.000 | 0.012 | 0.001 | 0.005 | 0.000 | 520 | 30.8 |
| 16.0 | 0.069 | 0.000 | 0.000 | 0.003 | 0.000 | 0.001 | 0.000 | 218 | 12.9 |
| 16.2 | 0.005 | 0.000 | 0.000 | 0.000 | 0.000 | 0.000 | 0.000 | 61.6 | 3.66 |

The peaks at 1.5 keV are below. A peak's place in LAK is the energy that has the same share of the electrons above it.

| Phase | Binding energy (eV) | In LAK (eV) | Height (b/eV per atom) | Made of |
| --- | --- | --- | --- | --- |
| PdBr2 | 0.6 ± <0.1 | 0.6 | 2300 | Pd d 78%, Br p 21% |
| PdBr2 | 4.7 ± 0.1 | 4.6 | 1470 | Pd d 56%, Br p 41% |
| PdBr2 | 15.2 ± 0.1 | 15.1 | 1770 | Br s 96% |

### CaBr2, a competing phase

In r²SCAN, on a 8×8×5 mesh, the highest filled level is at 0.0189 eV. The settings and the last cycles are below, and then, as a sample of VASP's projections, those of the highest filled band at the first k-point. The atoms are 1 Ca, 2 Br, in that order.

```
ENCUT = 500
ISMEAR = 0
SIGMA = 0.03
METAGGA = R2SCAN
LORBIT = 1
RWIGS = 1.45 1.2

       N       E                     dE             d eps       ncg     rms          rms(c)
DAV:   6    -0.454306574396E+02    0.10043E-04   -0.50312E-05  6532   0.694E-02    0.111E-02
DAV:   7    -0.454306593237E+02   -0.18841E-05   -0.50139E-06  3996   0.146E-02
   1 F= -.45430659E+02 E0= -.45430659E+02  d E =-.142367E-20

band    12 # energy    0.01891366 # occ.  2.00000000
ion      s     py     pz     px    dxy    dyz    dz2    dxz  x2-y2    tot
    1  0.000  0.000  0.003  0.000  0.000  0.000  0.000  0.000  0.000  0.003
    2  0.001  0.000  0.323  0.000  0.000  0.000  0.000  0.000  0.000  0.323
    3  0.001  0.000  0.323  0.000  0.000  0.000  0.000  0.000  0.000  0.323
tot    0.001  0.000  0.649  0.000  0.000  0.000  0.000  0.000  0.000  0.650
```

In LAK, on a 8×8×5 mesh, the highest filled level is at 0.0381 eV. The settings and the last cycles are below, and then, as a sample of VASP's projections, those of the highest filled band at the first k-point. The atoms are 1 Ca, 2 Br, in that order.

```
ENCUT = 500
ISMEAR = 0
SIGMA = 0.03
METAGGA = LAK
LORBIT = 1
RWIGS = 1.45 1.2

       N       E                     dE             d eps       ncg     rms          rms(c)
DAV:   7     0.253172784074E+02   -0.99014E-05   -0.29044E-05  5116   0.597E-02    0.775E-03
DAV:   8     0.253172787660E+02    0.35855E-06   -0.16386E-06  3292   0.137E-02
   1 F= 0.25317279E+02 E0= 0.25317279E+02  d E =-.656244E-41

band    12 # energy    0.03810390 # occ.  2.00000000
ion      s     py     pz     px    dxy    dyz    dz2    dxz  x2-y2    tot
    1  0.000  0.000  0.003  0.000  0.000  0.000  0.000  0.000  0.000  0.003
    2  0.001  0.000  0.321  0.000  0.000  0.000  0.000  0.000  0.000  0.322
    3  0.001  0.000  0.321  0.000  0.000  0.000  0.000  0.000  0.000  0.322
tot    0.001  0.000  0.645  0.000  0.000  0.000  0.000  0.000  0.000  0.647
```

The filled states of r²SCAN, per eV and atom, summed from VASP's projections with a Gaussian of standard deviation 0.15 eV, and the two spectra in barns per eV and atom, are below. Rows with next to no filled states are left out.

| Binding energy (eV) | Ca s | Ca p | Ca d | Br s | Br p | At 1.5 keV | At 6 keV |
| --- | --- | --- | --- | --- | --- | --- | --- |
| -0.2 | 0.000 | 0.000 | 0.000 | 0.000 | 0.007 | 42.3 | 1.15 |
| 0.0 | 0.000 | 0.000 | 0.000 | 0.000 | 0.057 | 153 | 4.14 |
| 0.2 | 0.000 | 0.002 | 0.003 | 0.001 | 0.223 | 407 | 11 |
| 0.4 | 0.000 | 0.008 | 0.012 | 0.002 | 0.602 | 823 | 22.3 |
| 0.6 | 0.001 | 0.015 | 0.032 | 0.003 | 1.083 | 1280 | 34.7 |
| 0.8 | 0.002 | 0.022 | 0.051 | 0.005 | 1.376 | 1610 | 43.4 |
| 1.0 | 0.003 | 0.022 | 0.065 | 0.003 | 1.353 | 1720 | 46.5 |
| 1.2 | 0.004 | 0.024 | 0.084 | 0.002 | 1.439 | 1620 | 43.9 |
| 1.4 | 0.005 | 0.020 | 0.056 | 0.002 | 1.043 | 1320 | 35.7 |
| 1.6 | 0.006 | 0.016 | 0.025 | 0.003 | 0.602 | 1010 | 27.4 |
| 1.8 | 0.010 | 0.018 | 0.019 | 0.005 | 0.591 | 928 | 25.3 |
| 2.0 | 0.025 | 0.025 | 0.023 | 0.008 | 0.875 | 989 | 27.1 |
| 2.2 | 0.036 | 0.016 | 0.020 | 0.008 | 0.819 | 895 | 24.7 |
| 2.4 | 0.024 | 0.004 | 0.010 | 0.003 | 0.403 | 590 | 16.3 |
| 2.6 | 0.009 | 0.001 | 0.003 | 0.001 | 0.129 | 275 | 7.63 |
| 2.8 | 0.001 | 0.000 | 0.001 | 0.000 | 0.019 | 89.7 | 2.5 |
| 3.0 | 0.000 | 0.000 | 0.000 | 0.000 | 0.001 | 19.8 | 0.552 |
| 12.8 | 0.000 | 0.000 | 0.000 | 0.002 | 0.000 | 153 | 9.18 |
| 13.0 | 0.000 | 0.001 | 0.000 | 0.110 | 0.000 | 654 | 39.2 |
| 13.2 | 0.001 | 0.014 | 0.004 | 1.089 | 0.001 | 1560 | 93.9 |
| 13.4 | 0.003 | 0.027 | 0.008 | 2.247 | 0.002 | 2130 | 128 |
| 13.6 | 0.004 | 0.013 | 0.003 | 1.210 | 0.001 | 1680 | 101 |
| 13.8 | 0.002 | 0.002 | 0.000 | 0.269 | 0.000 | 796 | 47.8 |
| 14.0 | 0.000 | 0.000 | 0.000 | 0.027 | 0.000 | 234 | 14.1 |
| 14.2 | 0.000 | 0.000 | 0.000 | 0.001 | 0.000 | 43.8 | 2.63 |
| 20.2 | 0.000 | 0.011 | 0.000 | 0.000 | 0.000 | 394 | 4.95 |
| 20.4 | 0.000 | 0.473 | 0.000 | 0.001 | 0.000 | 1460 | 18.4 |
| 20.6 | 0.000 | 3.460 | 0.000 | 0.006 | 0.002 | 2950 | 37.1 |
| 20.8 | 0.000 | 4.484 | 0.000 | 0.010 | 0.003 | 3240 | 40.7 |
| 21.0 | 0.000 | 1.032 | 0.000 | 0.003 | 0.001 | 1930 | 24.3 |
| 21.2 | 0.000 | 0.042 | 0.000 | 0.000 | 0.000 | 624 | 7.86 |

The peaks at 1.5 keV are below. A peak's place in LAK is the energy that has the same share of the electrons above it.

| Phase | Binding energy (eV) | In LAK (eV) | Height (b/eV per atom) | Made of |
| --- | --- | --- | --- | --- |
| CaBr2 | 1.0 ± <0.1 | 1.0 | 1720 | Br p 99% |
| CaBr2 | 13.4 ± <0.1 | 13.4 | 2130 | Br s 99% |
| CaBr2 | 20.7 ± 0.2 | 20.9 | 3340 | Ca p 100% |

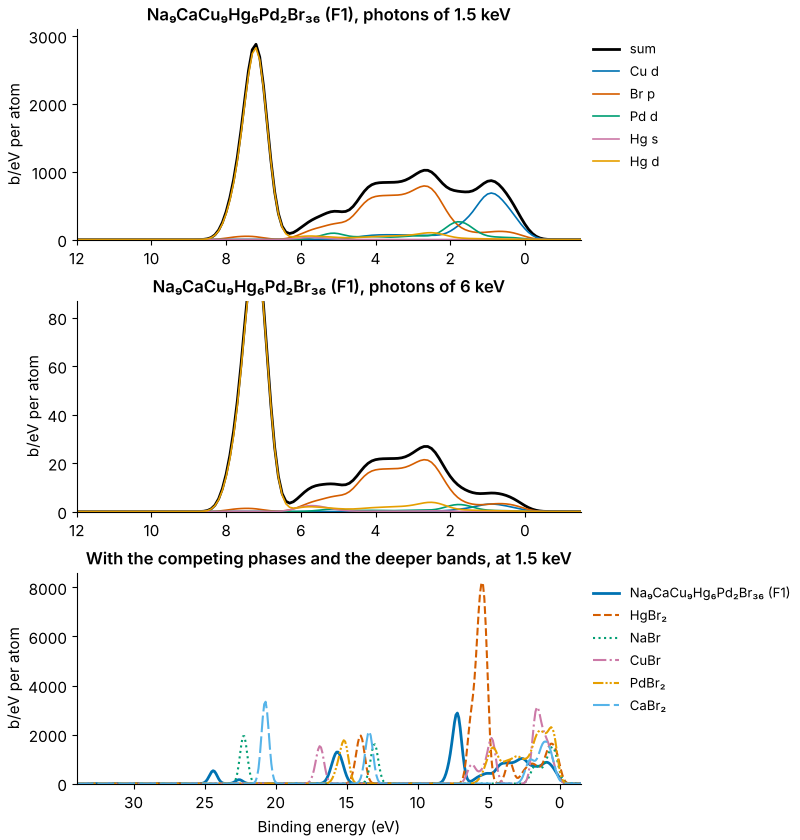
The valence photoemission of Na9CaCu9Hg6Pd2Br36 (F1) in r²SCAN without spin–orbit coupling, by orbital at two photon energies, and beside its competing phases. Each crystal's energies are counted from its own valence top, or Fermi level if it has no gap, and lines are drawn 0.6 eV wide. The first two panels are scaled to the upper band, so a deeper peak may run off them.

### Wall times

Each is the whole time from the start to the converged result. Like runs can differ several times over from one machine to another.

```
VASP, r²SCAN, valence states, Na9CaCu9Hg6Pd2Br36 (F1-1), 63 atoms, 500 eV, 3×3×2 k-points: 63.6 min on 16 virtual CPU cores (AMD EPYC)
VASP, LAK, valence states, Na9CaCu9Hg6Pd2Br36 (F1-1), 63 atoms, 500 eV, 3×3×2 k-points: 55.6 min on 16 virtual CPU cores (AMD EPYC)
VASP, r²SCAN, valence states, HgBr2, 6 atoms, 500 eV, 7×7×2 k-points: 0.67 min on 16 virtual CPU cores (AMD EPYC)
VASP, LAK, valence states, HgBr2, 6 atoms, 500 eV, 7×7×2 k-points: 0.87 min on 16 virtual CPU cores (AMD EPYC)
VASP, r²SCAN, valence states, NaBr, 2 atoms, 500 eV, 8×8×8 k-points: 0.23 min on 16 virtual CPU cores (AMD EPYC)
VASP, LAK, valence states, NaBr, 2 atoms, 500 eV, 8×8×8 k-points: 0.28 min on 16 virtual CPU cores (AMD EPYC)
VASP, r²SCAN, valence states, CuBr, 2 atoms, 500 eV, 8×8×8 k-points: 0.17 min on 16 virtual CPU cores (AMD EPYC)
VASP, LAK, valence states, CuBr, 2 atoms, 500 eV, 8×8×8 k-points: 0.28 min on 16 virtual CPU cores (AMD EPYC)
VASP, r²SCAN, valence states, PdBr2, 6 atoms, 500 eV, 7×4×5 k-points: 1.5 min on 16 virtual CPU cores (AMD EPYC)
VASP, LAK, valence states, PdBr2, 6 atoms, 500 eV, 7×4×5 k-points: 1.1 min on 16 virtual CPU cores (AMD EPYC)
VASP, r²SCAN, valence states, CaBr2, 3 atoms, 500 eV, 8×8×5 k-points: 0.25 min on 16 virtual CPU cores (AMD EPYC)
VASP, LAK, valence states, CaBr2, 3 atoms, 500 eV, 8×8×5 k-points: 1.3 min on 16 virtual CPU cores (Intel(R) Xeon(R) Processor)
```

## X-ray absorption at the K edges of Na9CaCu9Hg6Pd2Br36, polymorph F1

At a K edge an X-ray lifts a 1s electron into the empty states that have p character at the same atom. The edge's place follows the atom's charge, and its shape the neighbours' arrangement, so it is a fingerprint of the site that needs no long-range order. An electron-loss spectrum at small angles has the same shape.

The hole pulls those states down, so it is put in. For each absorbing site a supercell is converged in r²SCAN at a cutoff of 450 eV, with the atoms held and one electron taken from that atom's 1s shell. With that density held, many more bands are found on a mesh at least as fine, and VASP sums the dipole transitions into the imaginary permittivity ε₂. It prints that multiplied by the factor CH_AMPLIFICATION, and the cross-section is σ = ωε₂V/c, with V the supercell's volume.

A transition's energy is the cost of making the hole, plus the empty level's own energy, which in a metal is counted from the Fermi level. That holds a constant of the absorber's PAW file, so only differences between crystals have meaning. The absorbing atom can have a fuller PAW file than the others, with its hole or without, so one supercell's energy and count of electrons can differ from one absorbing element to the next. The holes are made on sites that are picked to differ in the ground state's core levels and in neighbours, and each stands for the sites that are most like it in both. Quadrupole transitions, spin–orbit coupling, vibrations, multiplets and the hole's lifetime are left out.

Ordering of polymorph F1: F1-1, P1, 63 atoms, standing for orderings with 99% of the polymorph's weight at 300 K.

For reference, HgBr2, NaBr, CuBr, PdBr2 and CaBr2 are relaxed in the same way and put through the same calculation. They made up the lowest mixture of competing phases at 0 K in the learned potential of the structure search. DFT may favour another mixture, so a sample that split could hold other phases, with other spectra.

### Na9CaCu9Hg6Pd2Br36, polymorph F1, ordering F1-1

Within 0.02 Å its space group is P1, and its cell of 63 atoms has these vectors in Å, which fix x, y and z: a₁ = (11.9071, 0.0079, 0.0624); a₂ = (-4.2266, 11.4932, 0.0010); a₃ = (-3.7440, -5.5718, 12.4239). Each atom's number in VASP's tables for this cell (a supercell has its own), its site and its fractional coordinates are:

(This output is printed above, under “Field gradients at the nuclei of Na9CaCu9Hg6Pd2Br36, polymorph F1”.)

(This table is printed above, under “Field gradients at the nuclei of Na9CaCu9Hg6Pd2Br36, polymorph F1”.)

Its holes are made in a supercell of 63 atoms, in which a hole's images lie at least 11.9 Å away. The electron leaves the cell, whose charge a uniform background cancels.

With this electronic permittivity, from r²SCAN for independent particles, the images' energy is 0.325 eV.

```
  frequency dependent      REAL DIELECTRIC FUNCTION (independent particle, no local field effects) density-density
     E(ev)        X           Y           Z
  ------------------------------------------------
    0.000000    5.453446    4.962085    5.560444
```

Only the diagonal is shown and used.

A hole in Na3's 1s shell, on a 2×2×2 mesh. The settings with the hole are below, and then the last cycles without it and with it.

(This output is printed above, under “Core-level photoemission of Na9CaCu9Hg6Pd2Br36, polymorph F1”.)

The transitions use 1200 bands on a 3×3×2 mesh, and are amplified 40000 times. These are VASP's rows round the strongest, with the energy in eV on its own scale and ε₂ along xx, yy and zz, cut of the off-diagonal columns, which aren't used:

```
   1040.193682536511      0.173600249634      0.228670171525      0.171602221142
   1040.219162991073      0.215779387044      0.204378160447      0.145156439046
   1040.244643445635      0.249618450858      0.190363833758      0.130552539130
   1040.270123900196      0.266227253167      0.197392927226      0.157730721284
   1040.295604354758      0.280975959621      0.221765412401      0.234056321806
   1040.321084809320      0.289527550688      0.240829009955      0.313646549816
   1040.346565263882      0.294912495880      0.232495893024      0.351849535790
   1040.372045718443      0.307281072837      0.199832464085      0.369471576413
   1040.397526173005      0.297066977401      0.157695145915      0.406158137210
   1040.423006627567      0.253072013641      0.125908103478      0.451904017806
   1040.448487082128      0.220643138745      0.117811415962      0.468718672006
   1040.473967536690      0.220143479607      0.121901511077      0.434992258000
   1040.499447991252      0.220199252505      0.120362837192      0.357447125795
```

In the strongest row the mean of xx, yy and zz is 0.293, so before any further broadening σ = 1040.3 eV × (0.293/40000) × 1705 Å³/(ħc = 1973.3 eV Å) = 0.659 Mb, as 1 Å² is 100 Mb. The table's scale differs from the bands' by a constant, and on theirs that row is at 6.60 eV.

With the PAW file's arbitrary constant, the hole changes the energy by (-1195.586) − (-1012.672) = -182.914 eV, and the lowest empty level is at 1.863 eV. So on the scale with that constant, which isn't the photon's energy, the transitions begin at -181.051 eV. This site stands for Na3.

A hole in Na4's 1s shell, on a 2×2×2 mesh. The settings with the hole are below, and then the last cycles without it and with it.

(This output is printed above, under “Core-level photoemission of Na9CaCu9Hg6Pd2Br36, polymorph F1”.)

The transitions use 1200 bands on a 3×3×2 mesh, and are amplified 40000 times. These are VASP's rows round the strongest, with the energy in eV on its own scale and ε₂ along xx, yy and zz, cut of the off-diagonal columns, which aren't used:

```
   1040.115634592320      0.087433768399      0.181435812357      0.245102295201
   1040.141114673866      0.083270915236      0.164473735054      0.221402427958
   1040.166594755411      0.089947898875      0.171276148517      0.194563574861
   1040.192074836957      0.139227712029      0.190847667107      0.187351145291
   1040.217554918502      0.257359905760      0.204721709632      0.189879881392
   1040.243035000048      0.420893597094      0.223881984443      0.176602688834
   1040.268515081593      0.542221974069      0.247532096950      0.143956631633
   1040.293995163139      0.565620042372      0.251456418868      0.112225204967
   1040.319475244685      0.527109645997      0.243125068132      0.101804943494
   1040.344955326230      0.468678187306      0.241200667489      0.117887673849
   1040.370435407776      0.413856677142      0.237783824537      0.154701481059
   1040.395915489321      0.383256342825      0.232740939514      0.198688322615
   1040.421395570867      0.350678246769      0.247267756140      0.227730727326
```

In the strongest row the mean of xx, yy and zz is 0.311, so before any further broadening σ = 1040.3 eV × (0.311/40000) × 1705 Å³/(ħc = 1973.3 eV Å) = 0.699 Mb, as 1 Å² is 100 Mb. The table's scale differs from the bands' by a constant, and on theirs that row is at 6.52 eV.

With the PAW file's arbitrary constant, the hole changes the energy by (-1195.499) − (-1012.675) = -182.824 eV, and the lowest empty level is at 1.869 eV. So on the scale with that constant, which isn't the photon's energy, the transitions begin at -180.955 eV. This site stands for Na4, Na5.

A hole in Na6's 1s shell, on a 2×2×2 mesh. The settings with the hole are below, and then the last cycles without it and with it.

(This output is printed above, under “Core-level photoemission of Na9CaCu9Hg6Pd2Br36, polymorph F1”.)

The transitions use 1200 bands on a 3×3×2 mesh, and are amplified 40000 times. These are VASP's rows round the strongest, with the energy in eV on its own scale and ε₂ along xx, yy and zz, cut of the off-diagonal columns, which aren't used:

```
   1039.302005447844      0.080067242509      0.225160954488      0.039848056829
   1039.327503828478      0.066854753106      0.239147567190      0.046128409057
   1039.353002209113      0.053567875348      0.259048483926      0.056396893701
   1039.378500589748      0.052718499979      0.308353935101      0.069027684413
   1039.403998970383      0.066077665685      0.382322808797      0.079920438895
   1039.429497351018      0.091866761075      0.464437112472      0.089382029492
   1039.454995731653      0.124041869956      0.517645302732      0.097499839210
   1039.480494112288      0.154105956244      0.468990958246      0.096513534122
   1039.505992492923      0.179187304831      0.319972201586      0.084622166126
   1039.531490873558      0.195904086514      0.177095341233      0.077922466416
   1039.556989254193      0.198355938646      0.110153561871      0.089280584822
   1039.582487634827      0.187875105687      0.099967290429      0.108787138311
   1039.607986015462      0.173944972386      0.103364294422      0.119137233019
```

In the strongest row the mean of xx, yy and zz is 0.246, so before any further broadening σ = 1039.5 eV × (0.246/40000) × 1705 Å³/(ħc = 1973.3 eV Å) = 0.553 Mb, as 1 Å² is 100 Mb. The table's scale differs from the bands' by a constant, and on theirs that row is at 5.71 eV.

With the PAW file's arbitrary constant, the hole changes the energy by (-1195.232) − (-1012.680) = -182.552 eV, and the lowest empty level is at 1.868 eV. So on the scale with that constant, which isn't the photon's energy, the transitions begin at -180.684 eV. This site stands for Na1, Na2, Na6.

A hole in Na7's 1s shell, on a 2×2×2 mesh. The settings with the hole are below, and then the last cycles without it and with it.

(This output is printed above, under “Core-level photoemission of Na9CaCu9Hg6Pd2Br36, polymorph F1”.)

The transitions use 1200 bands on a 3×3×2 mesh, and are amplified 40000 times. These are VASP's rows round the strongest, with the energy in eV on its own scale and ε₂ along xx, yy and zz, cut of the off-diagonal columns, which aren't used:

```
   1041.220573165383      0.240006667095      0.114195850640      0.228466228715
   1041.246037821894      0.243214765233      0.110738210690      0.214118354391
   1041.271502478404      0.237097229589      0.113318924511      0.220813056947
   1041.296967134915      0.227832538163      0.124190816663      0.252019864647
   1041.322431791425      0.236429665653      0.144400671959      0.278698415937
   1041.347896447936      0.258841165752      0.164157506594      0.300145937694
   1041.373361104446      0.253946436237      0.163108600188      0.324294584581
   1041.398825760956      0.206041011479      0.133475584080      0.319392290015
   1041.424290417467      0.154234606497      0.097678017010      0.263581770882
   1041.449755073977      0.132601249365      0.086765218868      0.189240208334
   1041.475219730488      0.132202835909      0.103992547261      0.138325494366
   1041.500684386998      0.131231594389      0.120425408984      0.117098731210
   1041.526149043508      0.133521006326      0.115767328353      0.112509002461
```

In the strongest row the mean of xx, yy and zz is 0.247, so before any further broadening σ = 1041.4 eV × (0.247/40000) × 1705 Å³/(ħc = 1973.3 eV Å) = 0.556 Mb, as 1 Å² is 100 Mb. The table's scale differs from the bands' by a constant, and on theirs that row is at 7.63 eV.

With the PAW file's arbitrary constant, the hole changes the energy by (-1195.588) − (-1012.672) = -182.916 eV, and the lowest empty level is at 2.139 eV. So on the scale with that constant, which isn't the photon's energy, the transitions begin at -180.777 eV. This site stands for Na7, Na9.

A hole in Na8's 1s shell, on a 2×2×2 mesh. The settings with the hole are below, and then the last cycles without it and with it.

(This output is printed above, under “Core-level photoemission of Na9CaCu9Hg6Pd2Br36, polymorph F1”.)

The transitions use 1200 bands on a 3×3×2 mesh, and are amplified 40000 times. These are VASP's rows round the strongest, with the energy in eV on its own scale and ε₂ along xx, yy and zz, cut of the off-diagonal columns, which aren't used:

```
   1040.053660295157      0.084519047263      0.186022908836      0.181459960700
   1040.079131901501      0.077985335844      0.199848170953      0.215445802975
   1040.104603507846      0.081937890634      0.229541282819      0.257201026822
   1040.130075114190      0.101732068840      0.255404161327      0.291914648841
   1040.155546720535      0.155469295119      0.298646295502      0.312055979735
   1040.181018326879      0.236360836742      0.361072920561      0.301568324851
   1040.206489933224      0.292090574029      0.376575610811      0.257928730858
   1040.231961539568      0.291227924551      0.317985103045      0.212994078628
   1040.257433145913      0.260322600621      0.235383776832      0.180350974627
   1040.282904752257      0.234288984698      0.186405753521      0.148697486378
   1040.308376358602      0.216181580637      0.207460308768      0.122290153811
   1040.333847964946      0.194440560758      0.312196485099      0.118630552450
   1040.359319571291      0.173518422259      0.468741138933      0.138532469159
```

In the strongest row the mean of xx, yy and zz is 0.309, so before any further broadening σ = 1040.2 eV × (0.309/40000) × 1705 Å³/(ħc = 1973.3 eV Å) = 0.694 Mb, as 1 Å² is 100 Mb. The table's scale differs from the bands' by a constant, and on theirs that row is at 6.46 eV.

With the PAW file's arbitrary constant, the hole changes the energy by (-1195.489) − (-1012.675) = -182.815 eV, and the lowest empty level is at 1.941 eV. So on the scale with that constant, which isn't the photon's energy, the transitions begin at -180.873 eV. This site stands for Na8.

A hole in Ca1's 1s shell, on a 2×2×2 mesh. The settings with the hole are below, and then the last cycles without it and with it.

```
ENCUT = 450
LREAL = Auto
NBANDS = 241
ISMEAR = 0
SIGMA = 0.03
NELECT = 462.0
METAGGA = R2SCAN
ICORELEVEL = 2
CLNT = 2
CLN = 1
CLL = 0
CLZ = 1

       N       E                     dE             d eps       ncg     rms          rms(c)
DAV:  14    -0.101765409658E+04    0.67730E-04   -0.38340E-04  3195   0.227E-01    0.222E-02
DAV:  15    -0.101765410287E+04   -0.62920E-05   -0.19352E-04  3270   0.868E-02
   1 F= -.10176541E+04 E0= -.10176541E+04  d E =-.119643E-26
the core state eigenenergies are
  10-  1s  -3982.2603  2s   -418.9822  2p   -339.7268

       N       E                     dE             d eps       ncg     rms          rms(c)
DAV:  64    -0.105969333205E+04   -0.58768E-03   -0.19720E-04  3120   0.159E-01    0.711E-01
DAV:  65    -0.105969329940E+04    0.32654E-04   -0.15480E-04  3105   0.497E-02
   1 F= -.10596933E+04 E0= -.10596933E+04  d E =-.239899E-13
```

The transitions use 1200 bands on a 3×3×2 mesh, and are amplified 600000 times. These are VASP's rows round the strongest, with the energy in eV on its own scale and ε₂ along xx, yy and zz, cut of the off-diagonal columns, which aren't used:

```
   3955.611243003293      0.228092031259      0.141460717289      0.225531715043
   3955.636523874175      0.251176904295      0.151118135139      0.219241529600
   3955.661804745057      0.267151833042      0.160890604034      0.231626921403
   3955.687085615938      0.274742912189      0.176440928789      0.258601857969
   3955.712366486820      0.301182710032      0.213112035869      0.290055144421
   3955.737647357702      0.361445604014      0.269204227117      0.296485158015
   3955.762928228584      0.405565580818      0.306416787907      0.260387228004
   3955.788209099466      0.394565423122      0.290602208068      0.215206152890
   3955.813489970348      0.354779600756      0.238413314832      0.207423127508
   3955.838770841230      0.319428813393      0.191057427188      0.239137108187
   3955.864051712112      0.298352238547      0.170555008679      0.271456406499
   3955.889332582994      0.298719419938      0.178356882162      0.275750230982
   3955.914613453876      0.326974152805      0.201906879708      0.253835440264
```

In the strongest row the mean of xx, yy and zz is 0.324, so before any further broadening σ = 3955.8 eV × (0.324/600000) × 1705 Å³/(ħc = 1973.3 eV Å) = 0.185 Mb, as 1 Å² is 100 Mb. The table's scale differs from the bands' by a constant, and on theirs that row is at 8.62 eV.

With the PAW file's arbitrary constant, the hole changes the energy by (-1059.693) − (-1017.654) = -42.039 eV, and the lowest empty level is at 2.007 eV. So on the scale with that constant, which isn't the photon's energy, the transitions begin at -40.032 eV. This site stands for Ca1.

A hole in Cu2's 1s shell, on a 2×2×2 mesh. The settings with the hole are below, and then the last cycles without it and with it.

```
ENCUT = 450
LREAL = Auto
NBANDS = 240
ISMEAR = 0
SIGMA = 0.03
METAGGA = R2SCAN
ICORELEVEL = 2
CLNT = 3
CLN = 1
CLL = 0
CLZ = 1
NELECT = 460.0

       N       E                     dE             d eps       ncg     rms          rms(c)
DAV:  32    -0.101271504274E+04    0.11454E-03   -0.71554E-04  4605   0.125E-01    0.113E-01
DAV:  33    -0.101271502872E+04    0.14016E-04   -0.90549E-05  2430   0.559E-02
   1 F= -.10127150E+04 E0= -.10127150E+04  d E =-.172663E-14
the core state eigenenergies are
  11-  1s  -8906.6999  2s  -1077.0206  2p   -932.6741  3s   -117.3757  3p    -74.0265

       N       E                     dE             d eps       ncg     rms          rms(c)
DAV:  16    -0.107031080231E+04    0.69620E-05   -0.18598E-03  5730   0.332E-01    0.112E-01
DAV:  17    -0.107031079171E+04    0.10604E-04   -0.25736E-04  2805   0.845E-02
   1 F= -.10703108E+04 E0= -.10703108E+04  d E =-.880128E-09
```

The transitions use 1200 bands on a 3×3×2 mesh, and are amplified 3e+06 times. These are VASP's rows round the strongest, with the energy in eV on its own scale and ε₂ along xx, yy and zz, cut of the off-diagonal columns, which aren't used:

```
   8856.303687780008      0.424654602639      0.107400807025      0.727830852576
   8856.327828955342      0.358631902887      0.101736572410      0.686021111306
   8856.351970130676      0.254521513216      0.092224534905      0.659125184261
   8856.376111306010      0.184009932482      0.085076185272      0.795555661324
   8856.400252481344      0.164433619057      0.086271191149      1.068759464975
   8856.424393656678      0.175268019746      0.102228442849      1.276868174784
   8856.448534832012      0.205023717249      0.129482265754      1.271228693450
   8856.472676007346      0.247307935652      0.153384908722      1.084151335089
   8856.496817182680      0.278314437337      0.167904923054      0.850560306681
   8856.520958358014      0.276632799046      0.181840226725      0.667776201685
   8856.545099533349      0.248141985261      0.199001403774      0.554071491947
   8856.569240708683      0.213262836325      0.204487237382      0.531630988100
   8856.593381884017      0.195281593711      0.183441344162      0.645737576641
```

In the strongest row the mean of xx, yy and zz is 0.535, so before any further broadening σ = 8856.4 eV × (0.535/3e+06) × 1705 Å³/(ħc = 1973.3 eV Å) = 0.137 Mb, as 1 Å² is 100 Mb. The table's scale differs from the bands' by a constant, and on theirs that row is at 6.01 eV.

With the PAW file's arbitrary constant, the hole changes the energy by (-1070.311) − (-1012.715) = -57.596 eV, and the lowest empty level is at 1.734 eV. So on the scale with that constant, which isn't the photon's energy, the transitions begin at -55.862 eV. This site stands for Cu2.

A hole in Cu3's 1s shell, on a 2×2×2 mesh. The settings with the hole are below, and then the last cycles without it and with it.

```
ENCUT = 450
LREAL = Auto
NBANDS = 240
ISMEAR = 0
SIGMA = 0.03
METAGGA = R2SCAN
ICORELEVEL = 2
CLNT = 3
CLN = 1
CLL = 0
CLZ = 1
NELECT = 460.0

       N       E                     dE             d eps       ncg     rms          rms(c)
DAV:  54    -0.101271568973E+04    0.38485E-03   -0.15215E-03  5355   0.204E-01    0.151E-01
DAV:  55    -0.101271566855E+04    0.21178E-04   -0.13848E-04  2790   0.588E-02
   1 F= -.10127157E+04 E0= -.10127157E+04  d E =-.817458E-15
the core state eigenenergies are
  11-  1s  -8906.4914  2s  -1076.8220  2p   -932.4745  3s   -117.1960  3p    -73.8501

       N       E                     dE             d eps       ncg     rms          rms(c)
DAV:  15    -0.107042834029E+04   -0.46303E-04   -0.13071E-03  5145   0.122E-01    0.104E-01
DAV:  16    -0.107042829528E+04    0.45006E-04   -0.90648E-05  2400   0.637E-02
   1 F= -.10704283E+04 E0= -.10704283E+04  d E =-.299711E-07
```

The transitions use 1200 bands on a 3×3×2 mesh, and are amplified 3e+06 times. These are VASP's rows round the strongest, with the energy in eV on its own scale and ε₂ along xx, yy and zz, cut of the off-diagonal columns, which aren't used:

```
   8856.208183529292      0.152393658609      0.031338314455      0.237672286681
   8856.232325387615      0.177710792816      0.029017830138      0.208342865547
   8856.256467245938      0.268914690142      0.033595220201      0.199424850669
   8856.280609104262      0.498868237956      0.043633485681      0.225965512533
   8856.304750962585      0.868536615327      0.054669078043      0.273147409827
   8856.328892820908      1.234148585211      0.062382300068      0.298921575394
   8856.353034679232      1.423497814172      0.066244711251      0.283900525247
   8856.377176537555      1.423416861375      0.068650456710      0.256044037229
   8856.401318395880      1.357026819528      0.071949387396      0.237012423844
   8856.425460254202      1.299350418721      0.075839835491      0.218674672253
   8856.449602112525      1.198181287665      0.076743718439      0.204303663982
   8856.473743970850      1.011395310627      0.074445051103      0.205630773877
   8856.497885829172      0.802302000792      0.076815322273      0.214444608638
```

In the strongest row the mean of xx, yy and zz is 0.591, so before any further broadening σ = 8856.4 eV × (0.591/3e+06) × 1705 Å³/(ħc = 1973.3 eV Å) = 0.151 Mb, as 1 Å² is 100 Mb. The table's scale differs from the bands' by a constant, and on theirs that row is at 5.91 eV.

With the PAW file's arbitrary constant, the hole changes the energy by (-1070.428) − (-1012.716) = -57.713 eV, and the lowest empty level is at 1.728 eV. So on the scale with that constant, which isn't the photon's energy, the transitions begin at -55.985 eV. This site stands for Cu3.

A hole in Cu4's 1s shell, on a 2×2×2 mesh. The settings with the hole are below, and then the last cycles without it and with it.

```
ENCUT = 450
LREAL = Auto
NBANDS = 240
ISMEAR = 0
SIGMA = 0.03
METAGGA = R2SCAN
ICORELEVEL = 2
CLNT = 3
CLN = 1
CLL = 0
CLZ = 1
NELECT = 460.0

       N       E                     dE             d eps       ncg     rms          rms(c)
DAV:  28    -0.101271222270E+04    0.16885E-03   -0.12148E-03  5595   0.191E-01    0.132E-01
DAV:  29    -0.101271226996E+04   -0.47257E-04   -0.81635E-05  2505   0.757E-02
   1 F= -.10127123E+04 E0= -.10127123E+04  d E =-.148513E-13
the core state eigenenergies are
  11-  1s  -8906.6058  2s  -1076.9126  2p   -932.5669  3s   -117.2996  3p    -73.9544

       N       E                     dE             d eps       ncg     rms          rms(c)
DAV:  15    -0.107018600741E+04   -0.58452E-04   -0.11187E-03  5280   0.168E-01    0.691E-02
DAV:  16    -0.107018598459E+04    0.22823E-04   -0.50511E-05  2310   0.598E-02
   1 F= -.10701860E+04 E0= -.10701860E+04  d E =-.134034E-18
```

The transitions use 1200 bands on a 3×3×2 mesh, and are amplified 3e+06 times. These are VASP's rows round the strongest, with the energy in eV on its own scale and ε₂ along xx, yy and zz, cut of the off-diagonal columns, which aren't used:

```
   8855.208829931202      0.021748118496      0.105414925967      0.518536120099
   8855.232974806157      0.021466293774      0.098024390705      0.481403943570
   8855.257119681111      0.022091375983      0.074684063579      0.351406487726
   8855.281264556064      0.044205570103      0.090830525336      0.372474033302
   8855.305409431019      0.102867719791      0.194295274564      0.743590733078
   8855.329554305972      0.170691759728      0.352633483175      1.327947900292
   8855.353699180927      0.188528837294      0.446068556614      1.661292576638
   8855.377844055880      0.140051389007      0.385252693298      1.418988285345
   8855.401988930835      0.073011326823      0.224498005399      0.818859845028
   8855.426133805788      0.034000585019      0.086897619131      0.314879666692
   8855.450278680742      0.028063707483      0.022987501776      0.081562250516
   8855.474423555697      0.042255873513      0.010563979192      0.022260436016
   8855.498568430650      0.085974763466      0.029788501713      0.033384114682
```

In the strongest row the mean of xx, yy and zz is 0.765, so before any further broadening σ = 8855.4 eV × (0.765/3e+06) × 1705 Å³/(ħc = 1973.3 eV Å) = 0.195 Mb, as 1 Å² is 100 Mb. The table's scale differs from the bands' by a constant, and on theirs that row is at 4.91 eV.

With the PAW file's arbitrary constant, the hole changes the energy by (-1070.186) − (-1012.712) = -57.474 eV, and the lowest empty level is at 2.014 eV. So on the scale with that constant, which isn't the photon's energy, the transitions begin at -55.459 eV. This site stands for Cu4.

A hole in Cu5's 1s shell, on a 2×2×2 mesh. The settings with the hole are below, and then the last cycles without it and with it.

```
ENCUT = 450
LREAL = Auto
NBANDS = 240
ISMEAR = 0
SIGMA = 0.03
METAGGA = R2SCAN
ICORELEVEL = 2
CLNT = 3
CLN = 1
CLL = 0
CLZ = 1
NELECT = 460.0

       N       E                     dE             d eps       ncg     rms          rms(c)
DAV:  28    -0.101271809181E+04   -0.15393E-03   -0.20977E-04  3270   0.971E-02    0.638E-01
DAV:  29    -0.101271813628E+04   -0.44465E-04   -0.69702E-05  2280   0.719E-02
   1 F= -.10127181E+04 E0= -.10127181E+04  d E =-.588780E-14
the core state eigenenergies are
  11-  1s  -8906.2562  2s  -1076.5752  2p   -932.2287  3s   -116.9607  3p    -73.6180

       N       E                     dE             d eps       ncg     rms          rms(c)
DAV:  15    -0.107046922222E+04   -0.33150E-04   -0.17020E-03  5415   0.199E-01    0.737E-02
DAV:  16    -0.107046922231E+04   -0.93649E-07   -0.10232E-04  2520   0.589E-02
   1 F= -.10704692E+04 E0= -.10704692E+04  d E =-.181668E-16
```

The transitions use 1200 bands on a 3×3×2 mesh, and are amplified 3e+06 times. These are VASP's rows round the strongest, with the energy in eV on its own scale and ε₂ along xx, yy and zz, cut of the off-diagonal columns, which aren't used:

```
   8858.303185365048      0.153382826623      0.138998146950      0.313467504600
   8858.327336220618      0.149028401090      0.106518181319      0.308242455498
   8858.351487076186      0.138048658627      0.084679157745      0.345237491674
   8858.375637931757      0.136014609551      0.112586509696      0.408079274044
   8858.399788787327      0.141884953254      0.197020061503      0.459961345500
   8858.423939642895      0.151925791138      0.293104089601      0.490151119587
   8858.448090498465      0.172698947923      0.333970700944      0.497296009653
   8858.472241354035      0.197497491289      0.302416187608      0.476806993401
   8858.496392209603      0.198015496037      0.248788376151      0.438591929727
   8858.520543065173      0.169225771184      0.229225393264      0.406990635211
   8858.544693920743      0.139540711234      0.251398807108      0.391099777468
   8858.568844776311      0.127566674069      0.287558364266      0.374913252006
   8858.592995631881      0.127097360543      0.318647664113      0.346482225711
```

In the strongest row the mean of xx, yy and zz is 0.335, so before any further broadening σ = 8858.4 eV × (0.335/3e+06) × 1705 Å³/(ħc = 1973.3 eV Å) = 0.0854 Mb, as 1 Å² is 100 Mb. The table's scale differs from the bands' by a constant, and on theirs that row is at 8.01 eV.

With the PAW file's arbitrary constant, the hole changes the energy by (-1070.469) − (-1012.718) = -57.751 eV, and the lowest empty level is at 2.107 eV. So on the scale with that constant, which isn't the photon's energy, the transitions begin at -55.644 eV. This site stands for Cu1, Cu5.

A hole in Cu6's 1s shell, on a 2×2×2 mesh. The settings with the hole are below, and then the last cycles without it and with it.

```
ENCUT = 450
LREAL = Auto
NBANDS = 240
ISMEAR = 0
SIGMA = 0.03
METAGGA = R2SCAN
ICORELEVEL = 2
CLNT = 3
CLN = 1
CLL = 0
CLZ = 1
NELECT = 460.0

       N       E                     dE             d eps       ncg     rms          rms(c)
DAV:  17    -0.101271607173E+04    0.52340E-04   -0.11284E-03  5625   0.255E-01    0.128E-01
DAV:  18    -0.101271602601E+04    0.45719E-04   -0.32767E-04  3510   0.109E-01
   1 F= -.10127160E+04 E0= -.10127160E+04  d E =-.187955E-14
the core state eigenenergies are
  11-  1s  -8906.4825  2s  -1076.8081  2p   -932.4614  3s   -117.1684  3p    -73.8224

       N       E                     dE             d eps       ncg     rms          rms(c)
DAV:  15    -0.107033585790E+04    0.15471E-03   -0.15537E-03  5280   0.184E-01    0.157E-01
DAV:  16    -0.107033582759E+04    0.30312E-04   -0.17206E-04  2790   0.600E-02
   1 F= -.10703358E+04 E0= -.10703358E+04  d E =-.121506E-03
```

The transitions use 1200 bands on a 3×3×2 mesh, and are amplified 3e+06 times. These are VASP's rows round the strongest, with the energy in eV on its own scale and ε₂ along xx, yy and zz, cut of the off-diagonal columns, which aren't used:

```
   8855.850991084888      0.473988650217      0.095332222004      0.279202257960
   8855.875134386170      0.579616917258      0.095636296882      0.246370676868
   8855.899277687449      0.585032676586      0.085176258661      0.218365331011
   8855.923420988731      0.571966343093      0.079006544337      0.209695450486
   8855.947564290011      0.653796499913      0.098160837669      0.264846234897
   8855.971707591292      0.815054316080      0.143154683776      0.379012773659
   8855.995850892572      0.903310940175      0.183010623083      0.470025117253
   8856.019994193854      0.818464866113      0.184723516075      0.455893509603
   8856.044137495133      0.636634960330      0.153050884724      0.347797592720
   8856.068280796415      0.485371767605      0.120894818951      0.232123642313
   8856.092424097695      0.387725951081      0.104184308065      0.163445486357
   8856.116567398976      0.311246455393      0.096328202155      0.138043366114
   8856.140710700256      0.259325032888      0.091115919672      0.144959616218
```

In the strongest row the mean of xx, yy and zz is 0.519, so before any further broadening σ = 8856.0 eV × (0.519/3e+06) × 1705 Å³/(ħc = 1973.3 eV Å) = 0.132 Mb, as 1 Å² is 100 Mb. The table's scale differs from the bands' by a constant, and on theirs that row is at 5.55 eV.

With the PAW file's arbitrary constant, the hole changes the energy by (-1070.336) − (-1012.716) = -57.620 eV, and the lowest empty level is at 1.703 eV. So on the scale with that constant, which isn't the photon's energy, the transitions begin at -55.917 eV. This site stands for Cu6.

A hole in Cu7's 1s shell, on a 2×2×2 mesh. The settings with the hole are below, and then the last cycles without it and with it.

```
ENCUT = 450
LREAL = Auto
NBANDS = 240
ISMEAR = 0
SIGMA = 0.03
METAGGA = R2SCAN
ICORELEVEL = 2
CLNT = 3
CLN = 1
CLL = 0
CLZ = 1
NELECT = 460.0

       N       E                     dE             d eps       ncg     rms          rms(c)
DAV:  33    -0.101271993160E+04   -0.20658E-03   -0.29259E-03  4920   0.154E-01    0.110E-01
DAV:  34    -0.101271989286E+04    0.38732E-04   -0.12992E-04  2640   0.102E-01
   1 F= -.10127199E+04 E0= -.10127199E+04  d E =-.677774E-14
the core state eigenenergies are
  11-  1s  -8907.3737  2s  -1077.7150  2p   -933.3682  3s   -117.9776  3p    -74.6176

       N       E                     dE             d eps       ncg     rms          rms(c)
DAV:  16    -0.106989838639E+04   -0.24369E-04   -0.71865E-04  5025   0.133E-01    0.655E-02
DAV:  17    -0.106989837782E+04    0.85636E-05   -0.45863E-05  2370   0.697E-02
   1 F= -.10698984E+04 E0= -.10698984E+04  d E =-.130540E-10
```

The transitions use 1200 bands on a 3×3×2 mesh, and are amplified 3e+06 times. These are VASP's rows round the strongest, with the energy in eV on its own scale and ε₂ along xx, yy and zz, cut of the off-diagonal columns, which aren't used:

```
   8856.116817102764      0.140173249504      0.171268378626      0.181566413079
   8856.140964337937      0.139425901832      0.155087622668      0.148768781572
   8856.165111573111      0.136506608265      0.220846593054      0.131589931497
   8856.189258808285      0.135423103525      0.388215503676      0.136645851713
   8856.213406043458      0.138333544105      0.606973996391      0.157474935649
   8856.237553278632      0.146347165349      0.767160237564      0.189276879772
   8856.261700513805      0.158629699844      0.778674627945      0.220000963811
   8856.285847748979      0.178119211311      0.661935867362      0.224143675890
   8856.309994984153      0.210750334291      0.497535463184      0.189572447851
   8856.334142219326      0.251768570437      0.340014483274      0.136426974254
   8856.358289454502      0.283500173767      0.222121961891      0.095091019487
   8856.382436689675      0.288697280271      0.166632221238      0.077162624574
   8856.406583924849      0.268769481257      0.168674572305      0.074754919960
```

In the strongest row the mean of xx, yy and zz is 0.386, so before any further broadening σ = 8856.3 eV × (0.386/3e+06) × 1705 Å³/(ħc = 1973.3 eV Å) = 0.0984 Mb, as 1 Å² is 100 Mb. The table's scale differs from the bands' by a constant, and on theirs that row is at 5.82 eV.

With the PAW file's arbitrary constant, the hole changes the energy by (-1069.898) − (-1012.720) = -57.178 eV, and the lowest empty level is at 1.755 eV. So on the scale with that constant, which isn't the photon's energy, the transitions begin at -55.423 eV. This site stands for Cu7.

A hole in Cu8's 1s shell, on a 2×2×2 mesh. The settings with the hole are below, and then the last cycles without it and with it.

```
ENCUT = 450
LREAL = Auto
NBANDS = 240
ISMEAR = 0
SIGMA = 0.03
METAGGA = R2SCAN
ICORELEVEL = 2
CLNT = 3
CLN = 1
CLL = 0
CLZ = 1
NELECT = 460.0

       N       E                     dE             d eps       ncg     rms          rms(c)
DAV:  32    -0.101271909412E+04    0.20715E-03   -0.12634E-03  5970   0.296E-01    0.757E-02
DAV:  33    -0.101271910145E+04   -0.73244E-05   -0.45507E-04  4620   0.956E-02
   1 F= -.10127191E+04 E0= -.10127191E+04  d E =-.859293E-14
the core state eigenenergies are
  11-  1s  -8907.2981  2s  -1077.6368  2p   -933.2901  3s   -117.9072  3p    -74.5481

       N       E                     dE             d eps       ncg     rms          rms(c)
DAV:  16    -0.106992628623E+04   -0.21444E-04   -0.68622E-04  5040   0.133E-01    0.524E-02
DAV:  17    -0.106992626776E+04    0.18470E-04   -0.33998E-05  2280   0.442E-02
   1 F= -.10699263E+04 E0= -.10699263E+04  d E =-.618538E-13
```

The transitions use 1200 bands on a 3×3×2 mesh, and are amplified 3e+06 times. These are VASP's rows round the strongest, with the energy in eV on its own scale and ε₂ along xx, yy and zz, cut of the off-diagonal columns, which aren't used:

```
   8856.687763927383      0.129657243901      0.282960254401      0.193268129042
   8856.711907005387      0.139907398363      0.296212573628      0.184286217035
   8856.736050083389      0.196432183492      0.330968857924      0.203519708120
   8856.760193161394      0.264865740566      0.379541291748      0.227817010198
   8856.784336239398      0.295328478280      0.443061796583      0.252354846300
   8856.808479317402      0.281326107478      0.511569529947      0.270901465719
   8856.832622395406      0.249051416252      0.556687177021      0.268880676330
   8856.856765473411      0.211640592747      0.559176176969      0.241777039567
   8856.880908551415      0.190387923473      0.544347753481      0.209188540160
   8856.905051629419      0.214978370030      0.533351732393      0.192546381368
   8856.929194707422      0.277566498516      0.510468951695      0.183187157603
   8856.953337785426      0.341767412433      0.490213927192      0.164491207595
   8856.977480863430      0.367805942954      0.504454003644      0.142473630506
```

In the strongest row the mean of xx, yy and zz is 0.358, so before any further broadening σ = 8856.8 eV × (0.358/3e+06) × 1705 Å³/(ħc = 1973.3 eV Å) = 0.0914 Mb, as 1 Å² is 100 Mb. The table's scale differs from the bands' by a constant, and on theirs that row is at 6.39 eV.

With the PAW file's arbitrary constant, the hole changes the energy by (-1069.926) − (-1012.719) = -57.207 eV, and the lowest empty level is at 1.853 eV. So on the scale with that constant, which isn't the photon's energy, the transitions begin at -55.354 eV. This site stands for Cu8.

A hole in Cu9's 1s shell, on a 2×2×2 mesh. The settings with the hole are below, and then the last cycles without it and with it.

```
ENCUT = 450
LREAL = Auto
NBANDS = 240
ISMEAR = 0
SIGMA = 0.03
METAGGA = R2SCAN
ICORELEVEL = 2
CLNT = 3
CLN = 1
CLL = 0
CLZ = 1
NELECT = 460.0

       N       E                     dE             d eps       ncg     rms          rms(c)
DAV:  32    -0.101271323910E+04    0.18294E-03   -0.68883E-04  4860   0.251E-01    0.160E-01
DAV:  33    -0.101271321636E+04    0.22747E-04   -0.49571E-04  3585   0.176E-01
   1 F= -.10127132E+04 E0= -.10127132E+04  d E =-.359753E-12
the core state eigenenergies are
  11-  1s  -8906.0848  2s  -1076.4031  2p   -932.0562  3s   -116.8146  3p    -73.4738

       N       E                     dE             d eps       ncg     rms          rms(c)
DAV:  15    -0.107051631467E+04   -0.15288E-03   -0.25140E-03  5205   0.204E-01    0.111E-01
DAV:  16    -0.107051627414E+04    0.40531E-04   -0.15039E-04  2685   0.114E-01
   1 F= -.10705163E+04 E0= -.10705163E+04  d E =-.323751E-14
```

The transitions use 1200 bands on a 3×3×2 mesh, and are amplified 3e+06 times. These are VASP's rows round the strongest, with the energy in eV on its own scale and ε₂ along xx, yy and zz, cut of the off-diagonal columns, which aren't used:

```
   8857.798827979695      0.241145561709      0.275782095374      0.256907356663
   8857.822982833526      0.247505612383      0.259394121836      0.253368765967
   8857.847137687355      0.268085719646      0.223883462006      0.268138762609
   8857.871292541184      0.287037376053      0.200476103926      0.298216329332
   8857.895447395014      0.283749925065      0.238068571445      0.326811156429
   8857.919602248843      0.260743102321      0.346837555046      0.338588811878
   8857.943757102672      0.234541745863      0.459639519250      0.320202311718
   8857.967911956503      0.218161101002      0.482427727951      0.269241848320
   8857.992066810331      0.222127086800      0.401685805553      0.212699236571
   8858.016221664160      0.243378949418      0.297446172487      0.182308231188
   8858.040376517991      0.263595923793      0.249873620949      0.179604890512
   8858.064531371820      0.276920929552      0.281272577409      0.187772344680
   8858.088686225648      0.293653335136      0.368595264470      0.194771550432
```

In the strongest row the mean of xx, yy and zz is 0.338, so before any further broadening σ = 8857.9 eV × (0.338/3e+06) × 1705 Å³/(ħc = 1973.3 eV Å) = 0.0863 Mb, as 1 Å² is 100 Mb. The table's scale differs from the bands' by a constant, and on theirs that row is at 7.50 eV.

With the PAW file's arbitrary constant, the hole changes the energy by (-1070.516) − (-1012.713) = -57.803 eV, and the lowest empty level is at 2.083 eV. So on the scale with that constant, which isn't the photon's energy, the transitions begin at -55.720 eV. This site stands for Cu9.

A hole in Br5's 1s shell, on a 2×2×2 mesh. The settings with the hole are below, and then the last cycles without it and with it.

```
ENCUT = 450
LREAL = Auto
NBANDS = 240
ISMEAR = 0
SIGMA = 0.03
METAGGA = R2SCAN
ICORELEVEL = 2
CLNT = 4
CLN = 1
CLL = 0
CLZ = 1
NELECT = 460.0

       N       E                     dE             d eps       ncg     rms          rms(c)
DAV:  12    -0.101270760774E+04   -0.62821E-05   -0.11577E-03  5265   0.264E-01    0.704E-02
DAV:  13    -0.101270757630E+04    0.31436E-04   -0.99739E-05  2505   0.520E-02
   1 F= -.10127076E+04 E0= -.10127076E+04  d E =-.400388E-15
the core state eigenenergies are
  20-  1s -13386.9946  2s  -1752.4812  2p  -1549.4916  3s   -242.5974  3p   -177.2458
       3d    -68.6582

       N       E                     dE             d eps       ncg     rms          rms(c)
DAV:  33    -0.719451974800E+03    0.16805E-03   -0.14518E-04  2820   0.159E-01    0.120E-01
DAV:  34    -0.719451995398E+03   -0.20599E-04   -0.40836E-04  4005   0.492E-02
   1 F= -.71945200E+03 E0= -.71945200E+03  d E =-.306994E-10
```

The transitions use 1200 bands on a 3×3×2 mesh, and are amplified 7e+06 times. These are VASP's rows round the strongest, with the energy in eV on its own scale and ε₂ along xx, yy and zz, cut of the off-diagonal columns, which aren't used:

```
  13317.991389463114      0.037768072330      0.009303626929      0.000427670890
  13318.015779715080      0.107284127257      0.025876628693      0.001188867694
  13318.040169967047      0.264077314936      0.060800027734      0.002817346369
  13318.064560219012      0.648823803226      0.142103129837      0.006730652610
  13318.088950470979      1.385057602467      0.295028043382      0.014303669666
  13318.113340722946      2.146087870738      0.450954509530      0.022281701262
  13318.137730974911      2.240601723146      0.466377432586      0.023429602114
  13318.162121226878      1.545802726383      0.318813809347      0.016288528875
  13318.186511478845      0.701982918243      0.143339907769      0.007461746058
  13318.210901730812      0.209626000942      0.042342313126      0.002251039325
  13318.235291982777      0.041088755337      0.008207033085      0.000446302657
  13318.259682234744      0.005266539883      0.001040599226      0.000057891733
  13318.284072486711      0.000438933737      0.000085890835      0.000004886923
```

In the strongest row the mean of xx, yy and zz is 0.91, so before any further broadening σ = 13318.1 eV × (0.91/7e+06) × 1705 Å³/(ħc = 1973.3 eV Å) = 0.15 Mb, as 1 Å² is 100 Mb. The table's scale differs from the bands' by a constant, and on theirs that row is at 1.78 eV.

With the PAW file's arbitrary constant, the hole changes the energy by (-719.452) − (-1012.708) = 293.256 eV, and the lowest empty level is at 1.689 eV. So on the scale with that constant, which isn't the photon's energy, the transitions begin at 294.945 eV. This site stands for Br5, Br9, Br12, Br15, Br17, Br20, Br22, Br24, Br35.

A hole in Br6's 1s shell, on a 2×2×2 mesh. The settings with the hole are below, and then the last cycles without it and with it.

```
ENCUT = 450
LREAL = Auto
NBANDS = 240
ISMEAR = 0
SIGMA = 0.03
METAGGA = R2SCAN
ICORELEVEL = 2
CLNT = 4
CLN = 1
CLL = 0
CLZ = 1
NELECT = 460.0

       N       E                     dE             d eps       ncg     rms          rms(c)
DAV:  10    -0.101270630502E+04    0.56197E-05   -0.80839E-04  3630   0.355E-01    0.423E-02
DAV:  11    -0.101270630851E+04   -0.34830E-05   -0.24779E-04  2790   0.194E-01
   1 F= -.10127063E+04 E0= -.10127063E+04  d E =-.124542E-14
the core state eigenenergies are
  20-  1s -13386.6301  2s  -1752.1308  2p  -1549.1400  3s   -242.2488  3p   -176.8975
       3d    -68.3123

       N       E                     dE             d eps       ncg     rms          rms(c)
DAV:  16    -0.719592035015E+03   -0.72026E-04   -0.57553E-04  5025   0.145E-01    0.621E-02
DAV:  17    -0.719592062756E+03   -0.27741E-04   -0.29464E-04  3465   0.172E-01
   1 F= -.71959206E+03 E0= -.71959206E+03  d E =-.115804E-14
```

The transitions use 1200 bands on a 3×3×2 mesh, and are amplified 7e+06 times. These are VASP's rows round the strongest, with the energy in eV on its own scale and ε₂ along xx, yy and zz, cut of the off-diagonal columns, which aren't used:

```
  13318.324390906271      0.396383219544      0.060989898160      0.001660221441
  13318.348778773339      0.554565937399      0.085766857624      0.002827187879
  13318.373166640409      0.811725998375      0.125313756327      0.004491283658
  13318.397554507477      1.180125873277      0.180511714814      0.005939634065
  13318.421942374547      1.632502076792      0.248079062007      0.006507792495
  13318.446330241615      2.069053786197      0.314705299871      0.006387304199
  13318.470718108685      2.205386312895      0.336951537317      0.005761525753
  13318.495105975753      1.786890232025      0.274254520731      0.004339710170
  13318.519493842823      1.021435972267      0.157378930599      0.002421388449
  13318.543881709891      0.393806080656      0.060881529385      0.000928357088
  13318.568269576961      0.099779808246      0.015473251133      0.000235430992
  13318.592657444029      0.016362006189      0.002544555308      0.000038729565
  13318.617045311099      0.001719975856      0.000268189102      0.000004087779
```

In the strongest row the mean of xx, yy and zz is 0.849, so before any further broadening σ = 13318.5 eV × (0.849/7e+06) × 1705 Å³/(ħc = 1973.3 eV Å) = 0.14 Mb, as 1 Å² is 100 Mb. The table's scale differs from the bands' by a constant, and on theirs that row is at 2.11 eV.

With the PAW file's arbitrary constant, the hole changes the energy by (-719.592) − (-1012.706) = 293.114 eV, and the lowest empty level is at 1.896 eV. So on the scale with that constant, which isn't the photon's energy, the transitions begin at 295.010 eV. This site stands for Br1, Br4, Br6, Br21, Br26, Br34.

A hole in Br16's 1s shell, on a 2×2×2 mesh. The settings with the hole are below, and then the last cycles without it and with it.

```
ENCUT = 450
LREAL = Auto
NBANDS = 240
ISMEAR = 0
SIGMA = 0.03
METAGGA = R2SCAN
ICORELEVEL = 2
CLNT = 4
CLN = 1
CLL = 0
CLZ = 1
NELECT = 460.0

       N       E                     dE             d eps       ncg     rms          rms(c)
DAV:  12    -0.101270709212E+04    0.26781E-05   -0.14605E-03  5295   0.299E-01    0.670E-02
DAV:  13    -0.101270705674E+04    0.35374E-04   -0.97199E-05  2460   0.647E-02
   1 F= -.10127071E+04 E0= -.10127071E+04  d E =-.494370E-15
the core state eigenenergies are
  20-  1s -13386.5286  2s  -1752.0256  2p  -1549.0347  3s   -242.1521  3p   -176.8008
       3d    -68.2148

       N       E                     dE             d eps       ncg     rms          rms(c)
DAV:  20    -0.719635952594E+03    0.18550E-03   -0.41451E-04  4065   0.117E-01    0.201E-01
DAV:  21    -0.719635965541E+03   -0.12946E-04   -0.13531E-04  2640   0.397E-02
   1 F= -.71963597E+03 E0= -.71963597E+03  d E =-.190831E-14
```

The transitions use 1200 bands on a 3×3×2 mesh, and are amplified 7e+06 times. These are VASP's rows round the strongest, with the energy in eV on its own scale and ε₂ along xx, yy and zz, cut of the off-diagonal columns, which aren't used:

```
  13321.034141993496      0.000041341218      0.000396727218      0.000040966214
  13321.058547726156      0.000448183454      0.004363154232      0.000452405679
  13321.082953458816      0.003064471225      0.030328575219      0.003149498292
  13321.107359191474      0.013249916419      0.133679556072      0.013844522275
  13321.131764924134      0.036385102549      0.375797187621      0.038538372437
  13321.156170656792      0.063939591155      0.680859852536      0.068298597915
  13321.180576389452      0.072826854417      0.809588897012      0.077818506502
  13321.204982122112      0.054864150839      0.650875080630      0.057989493816
  13321.229387854770      0.028316258446      0.373711933230      0.029144510596
  13321.253793587430      0.011379245020      0.182817703136      0.010834671959
  13321.278199320088      0.006870143189      0.126989406678      0.005338422998
  13321.302605052748      0.011874044741      0.144585440393      0.010447333943
  13321.327010785408      0.027018248095      0.168949561657      0.033246090950
```

In the strongest row the mean of xx, yy and zz is 0.32, so before any further broadening σ = 13321.2 eV × (0.32/7e+06) × 1705 Å³/(ħc = 1973.3 eV Å) = 0.0526 Mb, as 1 Å² is 100 Mb. The table's scale differs from the bands' by a constant, and on theirs that row is at 4.82 eV.

With the PAW file's arbitrary constant, the hole changes the energy by (-719.636) − (-1012.707) = 293.071 eV, and the lowest empty level is at 2.052 eV. So on the scale with that constant, which isn't the photon's energy, the transitions begin at 295.123 eV. This site stands for Br11, Br16, Br28.

A hole in Br19's 1s shell, on a 2×2×2 mesh. The settings with the hole are below, and then the last cycles without it and with it.

```
ENCUT = 450
LREAL = Auto
NBANDS = 240
ISMEAR = 0
SIGMA = 0.03
METAGGA = R2SCAN
ICORELEVEL = 2
CLNT = 4
CLN = 1
CLL = 0
CLZ = 1
NELECT = 460.0

       N       E                     dE             d eps       ncg     rms          rms(c)
DAV:   9    -0.101270693472E+04   -0.91538E-05   -0.71250E-04  3630   0.239E-01    0.433E-02
DAV:  10    -0.101270693771E+04   -0.29901E-05   -0.17195E-04  2805   0.117E-01
   1 F= -.10127069E+04 E0= -.10127069E+04  d E =-.623146E-15
the core state eigenenergies are
  20-  1s -13386.6389  2s  -1752.1336  2p  -1549.1436  3s   -242.2459  3p   -176.8944
       3d    -68.3082

       N       E                     dE             d eps       ncg     rms          rms(c)
DAV:  19    -0.719590704999E+03   -0.64409E-04   -0.17493E-03  5565   0.147E-01    0.228E-01
DAV:  20    -0.719590728400E+03   -0.23401E-04   -0.13997E-04  2580   0.574E-02
   1 F= -.71959073E+03 E0= -.71959073E+03  d E =-.347551E-07
```

The transitions use 1200 bands on a 3×3×2 mesh, and are amplified 7e+06 times. These are VASP's rows round the strongest, with the energy in eV on its own scale and ε₂ along xx, yy and zz, cut of the off-diagonal columns, which aren't used:

```
  13318.002494782631      0.000501307667      0.000109453921      0.022502125909
  13318.026900864363      0.002017875758      0.000446665558      0.091294540711
  13318.051306946092      0.006172736200      0.001368015756      0.272070362805
  13318.075713027822      0.017251780070      0.003818776493      0.726445223821
  13318.100119109551      0.045448548839      0.010029217895      1.841387285180
  13318.124525191281      0.093934654817      0.020702974169      3.726843223344
  13318.148931273010      0.132891131937      0.029374451266      5.204784785104
  13318.173337354739      0.123118756670      0.027439341842      4.768463610381
  13318.197743436469      0.074313213326      0.016798130323      2.845539870345
  13318.222149518198      0.029402456715      0.006778169091      1.112674722351
  13318.246555599930      0.007678857822      0.001811910293      0.287279762116
  13318.270961681659      0.001327425237      0.000320811486      0.049158134697
  13318.295367763389      0.000151366571      0.000037384112      0.005559905334
```

In the strongest row the mean of xx, yy and zz is 1.79, so before any further broadening σ = 13318.1 eV × (1.79/7e+06) × 1705 Å³/(ħc = 1973.3 eV Å) = 0.294 Mb, as 1 Å² is 100 Mb. The table's scale differs from the bands' by a constant, and on theirs that row is at 1.79 eV.

With the PAW file's arbitrary constant, the hole changes the energy by (-719.591) − (-1012.707) = 293.116 eV, and the lowest empty level is at 1.724 eV. So on the scale with that constant, which isn't the photon's energy, the transitions begin at 294.840 eV. This site stands for Br19.

A hole in Br25's 1s shell, on a 2×2×2 mesh. The settings with the hole are below, and then the last cycles without it and with it.

```
ENCUT = 450
LREAL = Auto
NBANDS = 240
ISMEAR = 0
SIGMA = 0.03
METAGGA = R2SCAN
ICORELEVEL = 2
CLNT = 4
CLN = 1
CLL = 0
CLZ = 1
NELECT = 460.0

       N       E                     dE             d eps       ncg     rms          rms(c)
DAV:  12    -0.101270642213E+04    0.41983E-04   -0.68459E-04  4665   0.240E-01    0.615E-02
DAV:  13    -0.101270639513E+04    0.27001E-04   -0.11366E-04  2370   0.621E-02
   1 F= -.10127064E+04 E0= -.10127064E+04  d E =-.183305E-15
the core state eigenenergies are
  20-  1s -13386.1939  2s  -1751.6991  2p  -1548.7076  3s   -241.8236  3p   -176.4724
       3d    -67.8881

       N       E                     dE             d eps       ncg     rms          rms(c)
DAV:  18    -0.719717467770E+03    0.24030E-03   -0.93051E-04  5145   0.114E-01    0.201E-01
DAV:  19    -0.719717454573E+03    0.13197E-04   -0.94771E-05  2430   0.343E-02
   1 F= -.71971745E+03 E0= -.71971745E+03  d E =-.104727E-11
```

The transitions use 1200 bands on a 3×3×2 mesh, and are amplified 7e+06 times. These are VASP's rows round the strongest, with the energy in eV on its own scale and ε₂ along xx, yy and zz, cut of the off-diagonal columns, which aren't used:

```
  13320.470819310642      0.229927384779      0.025986795420      0.006052369499
  13320.495209855029      0.263532300008      0.029936203022      0.006767698893
  13320.519600399415      0.265107467668      0.030822787398      0.006097102483
  13320.543990943803      0.362075207930      0.043787743993      0.007111418111
  13320.568381488189      0.576444562505      0.071263548750      0.010855600404
  13320.592772032576      0.760990641941      0.094146294132      0.014498554512
  13320.617162576962      0.792869776277      0.095304685009      0.015041844573
  13320.641553121350      0.692689575290      0.077818647873      0.012392657028
  13320.665943665736      0.521269577910      0.053648960428      0.008314363043
  13320.690334210123      0.317860682040      0.030438865758      0.004459169278
  13320.714724754509      0.142718903617      0.013081325512      0.001804509274
  13320.739115298897      0.043884270679      0.003930884080      0.000516725652
  13320.763505843282      0.008858964053      0.000784346325      0.000099683751
```

In the strongest row the mean of xx, yy and zz is 0.301, so before any further broadening σ = 13320.6 eV × (0.301/7e+06) × 1705 Å³/(ħc = 1973.3 eV Å) = 0.0495 Mb, as 1 Å² is 100 Mb. The table's scale differs from the bands' by a constant, and on theirs that row is at 4.26 eV.

With the PAW file's arbitrary constant, the hole changes the energy by (-719.717) − (-1012.706) = 292.989 eV, and the lowest empty level is at 2.124 eV. So on the scale with that constant, which isn't the photon's energy, the transitions begin at 295.113 eV. This site stands for Br25.

A hole in Br27's 1s shell, on a 2×2×2 mesh. The settings with the hole are below, and then the last cycles without it and with it.

```
ENCUT = 450
LREAL = Auto
NBANDS = 240
ISMEAR = 0
SIGMA = 0.03
METAGGA = R2SCAN
ICORELEVEL = 2
CLNT = 4
CLN = 1
CLL = 0
CLZ = 1
NELECT = 460.0

       N       E                     dE             d eps       ncg     rms          rms(c)
DAV:  14    -0.101270628841E+04   -0.12460E-05   -0.65103E-04  4755   0.139E-01    0.300E-02
DAV:  15    -0.101270628626E+04    0.21521E-05   -0.15855E-04  2685   0.113E-01
   1 F= -.10127063E+04 E0= -.10127063E+04  d E =-.915103E-15
the core state eigenenergies are
  20-  1s -13386.3798  2s  -1751.8751  2p  -1548.8852  3s   -241.9834  3p   -176.6318
       3d    -68.0459

       N       E                     dE             d eps       ncg     rms          rms(c)
DAV:  39    -0.720089346383E+03    0.19144E-02   -0.47086E-04  3945   0.380E-01    0.654E-01
DAV:  40    -0.720089294890E+03    0.51492E-04   -0.17526E-04  2955   0.820E-02
   1 F= -.72008929E+03 E0= -.72008929E+03  d E =-.106201E-14
```

The transitions use 1200 bands on a 3×3×2 mesh, and are amplified 7e+06 times. These are VASP's rows round the strongest, with the energy in eV on its own scale and ε₂ along xx, yy and zz, cut of the off-diagonal columns, which aren't used:

```
  13318.375744228821      0.049683845431      0.184913232353      0.728772945728
  13318.400134373083      0.046698521966      0.198095934341      0.559786468760
  13318.424524517344      0.047785290855      0.229792502088      0.412799158502
  13318.448914661607      0.068683722770      0.334262724624      0.323770147621
  13318.473304805870      0.113126534134      0.539219479693      0.296794377253
  13318.497694950131      0.162575906476      0.794587082994      0.277877100816
  13318.522085094393      0.185917596488      0.981605954057      0.220266187495
  13318.546475238656      0.162603785761      0.950225113070      0.136721504318
  13318.570865382919      0.104145649794      0.668914755898      0.064539537630
  13318.595255527180      0.046721815222      0.323092795373      0.022528740188
  13318.619645671442      0.014157949828      0.103303427663      0.005623742930
  13318.644035815705      0.002824131629      0.021413636299      0.000971440792
  13318.668425959966      0.000364460660      0.002841861031      0.000112987927
```

In the strongest row the mean of xx, yy and zz is 0.463, so before any further broadening σ = 13318.5 eV × (0.463/7e+06) × 1705 Å³/(ħc = 1973.3 eV Å) = 0.076 Mb, as 1 Å² is 100 Mb. The table's scale differs from the bands' by a constant, and on theirs that row is at 2.16 eV.

With the PAW file's arbitrary constant, the hole changes the energy by (-720.089) − (-1012.706) = 292.617 eV, and the lowest empty level is at 1.847 eV. So on the scale with that constant, which isn't the photon's energy, the transitions begin at 294.463 eV. This site stands for Br8, Br14, Br18, Br23, Br27, Br31.

A hole in Br29's 1s shell, on a 2×2×2 mesh. The settings with the hole are below, and then the last cycles without it and with it.

```
ENCUT = 450
LREAL = Auto
NBANDS = 240
ISMEAR = 0
SIGMA = 0.03
METAGGA = R2SCAN
ICORELEVEL = 2
CLNT = 4
CLN = 1
CLL = 0
CLZ = 1
NELECT = 460.0

       N       E                     dE             d eps       ncg     rms          rms(c)
DAV:  11    -0.101270604320E+04   -0.39326E-04   -0.21180E-03  5295   0.391E-01    0.656E-02
DAV:  12    -0.101270599347E+04    0.49729E-04   -0.23000E-04  2895   0.174E-01
   1 F= -.10127060E+04 E0= -.10127060E+04  d E =-.461285E-15
the core state eigenenergies are
  20-  1s -13385.9580  2s  -1751.4732  2p  -1548.4806  3s   -241.6069  3p   -176.2561
       3d    -67.6734

       N       E                     dE             d eps       ncg     rms          rms(c)
DAV:  26    -0.719800660063E+03    0.11443E-02   -0.36143E-03  5310   0.228E-01    0.766E-01
DAV:  27    -0.719800694130E+03   -0.34067E-04   -0.54533E-04  4920   0.108E-01
   1 F= -.71980069E+03 E0= -.71980069E+03  d E =-.195887E-18
```

The transitions use 1200 bands on a 3×3×2 mesh, and are amplified 7e+06 times. These are VASP's rows round the strongest, with the energy in eV on its own scale and ε₂ along xx, yy and zz, cut of the off-diagonal columns, which aren't used:

```
  13322.965791905246      0.055167060791      0.349834490956      0.274067823194
  13322.990200819555      0.051485408341      0.387964971509      0.275365004641
  13323.014609733864      0.051578100387      0.363040349306      0.282139833090
  13323.039018648175      0.060852186024      0.311764834013      0.300625054545
  13323.063427562483      0.080539861662      0.319117864079      0.326524606184
  13323.087836476792      0.101635729191      0.383189352481      0.357443473738
  13323.112245391103      0.111473639083      0.421140419553      0.383106672349
  13323.136654305412      0.107799471632      0.393784300662      0.393265674112
  13323.161063219721      0.100089518366      0.344504054591      0.389444547412
  13323.185472134031      0.098481614946      0.329300711156      0.379581745362
  13323.209881048340      0.105252030142      0.340975473570      0.370920192461
  13323.234289962649      0.113586581040      0.331355295929      0.365837498766
  13323.258698876960      0.116296408263      0.295787565953      0.368081603817
```

In the strongest row the mean of xx, yy and zz is 0.305, so before any further broadening σ = 13323.1 eV × (0.305/7e+06) × 1705 Å³/(ħc = 1973.3 eV Å) = 0.0502 Mb, as 1 Å² is 100 Mb. The table's scale differs from the bands' by a constant, and on theirs that row is at 6.75 eV.

With the PAW file's arbitrary constant, the hole changes the energy by (-719.801) − (-1012.706) = 292.905 eV, and the lowest empty level is at 2.073 eV. So on the scale with that constant, which isn't the photon's energy, the transitions begin at 294.979 eV. This site stands for Br29, Br30, Br33.

A hole in Br32's 1s shell, on a 2×2×2 mesh. The hole pulls an empty level down to the valence top or below it, and the gap, which is negative if an empty level of one spin lies under a filled one of the other, goes from 0.47 to 0.06 eV. Electrons flow into that level, and the charge may spread. The settings with the hole are below, and then the last cycles without it and with it.

```
ENCUT = 450
LREAL = Auto
NBANDS = 240
ISMEAR = 0
SIGMA = 0.03
METAGGA = R2SCAN
ICORELEVEL = 2
CLNT = 4
CLN = 1
CLL = 0
CLZ = 1
NELECT = 460.0

       N       E                     dE             d eps       ncg     rms          rms(c)
DAV:  11    -0.101270608056E+04   -0.32406E-04   -0.34898E-03  6015   0.393E-01    0.784E-02
DAV:  12    -0.101270602274E+04    0.57822E-04   -0.54057E-04  4140   0.255E-01
   1 F= -.10127060E+04 E0= -.10127060E+04  d E =-.475895E-15
the core state eigenenergies are
  20-  1s -13386.4924  2s  -1751.9911  2p  -1549.0003  3s   -242.1113  3p   -176.7600
       3d    -68.1744

       N       E                     dE             d eps       ncg     rms          rms(c)
DAV:  17    -0.719865979214E+03    0.11969E-03   -0.18175E-03  5280   0.335E-01    0.121E-01
DAV:  18    -0.719865970061E+03    0.91528E-05   -0.57859E-04  3450   0.180E-01
   1 F= -.71986597E+03 E0= -.71986308E+03  d E =-.577635E-02
```

The transitions use 1200 bands on a 3×3×2 mesh, and are amplified 7e+06 times. These are VASP's rows round the strongest, with the energy in eV on its own scale and ε₂ along xx, yy and zz, cut of the off-diagonal columns, which aren't used:

```
  13317.733649917294      0.000201067608      0.001568460983      0.002951118528
  13317.758040362356      0.000634762754      0.005259717088      0.009894946363
  13317.782430807418      0.002460753258      0.018774348644      0.035660526556
  13317.806821252478      0.010702791847      0.074348156417      0.142923708923
  13317.831211697539      0.035996284870      0.241578001135      0.466703069560
  13317.855602142601      0.079989571329      0.532141433652      1.028997833258
  13317.879992587663      0.113140153914      0.751259141168      1.452176527616
  13317.904383032725      0.100958611509      0.670192879933      1.294559137954
  13317.928773477786      0.056657391327      0.376143820104      0.726001703586
  13317.953163922848      0.019959820860      0.132534334329      0.255608989728
  13317.977554367910      0.004407800017      0.029273532983      0.056415577818
  13318.001944812970      0.000609439795      0.004048254947      0.007796208796
  13318.026335258031      0.000052703622      0.000350157230      0.000673887430
```

In the strongest row the mean of xx, yy and zz is 0.772, so before any further broadening σ = 13317.9 eV × (0.772/7e+06) × 1705 Å³/(ħc = 1973.3 eV Å) = 0.127 Mb, as 1 Å² is 100 Mb. The table's scale differs from the bands' by a constant, and on theirs that row is at 1.52 eV.

With the PAW file's arbitrary constant, the hole changes the energy by (-719.863) − (-1012.706) = 292.843 eV, and the lowest empty level is at 1.511 eV. So on the scale with that constant, which isn't the photon's energy, the transitions begin at 294.354 eV. This site stands for Br2, Br3, Br7, Br10, Br13, Br32, Br36.

A hole in Pd1's 1s shell, on a 2×2×2 mesh. The hole pulls an empty level down to the valence top or below it, and the gap, which is negative if an empty level of one spin lies under a filled one of the other, goes from 0.46 to 0.04 eV. Electrons flow into that level, and the charge may spread. The settings with the hole are below, and then the last cycles without it and with it.

```
ENCUT = 450
LREAL = Auto
NBANDS = 244
ISMEAR = 0
SIGMA = 0.03
NELECT = 468.0
METAGGA = R2SCAN
ICORELEVEL = 2
CLNT = 5
CLN = 1
CLL = 0
CLZ = 1

       N       E                     dE             d eps       ncg     rms          rms(c)
DAV:   9    -0.101122054717E+04    0.42641E-04   -0.12493E-03  4935   0.386E-01    0.527E-02
DAV:  10    -0.101122056493E+04   -0.17762E-04   -0.37264E-04  3555   0.171E-01
   1 F= -.10112206E+04 E0= -.10112206E+04  d E =-.281481E-25
the core state eigenenergies are
  56-  1s -24266.4615  2s  -3564.1925  2p  -3201.0943  3s   -651.1000  3p   -530.4885
       3d   -338.8323

       N       E                     dE             d eps       ncg     rms          rms(c)
DAV:  29    -0.964275329313E+03   -0.13192E-03   -0.39869E-04  4635   0.693E-02    0.769E-02
DAV:  30    -0.964275313989E+03    0.15324E-04   -0.51172E-05  2400   0.284E-02
   1 F= -.96427531E+03 E0= -.96426912E+03  d E =-.123841E-01
```

The transitions use 1200 bands on a 3×3×2 mesh, and are amplified 2e+07 times. These are VASP's rows round the strongest, with the energy in eV on its own scale and ε₂ along xx, yy and zz, cut of the off-diagonal columns, which aren't used:

```
  24173.148687792334      0.241239416432      0.114020816478      0.130896236237
  24173.174147010755      0.277012579317      0.118026187739      0.153490324577
  24173.199606229176      0.302961272566      0.114408660951      0.173474632710
  24173.225065447594      0.306053199170      0.117565245140      0.174480533247
  24173.250524666015      0.310668157322      0.146312404686      0.160736240553
  24173.275983884432      0.316844995619      0.189846594108      0.147040187916
  24173.301443102853      0.313129731672      0.213379214038      0.138351765584
  24173.326902321274      0.299715067505      0.199257163465      0.128639839965
  24173.352361539692      0.267256182222      0.166703703151      0.116321644095
  24173.377820758113      0.224270943795      0.146733322714      0.106970877162
  24173.403279976530      0.203128930211      0.152439160983      0.105445468504
  24173.428739194951      0.212227993587      0.177504050423      0.118942144102
  24173.454198413368      0.229020562162      0.203918086095      0.148771045743
```

In the strongest row the mean of xx, yy and zz is 0.222, so before any further broadening σ = 24173.3 eV × (0.222/2e+07) × 1705 Å³/(ħc = 1973.3 eV Å) = 0.0231 Mb, as 1 Å² is 100 Mb. The table's scale differs from the bands' by a constant, and on theirs that row is at 11.57 eV.

With the PAW file's arbitrary constant, the hole changes the energy by (-964.269) − (-1011.221) = 46.951 eV, and the lowest empty level is at 1.121 eV. So on the scale with that constant, which isn't the photon's energy, the transitions begin at 48.073 eV. This site stands for Pd1, Pd2.

### HgBr2, a competing phase

Within 0.02 Å its space group is Cmc21, and its cell of 6 atoms has these vectors in Å, which fix x, y and z: a₁ = (2.2190, -3.4292, 0.0000); a₂ = (2.2190, 3.4292, 0.0000); a₃ = (0.0000, 0.0000, 12.5155). Each atom's number in VASP's tables for this cell (a supercell has its own), its site and its fractional coordinates are:

```
  1 Br1   0.39117 0.60883 0.86802
  2 Br1   0.60883 0.39117 0.36802
  3 Br2   0.93505 0.06495 0.13202
  4 Br2   0.06495 0.93505 0.63202
  5 Hg1   0.33692 0.66308 0.49997
  6 Hg1   0.66308 0.33692 0.99997
```

(This table is printed above, under “Field gradients at the nuclei of Na9CaCu9Hg6Pd2Br36, polymorph F1”.)

Its holes are made in a supercell of 42 atoms, in which a hole's images lie at least 10.5 Å away. The electron leaves the cell, whose charge a uniform background cancels.

With this electronic permittivity, from r²SCAN for independent particles, the images' energy is 0.407 eV.

```
  frequency dependent      REAL DIELECTRIC FUNCTION (independent particle, no local field effects) density-density
     E(ev)        X           Y           Z
  ------------------------------------------------
    0.000000    3.902053    5.013165    4.780846
```

Only the diagonal is shown and used.

A hole in Br2's 1s shell, on a 2×2×2 mesh. The settings with the hole are below, and then the last cycles without it and with it.

```
ENCUT = 450
LREAL = Auto
NBANDS = 190
ISMEAR = 0
SIGMA = 0.03
METAGGA = R2SCAN
ICORELEVEL = 2
CLNT = 1
CLN = 1
CLL = 0
CLZ = 1
NELECT = 364.0

       N       E                     dE             d eps       ncg     rms          rms(c)
DAV:   5    -0.108520149577E+04    0.12927E-03   -0.14904E-03  3466   0.909E-02    0.134E-01
DAV:   6    -0.108520150728E+04   -0.11506E-04   -0.19201E-04  2456   0.292E-02
   1 F= -.10852015E+04 E0= -.10852015E+04  d E =-.503257E-18
the core state eigenenergies are
   1-  1s -13387.3213  2s  -1752.8128  2p  -1549.8232  3s   -242.9203  3p   -177.5688
       3d    -68.9821

       N       E                     dE             d eps       ncg     rms          rms(c)
DAV:  12    -0.791585611797E+03   -0.30936E-03   -0.36497E-03  3676   0.129E-01    0.160E-01
DAV:  13    -0.791585623846E+03   -0.12049E-04   -0.29157E-04  3208   0.500E-02
   1 F= -.79158562E+03 E0= -.79158562E+03  d E =-.689567E-15
```

The transitions use 928 bands on a 3×3×2 mesh, and are amplified 7e+06 times. These are VASP's rows round the strongest, with the energy in eV on its own scale and ε₂ along xx, yy and zz, cut of the off-diagonal columns, which aren't used:

```
  13317.509972651478      0.000002042357      0.036578761391      0.028019261777
  13317.534359896299      0.000010840937      0.144130083818      0.109580940608
  13317.558747141120      0.000047757253      0.462803271996      0.347242243892
  13317.583134385941      0.000160714700      1.310015447187      0.970212992159
  13317.607521630760      0.000375163641      2.971797100935      2.184753646835
  13317.631908875581      0.000576794378      4.731677434585      3.467133087027
  13317.656296120402      0.000572415360      4.930886457269      3.607206080193
  13317.680683365223      0.000364048313      3.277777242000      2.395217201579
  13317.705070610042      0.000147884093      1.377809538746      1.005855073585
  13317.729457854863      0.000038269644      0.365008503311      0.266218961298
  13317.753845099684      0.000006291396      0.060836241170      0.044328419539
  13317.778232344503      0.000000655107      0.006371114344      0.004637784673
  13317.802619589324      0.000000043080      0.000418775931      0.000304540744
```

In the strongest row the mean of xx, yy and zz is 2.85, so before any further broadening σ = 13317.7 eV × (2.85/7e+06) × 1333 Å³/(ħc = 1973.3 eV Å) = 0.366 Mb, as 1 Å² is 100 Mb. The table's scale differs from the bands' by a constant, and on theirs that row is at 1.30 eV.

With the PAW file's arbitrary constant, the hole changes the energy by (-791.586) − (-1085.202) = 293.616 eV, and the lowest empty level is at 1.224 eV. So on the scale with that constant, which isn't the photon's energy, the transitions begin at 294.840 eV. This site stands for Br1, Br2.

### NaBr, a competing phase

Within 0.02 Å its space group is Fm-3m, and its cell of 2 atoms has these vectors in Å, which fix x, y and z: a₁ = (0.0000, 2.9419, 2.9419); a₂ = (2.9419, 0.0000, 2.9419); a₃ = (2.9419, 2.9419, 0.0000). Each atom's number in VASP's tables for this cell (a supercell has its own), its site and its fractional coordinates are:

```
  1 Na1   0.50000 0.50000 0.50000
  2 Br1   0.00000 0.00000 0.00000
```

| Site | Atoms in the cell | Neighbours (within 1.2 times either atom's nearest, as they are or scaled by covalent radii, with no atom but hydrogen between; a cation among anions lists only those) |
| --- | --- | --- |
| Na1 | 1 | 6 Br at 2.94 Å |
| Br1 | 1 | 6 Na at 2.94 Å |

Its holes are made in a supercell of 26 atoms, in which a hole's images lie at least 9.3 Å away. The electron leaves the cell, whose charge a uniform background cancels.

With this electronic permittivity, from r²SCAN for independent particles, the images' energy is 0.824 eV.

(This output is printed above, under “Core-level photoemission of Na9CaCu9Hg6Pd2Br36, polymorph F1”.)

A hole in Na1's 1s shell, on a 2×2×2 mesh. The settings with the hole are below, and then the last cycles without it and with it.

(This output is printed above, under “Core-level photoemission of Na9CaCu9Hg6Pd2Br36, polymorph F1”.)

The transitions use 432 bands on a 3×3×3 mesh, and are amplified 40000 times. These are VASP's rows round the strongest, with the energy in eV on its own scale and ε₂ along xx, yy and zz, cut of the off-diagonal columns, which aren't used:

```
   1040.007811055568      0.208768525571      0.208768525571      0.208768525571
   1040.033072550425      0.202082123657      0.202082123657      0.202082123657
   1040.058334045282      0.423527160446      0.423527160446      0.423527160446
   1040.083595540139      0.719989516590      0.719989516590      0.719989516590
   1040.108857034996      1.002208160289      1.002208160289      1.002208160289
   1040.134118529853      1.299096871197      1.299096871197      1.299096871197
   1040.159380024710      1.529306386760      1.529306386760      1.529306386760
   1040.184641519568      1.493467231438      1.493467231438      1.493467231438
   1040.209903014425      1.166055842207      1.166055842207      1.166055842207
   1040.235164509282      0.716202292624      0.716202292624      0.716202292624
   1040.260426004139      0.331213100895      0.331213100895      0.331213100895
   1040.285687498996      0.108310654452      0.108310654452      0.108310654452
   1040.310948993853      0.024170088240      0.024170088240      0.024170088240
```

In the strongest row the mean of xx, yy and zz is 1.53, so before any further broadening σ = 1040.2 eV × (1.53/40000) × 662 Å³/(ħc = 1973.3 eV Å) = 1.33 Mb, as 1 Å² is 100 Mb. The table's scale differs from the bands' by a constant, and on theirs that row is at 6.41 eV.

With the PAW file's arbitrary constant, the hole changes the energy by (-448.781) − (-266.058) = -182.724 eV, and the lowest empty level is at 3.244 eV. So on the scale with that constant, which isn't the photon's energy, the transitions begin at -179.480 eV. This site stands for Na1.

A hole in Br1's 1s shell, on a 2×2×2 mesh. The settings with the hole are below, and then the last cycles without it and with it.

```
ENCUT = 450
LREAL = Auto
NBANDS = 60
ISMEAR = 0
SIGMA = 0.03
METAGGA = R2SCAN
ICORELEVEL = 2
CLNT = 2
CLN = 1
CLL = 0
CLZ = 1
NELECT = 104.0

       N       E                     dE             d eps       ncg     rms          rms(c)
DAV:   4    -0.266085478745E+03   -0.15630E-03   -0.27202E-04   636   0.689E-02    0.537E-02
DAV:   5    -0.266085453141E+03    0.25604E-04   -0.65858E-05   400   0.356E-02
   1 F= -.26608545E+03 E0= -.26608545E+03  d E =-.240798E-11
the core state eigenenergies are
  14-  1s -13386.0998  2s  -1751.6157  2p  -1548.6231  3s   -241.7496  3p   -176.3987
       3d    -67.8162

       N       E                     dE             d eps       ncg     rms          rms(c)
DAV:  10     0.269257459877E+02   -0.97534E-04   -0.29262E-04   560   0.621E-02    0.267E-02
DAV:  11     0.269257272428E+02   -0.18745E-04   -0.61718E-05   416   0.290E-02
   1 F= 0.26925727E+02 E0= 0.26925727E+02  d E =-.443230E-18
```

The transitions use 432 bands on a 3×3×3 mesh, and are amplified 7e+06 times. These are VASP's rows round the strongest, with the energy in eV on its own scale and ε₂ along xx, yy and zz, cut of the off-diagonal columns, which aren't used:

```
  13324.274935337373      0.568537137219      0.568537137219      0.568537137219
  13324.299295705436      0.660392020904      0.660392020904      0.660392020904
  13324.323656073497      0.675069416766      0.675069416766      0.675069416766
  13324.348016441560      0.649437890643      0.649437890643      0.649437890643
  13324.372376809622      0.809544778648      0.809544778648      0.809544778648
  13324.396737177683      1.190525574820      1.190525574820      1.190525574820
  13324.421097545746      1.478362903743      1.478362903743      1.478362903743
  13324.445457913807      1.433730792643      1.433730792643      1.433730792643
  13324.469818281870      1.181077356908      1.181077356908      1.181077356908
  13324.494178649931      0.986586238278      0.986586238278      0.986586238278
  13324.518539017994      1.035826690235      1.035826690235      1.035826690235
  13324.542899386057      1.245805631910      1.245805631910      1.245805631910
  13324.567259754118      1.272799567377      1.272799567377      1.272799567377
```

In the strongest row the mean of xx, yy and zz is 1.48, so before any further broadening σ = 13324.4 eV × (1.48/7e+06) × 662 Å³/(ħc = 1973.3 eV Å) = 0.0944 Mb, as 1 Å² is 100 Mb. The table's scale differs from the bands' by a constant, and on theirs that row is at 8.06 eV.

With the PAW file's arbitrary constant, the hole changes the energy by (26.926) − (-266.085) = 293.011 eV, and the lowest empty level is at 4.149 eV. So on the scale with that constant, which isn't the photon's energy, the transitions begin at 297.161 eV. This site stands for Br1.

### CuBr, a competing phase

Within 0.02 Å its space group is F-43m, and its cell of 2 atoms has these vectors in Å, which fix x, y and z: a₁ = (0.0000, 2.8119, 2.8119); a₂ = (2.8119, 0.0000, 2.8119); a₃ = (2.8119, 2.8119, 0.0000). Each atom's number in VASP's tables for this cell (a supercell has its own), its site and its fractional coordinates are:

```
  1 Cu1   0.00000 0.00000 0.00000
  2 Br1   0.25000 0.25000 0.25000
```

| Site | Atoms in the cell | Neighbours (within 1.2 times either atom's nearest, as they are or scaled by covalent radii, with no atom but hydrogen between; a cation among anions lists only those) |
| --- | --- | --- |
| Cu1 | 1 | 4 Br at 2.44 Å |
| Br1 | 1 | 4 Cu at 2.44 Å |

Its holes are made in a supercell of 26 atoms, in which a hole's images lie at least 8.9 Å away. The electron leaves the cell, whose charge a uniform background cancels.

With this electronic permittivity, from r²SCAN for independent particles, the images' energy is 0.466 eV.

```
  frequency dependent      REAL DIELECTRIC FUNCTION (independent particle, no local field effects) density-density
     E(ev)        X           Y           Z
  ------------------------------------------------
    0.000000    5.345875    5.345875    5.345875
```

Only the diagonal is shown and used.

A hole in Cu1's 1s shell, on a 3×3×3 mesh. The settings with the hole are below, and then the last cycles without it and with it.

```
ENCUT = 450
LREAL = Auto
NBANDS = 125
ISMEAR = 0
SIGMA = 0.03
METAGGA = R2SCAN
ICORELEVEL = 2
CLNT = 1
CLN = 1
CLL = 0
CLZ = 1
NELECT = 234.0

       N       E                     dE             d eps       ncg     rms          rms(c)
DAV:  11    -0.321936159408E+03    0.10830E-03   -0.28668E-04  1632   0.193E-01    0.659E-02
DAV:  12    -0.321936151918E+03    0.74899E-05   -0.19635E-04  1640   0.154E-01
   1 F= -.32193615E+03 E0= -.32193615E+03  d E =-.202161E-14
the core state eigenenergies are
   1-  1s  -8905.0354  2s  -1075.3622  2p   -931.0149  3s   -115.7644  3p    -72.4248

       N       E                     dE             d eps       ncg     rms          rms(c)
DAV:  12    -0.380938576829E+03    0.78939E-04   -0.46023E-04  2192   0.240E-01    0.114E-01
DAV:  13    -0.380938579411E+03   -0.25816E-05   -0.79443E-05  1160   0.104E-01
   1 F= -.38093858E+03 E0= -.38093858E+03  d E =-.473451E-12
```

The transitions use 448 bands on a 4×4×4 mesh, and are amplified 3e+06 times. These are VASP's rows round the strongest, with the energy in eV on its own scale and ε₂ along xx, yy and zz, cut of the off-diagonal columns, which aren't used:

```
   8860.166994668847      0.926384057234      0.926384057234      0.926384057234
   8860.190984406672      0.762851591723      0.762851591723      0.762851591723
   8860.214974144497      0.771292242570      0.771292242570      0.771292242570
   8860.238963882324      1.069307045953      1.069307045953      1.069307045953
   8860.262953620149      1.632898294275      1.632898294275      1.632898294275
   8860.286943357974      2.196163661852      2.196163661852      2.196163661852
   8860.310933095800      2.409235548835      2.409235548835      2.409235548835
   8860.334922833626      2.276730435408      2.276730435408      2.276730435408
   8860.358912571452      2.058552543569      2.058552543569      2.058552543569
   8860.382902309277      1.746990461065      1.746990461065      1.746990461065
   8860.406892047102      1.266377526902      1.266377526902      1.266377526902
   8860.430881784929      0.868349802285      0.868349802285      0.868349802285
   8860.454871522754      0.788595256785      0.788595256785      0.788595256785
```

In the strongest row the mean of xx, yy and zz is 2.41, so before any further broadening σ = 8860.3 eV × (2.41/3e+06) × 578 Å³/(ħc = 1973.3 eV Å) = 0.208 Mb, as 1 Å² is 100 Mb. The table's scale differs from the bands' by a constant, and on theirs that row is at 9.87 eV.

With the PAW file's arbitrary constant, the hole changes the energy by (-380.939) − (-321.936) = -59.002 eV, and the lowest empty level is at 4.123 eV. So on the scale with that constant, which isn't the photon's energy, the transitions begin at -54.880 eV. This site stands for Cu1.

A hole in Br1's 1s shell, on a 3×3×3 mesh. The settings with the hole are below, and then the last cycles without it and with it.

```
ENCUT = 450
LREAL = Auto
NBANDS = 125
ISMEAR = 0
SIGMA = 0.03
METAGGA = R2SCAN
ICORELEVEL = 2
CLNT = 2
CLN = 1
CLL = 0
CLZ = 1
NELECT = 234.0

       N       E                     dE             d eps       ncg     rms          rms(c)
DAV:  11    -0.321928097996E+03    0.29233E-04   -0.30189E-04  1912   0.173E-01    0.273E-02
DAV:  12    -0.321928109678E+03   -0.11682E-04   -0.20893E-04  1344   0.224E-01
   1 F= -.32192811E+03 E0= -.32192811E+03  d E =-.624109E-14
the core state eigenenergies are
  14-  1s -13385.9532  2s  -1751.4263  2p  -1548.4377  3s   -241.5409  3p   -176.1887
       3d    -67.5990

       N       E                     dE             d eps       ncg     rms          rms(c)
DAV:  12    -0.296622604264E+02    0.18425E-04   -0.27936E-04  1960   0.148E-01    0.317E-02
DAV:  13    -0.296622397648E+02    0.20662E-04   -0.13209E-04  1368   0.159E-01
   1 F= -.29662240E+02 E0= -.29662240E+02  d E =-.376185E-20
```

The transitions use 448 bands on a 4×4×4 mesh, and are amplified 7e+06 times. These are VASP's rows round the strongest, with the energy in eV on its own scale and ε₂ along xx, yy and zz, cut of the off-diagonal columns, which aren't used:

```
  13323.150089741122      0.636836887395      0.636836887395      0.636836887395
  13323.174476218670      0.578300312950      0.578300312950      0.578300312950
  13323.198862696219      0.688470305651      0.688470305651      0.688470305651
  13323.223249173767      0.931585470527      0.931585470527      0.931585470527
  13323.247635651316      1.199669464731      1.199669464731      1.199669464731
  13323.272022128864      1.372409306366      1.372409306366      1.372409306366
  13323.296408606413      1.374706521580      1.374706521580      1.374706521580
  13323.320795083961      1.251987044331      1.251987044331      1.251987044331
  13323.345181561510      1.094730172545      1.094730172545      1.094730172545
  13323.369568039057      0.934175469485      0.934175469485      0.934175469485
  13323.393954516607      0.772474350950      0.772474350950      0.772474350950
  13323.418340994154      0.626314236289      0.626314236289      0.626314236289
  13323.442727471704      0.519412611345      0.519412611345      0.519412611345
```

In the strongest row the mean of xx, yy and zz is 1.37, so before any further broadening σ = 13323.3 eV × (1.37/7e+06) × 578 Å³/(ħc = 1973.3 eV Å) = 0.0766 Mb, as 1 Å² is 100 Mb. The table's scale differs from the bands' by a constant, and on theirs that row is at 6.94 eV.

With the PAW file's arbitrary constant, the hole changes the energy by (-29.662) − (-321.928) = 292.266 eV, and the lowest empty level is at 4.098 eV. So on the scale with that constant, which isn't the photon's energy, the transitions begin at 296.364 eV. This site stands for Br1.

### PdBr2, a competing phase

Within 0.02 Å its space group is C2/c, and its cell of 6 atoms has these vectors in Å, which fix x, y and z: a₁ = (0.0000, 3.9311, 0.0000); a₂ = (-1.3126, 0.0000, 6.3956); a₃ = (6.4293, -1.9656, 0.0163). Each atom's number in VASP's tables for this cell (a supercell has its own), its site and its fractional coordinates are:

```
  1 Br1   0.18151 0.69808 0.73499
  2 Br1   0.44652 0.80192 0.26501
  3 Br1   0.81849 0.30192 0.26501
  4 Br1   0.55348 0.19808 0.73499
  5 Pd1   0.50000 0.00000 0.00000
  6 Pd1   0.50000 0.50000 0.00000
```

| Site | Atoms in the cell | Neighbours (within 1.2 times either atom's nearest, as they are or scaled by covalent radii, with no atom but hydrogen between; a cation among anions lists only those) |
| --- | --- | --- |
| Br1 | 4 | 2 Pd at 2.45 Å |
| Pd1 | 2 | 4 Br at 2.45 Å |

Its holes are made in a supercell of 36 atoms, in which a hole's images lie at least 10.1 Å away. The electron leaves the cell, whose charge a uniform background cancels.

With this electronic permittivity, from r²SCAN for independent particles, the images' energy is 0.317 eV.

(This output is printed above, under “Core-level photoemission of Na9CaCu9Hg6Pd2Br36, polymorph F1”.)

A hole in Br1's 1s shell, on a 3×3×2 mesh. The settings with the hole are below, and then the last cycles without it and with it.

```
ENCUT = 450
LREAL = Auto
NBANDS = 152
ISMEAR = 0
SIGMA = 0.03
METAGGA = R2SCAN
ICORELEVEL = 2
CLNT = 1
CLN = 1
CLL = 0
CLZ = 1
NELECT = 288.0

       N       E                     dE             d eps       ncg     rms          rms(c)
DAV:   6    -0.608440269139E+03    0.11096E-03   -0.89027E-04  3416   0.118E-01    0.384E-02
DAV:   7    -0.608440276502E+03   -0.73639E-05   -0.68135E-05  1808   0.250E-02
   1 F= -.60844028E+03 E0= -.60844028E+03  d E =-.255020E-18
the core state eigenenergies are
   1-  1s -13386.0495  2s  -1751.5296  2p  -1548.5409  3s   -241.6362  3p   -176.2843
       3d    -67.6956

       N       E                     dE             d eps       ncg     rms          rms(c)
DAV:  12    -0.316333761386E+03   -0.16818E-03   -0.40369E-04  3296   0.532E-02    0.466E-02
DAV:  13    -0.316333793104E+03   -0.31718E-04   -0.39065E-05  1832   0.197E-02
   1 F= -.31633379E+03 E0= -.31633379E+03  d E =-.172769E-11
```

The transitions use 688 bands on a 3×3×3 mesh, and are amplified 7e+06 times. These are VASP's rows round the strongest, with the energy in eV on its own scale and ε₂ along xx, yy and zz, cut of the off-diagonal columns, which aren't used:

```
  13318.553644305937      0.009073895254      0.002864279954      0.013101422852
  13318.577983843323      0.050643126123      0.015456422229      0.087582771921
  13318.602323380710      0.192028288250      0.056113034072      0.394311616639
  13318.626662918097      0.506103325147      0.140483876987      1.207547690940
  13318.651002455485      0.957091729932      0.251784614625      2.535383179071
  13318.675341992870      1.370811677243      0.344830921573      3.690306336140
  13318.699681530257      1.645218932548      0.405835717612      3.817507512616
  13318.724021067645      1.947009477725      0.486863264004      2.964018446351
  13318.748360605032      2.489292636413      0.638437706225      1.909941126819
  13318.772700142417      2.965023533310      0.771468613451      1.159519482638
  13318.797039679805      2.682653814152      0.701200408112      0.685284514644
  13318.821379217192      1.656541614264      0.433101294885      0.346982512118
  13318.845718754579      0.670483361411      0.175047930215      0.129393175927
```

In the strongest row the mean of xx, yy and zz is 1.96, so before any further broadening σ = 13318.7 eV × (1.96/7e+06) × 970 Å³/(ħc = 1973.3 eV Å) = 0.183 Mb, as 1 Å² is 100 Mb. The table's scale differs from the bands' by a constant, and on theirs that row is at 2.34 eV.

With the PAW file's arbitrary constant, the hole changes the energy by (-316.334) − (-608.440) = 292.106 eV, and the lowest empty level is at 2.284 eV. So on the scale with that constant, which isn't the photon's energy, the transitions begin at 294.390 eV. This site stands for Br1.

A hole in Pd1's 1s shell, on a 3×3×2 mesh. The hole pulls an empty level down to the valence top or below it, and the gap, which is negative if an empty level of one spin lies under a filled one of the other, goes from 0.83 to 0.02 eV. Electrons flow into that level, and the charge may spread. The settings with the hole are below, and then the last cycles without it and with it.

```
ENCUT = 450
LREAL = Auto
NBANDS = 156
ISMEAR = 0
SIGMA = 0.03
NELECT = 296.0
METAGGA = R2SCAN
ICORELEVEL = 2
CLNT = 2
CLN = 1
CLL = 0
CLZ = 1

       N       E                     dE             d eps       ncg     rms          rms(c)
DAV:  40    -0.606953717247E+03    0.18286E-03   -0.99963E-04  5640   0.242E-01    0.125E-01
DAV:  41    -0.606953697417E+03    0.19830E-04   -0.12019E-04  2652   0.387E-02
   1 F= -.60695370E+03 E0= -.60695370E+03  d E =-.546922E-47
the core state eigenenergies are
  25-  1s -24265.6671  2s  -3563.4121  2p  -3200.3132  3s   -650.3198  3p   -529.7084
       3d   -338.0528

       N       E                     dE             d eps       ncg     rms          rms(c)
DAV:  27    -0.560296157825E+03    0.14652E-03   -0.73919E-04  3984   0.103E-01    0.942E-02
DAV:  28    -0.560296172685E+03   -0.14860E-04   -0.66342E-05  2152   0.301E-02
   1 F= -.56029617E+03 E0= -.56029320E+03  d E =-.594669E-02
```

The transitions use 704 bands on a 3×3×3 mesh, and are amplified 2e+07 times. These are VASP's rows round the strongest, with the energy in eV on its own scale and ε₂ along xx, yy and zz, cut of the off-diagonal columns, which aren't used:

```
  24168.599976685302      0.007464483691      0.938191006053      0.200589432911
  24168.625438133142      0.009189013224      1.065503608470      0.235300803859
  24168.650899580982      0.010207837898      1.121291212562      0.252009607715
  24168.676361028818      0.011017851251      1.166708631531      0.264038275433
  24168.701822476658      0.012897266705      1.269947985081      0.287694723748
  24168.727283924498      0.015354014174      1.448731252672      0.327053553283
  24168.752745372338      0.016232493066      1.549799217584      0.350028288746
  24168.778206820178      0.014282391669      1.409490145988      0.318460830205
  24168.803668268018      0.010448839539      1.141942371957      0.248463085193
  24168.829129715854      0.007660741776      1.036034833469      0.204862498177
  24168.854591163694      0.007474822763      1.046614003767      0.196415263769
  24168.880052611534      0.008560224399      0.897227597644      0.173372519576
  24168.905514059374      0.009184957298      0.611249344133      0.127878303125
```

In the strongest row the mean of xx, yy and zz is 0.639, so before any further broadening σ = 24168.8 eV × (0.639/2e+07) × 970 Å³/(ħc = 1973.3 eV Å) = 0.038 Mb, as 1 Å² is 100 Mb. The table's scale differs from the bands' by a constant, and on theirs that row is at 7.02 eV.

With the PAW file's arbitrary constant, the hole changes the energy by (-560.293) − (-606.954) = 46.660 eV, and the lowest empty level is at 1.664 eV. So on the scale with that constant, which isn't the photon's energy, the transitions begin at 48.325 eV. This site stands for Pd1.

### CaBr2, a competing phase

Within 0.02 Å its space group is R-3m, and its cell of 3 atoms has these vectors in Å, which fix x, y and z: a₁ = (-4.2290, 0.0000, 0.0000); a₂ = (2.1145, -3.6624, 0.0000); a₃ = (2.1145, 1.2208, 6.2474). Each atom's number in VASP's tables for this cell (a supercell has its own), its site and its fractional coordinates are:

```
  1 Ca1   0.00000 0.50000 0.50000
  2 Br1   0.50068 0.75034 0.25103
  3 Br1   0.49932 0.24966 0.74897
```

| Site | Atoms in the cell | Neighbours (within 1.2 times either atom's nearest, as they are or scaled by covalent radii, with no atom but hydrogen between; a cation among anions lists only those) |
| --- | --- | --- |
| Ca1 | 1 | 6 Br at 2.89 Å |
| Br1 | 2 | 3 Ca at 2.89 Å |

Its holes are made in a supercell of 33 atoms, in which a hole's images lie at least 10.8 Å away. The electron leaves the cell, whose charge a uniform background cancels.

With this electronic permittivity, from r²SCAN for independent particles, the images' energy is 0.621 eV.

(This output is printed above, under “Core-level photoemission of Na9CaCu9Hg6Pd2Br36, polymorph F1”.)

A hole in Ca1's 1s shell, on a 2×2×2 mesh. The settings with the hole are below, and then the last cycles without it and with it.

```
ENCUT = 450
LREAL = Auto
NBANDS = 130
ISMEAR = 0
SIGMA = 0.03
NELECT = 244.0
METAGGA = R2SCAN
ICORELEVEL = 2
CLNT = 1
CLN = 1
CLL = 0
CLZ = 1

       N       E                     dE             d eps       ncg     rms          rms(c)
DAV:   8    -0.450062099169E+03   -0.36471E-04   -0.16578E-04  1848   0.566E-02    0.172E-02
DAV:   9    -0.450062101836E+03   -0.26671E-05   -0.53875E-05  1392   0.501E-02
   1 F= -.45006210E+03 E0= -.45006210E+03  d E =-.576960E-12
the core state eigenenergies are
   1-  1s  -3982.4914  2s   -419.2159  2p   -339.9604

       N       E                     dE             d eps       ncg     rms          rms(c)
DAV:  14    -0.491746021994E+03   -0.22523E-05   -0.34956E-04  2408   0.517E-02    0.145E-01
DAV:  15    -0.491745997378E+03    0.24616E-04   -0.58119E-05  1432   0.430E-02
   1 F= -.49174600E+03 E0= -.49174600E+03  d E =-.124362E-44
```

The transitions use 720 bands on a 3×3×3 mesh, and are amplified 600000 times. These are VASP's rows round the strongest, with the energy in eV on its own scale and ε₂ along xx, yy and zz, cut of the off-diagonal columns, which aren't used:

```
   3956.318568684888      0.232562520481      0.336919348851      0.122489559675
   3956.343786383097      0.234052179075      0.348323511223      0.143653264491
   3956.369004081305      0.326866222143      0.473365120977      0.214912654913
   3956.394221779514      0.453342817525      0.669292584891      0.350291978871
   3956.419439477722      0.552852045306      0.785183854123      0.510382275608
   3956.444657175930      0.639586791762      0.757211157727      0.654372396944
   3956.469874874139      0.711805187936      0.668111623676      0.736681274945
   3956.495092572347      0.711740798866      0.596944848076      0.678892939840
   3956.520310270556      0.651741370658      0.560036992922      0.519530531010
   3956.545527968764      0.623810428897      0.564616088682      0.421556941862
   3956.570745666972      0.643161510527      0.585118625851      0.431981554634
   3956.595963365181      0.640021056461      0.594143061954      0.461108115581
   3956.621181063389      0.613076709799      0.606523108981      0.439166413163
```

In the strongest row the mean of xx, yy and zz is 0.706, so before any further broadening σ = 3956.5 eV × (0.706/600000) × 1064 Å³/(ħc = 1973.3 eV Å) = 0.251 Mb, as 1 Å² is 100 Mb. The table's scale differs from the bands' by a constant, and on theirs that row is at 9.32 eV.

With the PAW file's arbitrary constant, the hole changes the energy by (-491.746) − (-450.062) = -41.684 eV, and the lowest empty level is at 1.657 eV. So on the scale with that constant, which isn't the photon's energy, the transitions begin at -40.027 eV. This site stands for Ca1.

A hole in Br1's 1s shell, on a 2×2×2 mesh. The settings with the hole are below, and then the last cycles without it and with it.

```
ENCUT = 450
LREAL = Auto
NBANDS = 129
ISMEAR = 0
SIGMA = 0.03
METAGGA = R2SCAN
ICORELEVEL = 2
CLNT = 2
CLN = 1
CLL = 0
CLZ = 1
NELECT = 242.0

       N       E                     dE             d eps       ncg     rms          rms(c)
DAV:   7    -0.445114969380E+03    0.54120E-04   -0.70792E-05  1336   0.571E-02    0.193E-02
DAV:   8    -0.445114990140E+03   -0.20760E-04   -0.38359E-05  1226   0.249E-02
   1 F= -.44511499E+03 E0= -.44511499E+03  d E =-.129416E-13
the core state eigenenergies are
  12-  1s -13386.3149  2s  -1751.8328  2p  -1548.8398  3s   -241.9741  3p   -176.6236
       3d    -68.0415

       N       E                     dE             d eps       ncg     rms          rms(c)
DAV:  16    -0.151888096187E+03    0.72126E-04   -0.32568E-04  2296   0.999E-02    0.341E-02
DAV:  17    -0.151888077799E+03    0.18388E-04   -0.86454E-05  1584   0.350E-02
   1 F= -.15188808E+03 E0= -.15188808E+03  d E =-.748282E-16
```

The transitions use 720 bands on a 3×3×3 mesh, and are amplified 7e+06 times. These are VASP's rows round the strongest, with the energy in eV on its own scale and ε₂ along xx, yy and zz, cut of the off-diagonal columns, which aren't used:

```
  13322.029823834961      0.171490968653      0.270085976491      0.135761999521
  13322.054205449354      0.230936128694      0.345255152029      0.151944575399
  13322.078587063746      0.300314750582      0.469342673150      0.149084350334
  13322.102968678140      0.410010181941      0.598124901919      0.143372413335
  13322.127350292534      0.587567277810      0.669649576320      0.148023215955
  13322.151731906926      0.771600421027      0.678762494150      0.155588263911
  13322.176113521320      0.874054251657      0.659565712356      0.148409624072
  13322.200495135714      0.894817860815      0.647328475246      0.123791196261
  13322.224876750108      0.868802814333      0.649018769980      0.098515148661
  13322.249258364500      0.816525468236      0.635579673759      0.087279699714
  13322.273639978894      0.771870418168      0.594925100388      0.091215180600
  13322.298021593288      0.715959333336      0.544603007485      0.101354202076
  13322.322403207681      0.591338473032      0.490835529541      0.110220657288
```

In the strongest row the mean of xx, yy and zz is 0.561, so before any further broadening σ = 13322.2 eV × (0.561/7e+06) × 1064 Å³/(ħc = 1973.3 eV Å) = 0.0576 Mb, as 1 Å² is 100 Mb. The table's scale differs from the bands' by a constant, and on theirs that row is at 5.82 eV.

With the PAW file's arbitrary constant, the hole changes the energy by (-151.888) − (-445.115) = 293.227 eV, and the lowest empty level is at 4.287 eV. So on the scale with that constant, which isn't the photon's energy, the transitions begin at 297.514 eV. This site stands for Br1.

### The spectra

Each is the mean over directions and sites, broadened by a Gaussian of 0.7 eV and a Lorentzian of 0.4 eV. Energies are counted from where the reference's curve first reaches half its greatest height. Two crystals' maxima need not be the same features. So the reference's whole curve is moved, in steps of 0.01 eV up to 4 either way, and scaled, until it fits the other best by least squares, leaving out the last 4 eV. The misfit is the root mean square of what is left, as a share of the curve's own, and the shift is given only where that is under 15%. Transitions are kept up to 20 eV above the lowest empty level, or until bands run out, so an edge with weak low states ends soon after its main peak. A charged cell's images would raise a tightly bound final state by their energy and lower a free one by as much, so they aren't corrected for. The error bar is the largest of the difference between two crystals' image energies, the fit's own uncertainty, taken as half the range of shifts whose misfit is within a tenth of the best, and the spectra's step of 0.05 eV. Hg's edge in Na9CaCu9Hg6Pd2Br36 wasn't calculated. In F1-1 these sites' edges stand in for their element's other sites: Na3, Na4, Na6, Na7 and Na8 (of 9 sites); Cu2, Cu3, Cu4, Cu5, Cu6, Cu7, Cu8 and Cu9 (of 9 sites); Br5, Br6, Br16, Br19, Br25, Br27, Br29 and Br32 (of 36 sites); Pd1 (of 2 sites). A hole on Br closes or all but closes the gap in Na9CaCu9Hg6Pd2Br36, so its charge may spread there. A hole on Pd closes or all but closes the gap in Na9CaCu9Hg6Pd2Br36, PdBr2, so its charge may spread there.

#### Na

The curves' zero, the half height of NaBr's, lies at -177.09 eV on the scale with the file's constant. The cross-sections are in Mb per atom.

| Energy (eV) | Na9CaCu9Hg6Pd2Br36 (F1) | NaBr |
| --- | --- | --- |
| -6.95 | 0 | 0 |
| -6.70 | 0 | 0 |
| -6.45 | 0 | 0 |
| -6.20 | 0 | 0 |
| -5.95 | 0 | 0 |
| -5.70 | 0 | 0 |
| -5.45 | 0.000528 | 0.000418 |
| -5.20 | 0.000793 | 0.000774 |
| -4.95 | 0.00112 | 0.00106 |
| -4.70 | 0.0015 | 0.00131 |
| -4.45 | 0.00201 | 0.00159 |
| -4.20 | 0.00264 | 0.00185 |
| -3.95 | 0.00338 | 0.00212 |
| -3.70 | 0.00405 | 0.00246 |
| -3.45 | 0.00452 | 0.00296 |
| -3.20 | 0.00499 | 0.00356 |
| -2.95 | 0.00575 | 0.00428 |
| -2.70 | 0.00689 | 0.00517 |
| -2.45 | 0.00829 | 0.00621 |
| -2.20 | 0.00978 | 0.00746 |
| -1.95 | 0.0114 | 0.00895 |
| -1.70 | 0.0136 | 0.0109 |
| -1.45 | 0.0177 | 0.0136 |
| -1.20 | 0.0257 | 0.018 |
| -0.95 | 0.041 | 0.0257 |
| -0.70 | 0.0682 | 0.0411 |
| -0.45 | 0.11 | 0.0734 |
| -0.20 | 0.164 | 0.136 |
| +0.05 | 0.225 | 0.234 |
| +0.30 | 0.284 | 0.342 |
| +0.55 | 0.331 | 0.407 |
| +0.80 | 0.358 | 0.397 |
| +1.05 | 0.363 | 0.339 |
| +1.30 | 0.353 | 0.279 |
| +1.55 | 0.335 | 0.238 |
| +1.80 | 0.316 | 0.225 |
| +2.05 | 0.301 | 0.246 |
| +2.30 | 0.289 | 0.292 |
| +2.55 | 0.281 | 0.331 |
| +2.80 | 0.271 | 0.346 |
| +3.05 | 0.257 | 0.334 |
| +3.30 | 0.236 | 0.296 |
| +3.55 | 0.212 | 0.247 |
| +3.80 | 0.191 | 0.205 |
| +4.05 | 0.175 | 0.176 |
| +4.30 | 0.163 | 0.159 |
| +4.55 | 0.152 | 0.15 |
| +4.80 | 0.142 | 0.142 |
| +5.05 | 0.133 | 0.13 |
| +5.30 | 0.125 | 0.116 |
| +5.55 | 0.118 | 0.0995 |
| +5.80 | 0.112 | 0.0859 |
| +6.05 | 0.109 | 0.0822 |
| +6.30 | 0.108 | 0.0917 |
| +6.55 | 0.111 | 0.11 |
| +6.80 | 0.116 | 0.129 |
| +7.05 | 0.122 | 0.144 |
| +7.30 | 0.128 | 0.15 |
| +7.55 | 0.133 | 0.139 |
| +7.80 | 0.136 | 0.122 |
| +8.05 | 0.137 | 0.113 |
| +8.30 | 0.135 | 0.121 |
| +8.55 | 0.131 | 0.138 |
| +8.80 | 0.129 | 0.155 |
| +9.05 | 0.128 | 0.165 |
| +9.30 | 0.128 | 0.167 |
| +9.55 | 0.129 | 0.165 |
| +9.80 | 0.13 | 0.165 |
| +10.05 | 0.13 | 0.169 |
| +10.30 | 0.132 | 0.17 |
| +10.55 | 0.133 | 0.167 |
| +10.80 | 0.133 | 0.161 |
| +11.05 | 0.132 | 0.15 |
| +11.30 | 0.131 | 0.137 |
| +11.55 | 0.132 | 0.123 |
| +11.80 | 0.134 | 0.11 |
| +12.05 | 0.135 | 0.1 |
| +12.30 | 0.134 | 0.0956 |
| +12.55 | 0.133 | 0.0974 |
| +12.80 | 0.13 | 0.104 |
| +13.05 | 0.127 | 0.111 |
| +13.30 | 0.124 | 0.116 |
| +13.55 | 0.122 | 0.117 |
| +13.80 | 0.121 | 0.112 |
| +14.05 | 0.121 | 0.103 |
| +14.30 | 0.123 | 0.0959 |
| +14.55 | 0.125 | 0.091 |
| +14.80 | 0.126 | 0.0855 |
| +15.05 |  | 0.0814 |
| +15.30 |  | 0.0828 |
| +15.55 |  | 0.0902 |
| +15.80 |  | 0.0978 |
| +16.05 |  | 0.0979 |
| +16.30 |  | 0.0901 |

#### Ca

The curves' zero, the half height of CaBr2's, lies at -35.11 eV on the scale with the file's constant. The cross-sections are in Mb per atom.

| Energy (eV) | Na9CaCu9Hg6Pd2Br36 (F1) | CaBr2 |
| --- | --- | --- |
| -7.90 | 0 | 0 |
| -7.65 | 0 | 0 |
| -7.40 | 0 | 0 |
| -7.15 | 0 | 0 |
| -6.90 | 0 | 0 |
| -6.65 | 0 | 0 |
| -6.40 | 0 | 0 |
| -6.15 | 0.000133 | 0 |
| -5.90 | 0.000184 | 0 |
| -5.65 | 0.000252 | 0.000132 |
| -5.40 | 0.000342 | 0.000183 |
| -5.15 | 0.000462 | 0.000241 |
| -4.90 | 0.000592 | 0.000331 |
| -4.65 | 0.000713 | 0.000429 |
| -4.40 | 0.000853 | 0.000543 |
| -4.15 | 0.00104 | 0.000661 |
| -3.90 | 0.00124 | 0.000783 |
| -3.65 | 0.00143 | 0.000931 |
| -3.40 | 0.00164 | 0.0011 |
| -3.15 | 0.0019 | 0.00134 |
| -2.90 | 0.00227 | 0.00164 |
| -2.65 | 0.00289 | 0.00198 |
| -2.40 | 0.00388 | 0.00244 |
| -2.15 | 0.00549 | 0.00308 |
| -1.90 | 0.00825 | 0.00409 |
| -1.65 | 0.0129 | 0.00578 |
| -1.40 | 0.0197 | 0.0087 |
| -1.15 | 0.0285 | 0.014 |
| -0.90 | 0.0379 | 0.0231 |
| -0.65 | 0.0467 | 0.0354 |
| -0.40 | 0.0535 | 0.0473 |
| -0.15 | 0.0583 | 0.0565 |
| +0.10 | 0.0621 | 0.0648 |
| +0.35 | 0.0658 | 0.075 |
| +0.60 | 0.0702 | 0.0877 |
| +0.85 | 0.076 | 0.101 |
| +1.10 | 0.0851 | 0.11 |
| +1.35 | 0.0982 | 0.111 |
| +1.60 | 0.112 | 0.106 |
| +1.85 | 0.119 | 0.1 |
| +2.10 | 0.116 | 0.099 |
| +2.35 | 0.108 | 0.105 |
| +2.60 | 0.101 | 0.116 |
| +2.85 | 0.0968 | 0.12 |
| +3.10 | 0.0941 | 0.112 |
| +3.35 | 0.0898 | 0.0969 |
| +3.60 | 0.0834 | 0.0833 |
| +3.85 | 0.0761 | 0.0733 |
| +4.10 | 0.0693 | 0.066 |
| +4.35 | 0.0635 | 0.0604 |
| +4.60 | 0.0589 | 0.0561 |
| +4.85 | 0.0553 | 0.0537 |
| +5.10 | 0.0524 | 0.0531 |
| +5.35 | 0.0502 | 0.0525 |
| +5.60 | 0.0482 | 0.0507 |
| +5.85 | 0.0468 | 0.0486 |
| +6.10 | 0.0467 | 0.0473 |
| +6.35 | 0.0481 | 0.0459 |
| +6.60 | 0.0503 | 0.0445 |
| +6.85 | 0.0526 | 0.0456 |
| +7.10 | 0.0544 | 0.0508 |
| +7.35 | 0.0553 | 0.0573 |
| +7.60 | 0.0557 | 0.0613 |
| +7.85 | 0.0561 | 0.0613 |
| +8.10 | 0.0564 | 0.0579 |
| +8.35 | 0.0562 | 0.0532 |
| +8.60 | 0.0553 | 0.0491 |
| +8.85 | 0.054 | 0.0458 |
| +9.10 | 0.0529 | 0.0424 |
| +9.35 | 0.0524 | 0.0391 |
| +9.60 | 0.0522 | 0.0369 |
| +9.85 | 0.0526 | 0.0365 |
| +10.10 | 0.0532 | 0.0382 |
| +10.35 | 0.0537 | 0.0422 |
| +10.60 | 0.0535 | 0.0479 |
| +10.85 | 0.053 | 0.0534 |
| +11.10 | 0.0531 | 0.0569 |
| +11.35 | 0.0535 | 0.0582 |
| +11.60 | 0.0533 | 0.0589 |
| +11.85 | 0.0524 | 0.0592 |
| +12.10 | 0.0513 | 0.058 |
| +12.35 | 0.0501 | 0.0553 |
| +12.60 | 0.0486 | 0.0537 |
| +12.85 | 0.0472 | 0.0547 |
| +13.10 | 0.0464 | 0.0564 |
| +13.35 | 0.0457 | 0.0563 |
| +13.60 | 0.0446 | 0.0531 |
| +13.85 | 0.0439 | 0.0484 |

#### Cu

The curves' zero, the half height of CuBr's, lies at -52.19 eV on the scale with the file's constant. The cross-sections are in Mb per atom.

| Energy (eV) | Na9CaCu9Hg6Pd2Br36 (F1) | CuBr |
| --- | --- | --- |
| -6.80 | 0 | 0 |
| -6.55 | 0 | 0 |
| -6.30 | 0 | 0 |
| -6.05 | 0.0000544 | 0 |
| -5.80 | 0.0000824 | 0 |
| -5.55 | 0.000117 | 0.0000918 |
| -5.30 | 0.000162 | 0.000127 |
| -5.05 | 0.000215 | 0.000159 |
| -4.80 | 0.000276 | 0.000191 |
| -4.55 | 0.000359 | 0.000228 |
| -4.30 | 0.000479 | 0.000279 |
| -4.05 | 0.00067 | 0.000359 |
| -3.80 | 0.000978 | 0.000443 |
| -3.55 | 0.00143 | 0.000529 |
| -3.30 | 0.00193 | 0.00061 |
| -3.05 | 0.00225 | 0.000723 |
| -2.80 | 0.00232 | 0.000897 |
| -2.55 | 0.00235 | 0.00112 |
| -2.30 | 0.00256 | 0.00139 |
| -2.05 | 0.00306 | 0.00176 |
| -1.80 | 0.0039 | 0.00228 |
| -1.55 | 0.00499 | 0.00311 |
| -1.30 | 0.00636 | 0.0046 |
| -1.05 | 0.00874 | 0.00742 |
| -0.80 | 0.0132 | 0.0123 |
| -0.55 | 0.0201 | 0.0198 |
| -0.30 | 0.0283 | 0.0294 |
| -0.05 | 0.0367 | 0.0387 |
| +0.20 | 0.0439 | 0.0442 |
| +0.45 | 0.0491 | 0.0444 |
| +0.70 | 0.0517 | 0.0409 |
| +0.95 | 0.052 | 0.0381 |
| +1.20 | 0.0515 | 0.0395 |
| +1.45 | 0.0509 | 0.0455 |
| +1.70 | 0.0503 | 0.0525 |
| +1.95 | 0.0499 | 0.0564 |
| +2.20 | 0.0496 | 0.0576 |
| +2.45 | 0.0493 | 0.0609 |
| +2.70 | 0.0485 | 0.0695 |
| +2.95 | 0.0472 | 0.0786 |
| +3.20 | 0.0458 | 0.0788 |
| +3.45 | 0.0448 | 0.0682 |
| +3.70 | 0.0443 | 0.0537 |
| +3.95 | 0.0441 | 0.0421 |
| +4.20 | 0.044 | 0.0348 |
| +4.45 | 0.044 | 0.0306 |
| +4.70 | 0.0438 | 0.0284 |
| +4.95 | 0.0435 | 0.0273 |
| +5.20 | 0.043 | 0.0261 |
| +5.45 | 0.0426 | 0.0254 |
| +5.70 | 0.0423 | 0.0264 |
| +5.95 | 0.0417 | 0.0297 |
| +6.20 | 0.041 | 0.0355 |
| +6.45 | 0.0403 | 0.0432 |
| +6.70 | 0.04 | 0.0493 |
| +6.95 | 0.0398 | 0.0493 |
| +7.20 | 0.0399 | 0.0432 |
| +7.45 | 0.0401 | 0.035 |
| +7.70 | 0.0401 | 0.0287 |
| +7.95 | 0.0395 | 0.0254 |
| +8.20 | 0.0383 | 0.0247 |
| +8.45 | 0.037 | 0.0261 |
| +8.70 | 0.0358 | 0.029 |
| +8.95 | 0.0351 | 0.0323 |
| +9.20 | 0.0349 | 0.0354 |
| +9.45 | 0.0348 | 0.0379 |
| +9.70 | 0.0347 | 0.0392 |
| +9.95 | 0.0345 | 0.0396 |
| +10.20 | 0.034 | 0.041 |
| +10.45 | 0.0336 | 0.0438 |
| +10.70 | 0.0332 | 0.045 |
| +10.95 | 0.0328 | 0.0431 |
| +11.20 | 0.0324 | 0.0404 |
| +11.45 | 0.0322 | 0.0388 |
| +11.70 | 0.0323 | 0.0382 |
| +11.95 | 0.0323 | 0.0375 |
| +12.20 | 0.0324 | 0.0363 |
| +12.45 | 0.0324 | 0.0345 |
| +12.70 | 0.0324 | 0.0326 |
| +12.95 | 0.0323 | 0.0311 |
| +13.20 | 0.0322 | 0.0302 |
| +13.45 | 0.0321 | 0.03 |
| +13.70 | 0.032 | 0.0311 |
| +13.95 | 0.032 | 0.0335 |
| +14.20 | 0.0322 | 0.0359 |
| +14.45 | 0.0324 | 0.0373 |
| +14.70 | 0.0325 | 0.0374 |
| +14.95 | 0.0324 | 0.0368 |
| +15.20 |  | 0.0362 |
| +15.45 |  | 0.036 |
| +15.70 |  | 0.0363 |
| +15.95 |  | 0.0358 |
| +16.20 |  | 0.0342 |

#### Br

The curves' zero, the half height of HgBr2's, lies at 294.47 eV on the scale with the file's constant. The cross-sections are in Mb per atom.

| Energy (eV) | Na9CaCu9Hg6Pd2Br36 (F1) | HgBr2 | NaBr | CuBr | PdBr2 | CaBr2 |
| --- | --- | --- | --- | --- | --- | --- |
| -3.10 | 0.0000832 | 0.00022 | 0 | 0 | 0.000241 | 0 |
| -2.85 | 0.0000977 | 0.000255 | 0 | 0 | 0.000285 | 0 |
| -2.60 | 0.000118 | 0.000298 | 0 | 0 | 0.000343 | 0 |
| -2.35 | 0.000146 | 0.000354 | 0 | 0 | 0.000422 | 0 |
| -2.10 | 0.000185 | 0.000428 | 0 | 0 | 0.000533 | 0.0000353 |
| -1.85 | 0.000237 | 0.000535 | 0 | 0 | 0.000695 | 0.0000517 |
| -1.60 | 0.00031 | 0.000688 | 0 | 0.0000473 | 0.000954 | 0.0000676 |
| -1.35 | 0.000424 | 0.000911 | 0 | 0.0000706 | 0.00141 | 0.0000919 |
| -1.10 | 0.000628 | 0.00126 | 0 | 0.000104 | 0.00234 | 0.000118 |
| -0.85 | 0.00105 | 0.00188 | 0 | 0.000138 | 0.00451 | 0.000146 |
| -0.60 | 0.00196 | 0.00319 | 0.0000662 | 0.000172 | 0.00957 | 0.000179 |
| -0.35 | 0.00355 | 0.0064 | 0.0000997 | 0.000216 | 0.0184 | 0.000213 |
| -0.10 | 0.00566 | 0.0136 | 0.000122 | 0.000269 | 0.0264 | 0.000249 |
| +0.15 | 0.00786 | 0.0244 | 0.00015 | 0.000357 | 0.0264 | 0.000293 |
| +0.40 | 0.00954 | 0.0313 | 0.000183 | 0.000526 | 0.0193 | 0.000343 |
| +0.65 | 0.00964 | 0.0273 | 0.000228 | 0.000801 | 0.0121 | 0.000404 |
| +0.90 | 0.00791 | 0.0181 | 0.000281 | 0.00108 | 0.00778 | 0.00048 |
| +1.15 | 0.00563 | 0.0123 | 0.000339 | 0.00116 | 0.00512 | 0.00058 |
| +1.40 | 0.00393 | 0.0105 | 0.0004 | 0.00106 | 0.00328 | 0.000714 |
| +1.65 | 0.0029 | 0.00921 | 0.000471 | 0.000997 | 0.00209 | 0.000905 |
| +1.90 | 0.00234 | 0.00707 | 0.000558 | 0.00112 | 0.00143 | 0.0012 |
| +2.15 | 0.00216 | 0.00489 | 0.00067 | 0.00145 | 0.00113 | 0.00172 |
| +2.40 | 0.00242 | 0.00329 | 0.000821 | 0.00196 | 0.00102 | 0.00281 |
| +2.65 | 0.00324 | 0.00242 | 0.00105 | 0.00265 | 0.00102 | 0.00509 |
| +2.90 | 0.00478 | 0.00221 | 0.0014 | 0.00366 | 0.00111 | 0.00883 |
| +3.15 | 0.00714 | 0.00266 | 0.00189 | 0.00538 | 0.00133 | 0.013 |
| +3.40 | 0.01 | 0.00413 | 0.00249 | 0.0085 | 0.00177 | 0.0166 |
| +3.65 | 0.0126 | 0.00718 | 0.00342 | 0.0136 | 0.00273 | 0.0199 |
| +3.90 | 0.0145 | 0.0115 | 0.00544 | 0.0201 | 0.00487 | 0.0229 |
| +4.15 | 0.0157 | 0.0156 | 0.00944 | 0.0269 | 0.0091 | 0.0253 |
| +4.40 | 0.017 | 0.018 | 0.0151 | 0.0327 | 0.0153 | 0.0276 |
| +4.65 | 0.0185 | 0.0184 | 0.0211 | 0.0362 | 0.0207 | 0.0291 |
| +4.90 | 0.0199 | 0.0175 | 0.0275 | 0.0363 | 0.0225 | 0.029 |
| +5.15 | 0.021 | 0.0157 | 0.0338 | 0.0341 | 0.0207 | 0.0276 |
| +5.40 | 0.0219 | 0.0133 | 0.0369 | 0.0314 | 0.0174 | 0.0253 |
| +5.65 | 0.0225 | 0.0108 | 0.0356 | 0.0298 | 0.0141 | 0.0226 |
| +5.90 | 0.0229 | 0.00907 | 0.034 | 0.0301 | 0.0116 | 0.0204 |
| +6.15 | 0.0233 | 0.00867 | 0.0356 | 0.0317 | 0.00991 | 0.0188 |
| +6.40 | 0.024 | 0.0101 | 0.039 | 0.0318 | 0.00921 | 0.0179 |
| +6.65 | 0.0251 | 0.0135 | 0.0408 | 0.0289 | 0.00945 | 0.0182 |
| +6.90 | 0.0263 | 0.0184 | 0.0388 | 0.0245 | 0.0105 | 0.0194 |
| +7.15 | 0.0269 | 0.023 | 0.0343 | 0.022 | 0.0123 | 0.021 |
| +7.40 | 0.0267 | 0.0257 | 0.03 | 0.0231 | 0.0147 | 0.0227 |
| +7.65 | 0.0258 | 0.0268 | 0.0269 | 0.0271 | 0.0175 | 0.0247 |
| +7.90 | 0.0245 | 0.0267 | 0.0242 | 0.0309 | 0.02 | 0.0268 |
| +8.15 | 0.0231 | 0.0255 | 0.0213 | 0.032 | 0.0212 | 0.0281 |
| +8.40 | 0.0217 | 0.0233 | 0.0182 | 0.0298 | 0.0216 | 0.0278 |
| +8.65 | 0.0203 | 0.0203 | 0.0156 | 0.026 | 0.0219 | 0.0266 |
| +8.90 | 0.0188 | 0.0172 | 0.0137 | 0.0224 | 0.0223 | 0.0252 |
| +9.15 | 0.0174 | 0.0147 | 0.0123 | 0.0202 | 0.0235 | 0.0236 |
| +9.40 | 0.0162 | 0.013 | 0.0113 | 0.0195 | 0.0254 | 0.0213 |
| +9.65 | 0.0153 | 0.0121 | 0.0104 | 0.0191 | 0.0272 | 0.0186 |
| +9.90 | 0.0145 | 0.0117 | 0.00976 | 0.0182 | 0.028 | 0.0159 |
| +10.15 | 0.0138 | 0.0113 | 0.0097 | 0.0168 | 0.0278 | 0.0135 |
| +10.40 | 0.0134 | 0.011 | 0.0105 | 0.0154 | 0.0272 | 0.0116 |
| +10.65 | 0.013 | 0.011 | 0.0121 | 0.0147 | 0.0264 | 0.0102 |
| +10.90 | 0.0129 | 0.0113 | 0.0141 | 0.0152 | 0.0254 | 0.00942 |
| +11.15 | 0.013 | 0.0116 | 0.0163 | 0.0167 | 0.0244 | 0.00932 |
| +11.40 | 0.0133 | 0.0117 | 0.0182 | 0.018 | 0.0237 | 0.0096 |
| +11.65 | 0.0136 | 0.0116 | 0.0186 | 0.0179 | 0.0235 | 0.00983 |
| +11.90 | 0.0138 | 0.0118 | 0.0169 | 0.0161 | 0.0228 | 0.00992 |
| +12.15 | 0.014 | 0.0126 | 0.0145 | 0.0134 | 0.0213 | 0.0102 |
| +12.40 | 0.0141 | 0.0136 | 0.0132 | 0.0109 | 0.0194 | 0.0109 |
| +12.65 | 0.0142 | 0.0145 | 0.0137 | 0.00898 | 0.0177 | 0.0119 |
| +12.90 | 0.0144 | 0.0147 | 0.0153 | 0.00767 | 0.0161 | 0.0129 |
| +13.15 | 0.0146 | 0.0147 | 0.0164 | 0.00722 | 0.0146 | 0.0132 |
| +13.40 | 0.0152 | 0.0146 | 0.0163 | 0.0077 | 0.0135 | 0.0129 |
| +13.65 | 0.0159 | 0.0146 | 0.0155 | 0.00871 | 0.0129 | 0.0124 |
| +13.90 | 0.0167 | 0.015 | 0.0153 | 0.00976 | 0.0129 | 0.0125 |
| +14.15 | 0.0174 | 0.0158 | 0.0163 | 0.0105 | 0.0131 | 0.0132 |
| +14.40 | 0.018 | 0.0169 | 0.0184 | 0.0107 | 0.0133 | 0.014 |
| +14.65 | 0.0186 | 0.0183 | 0.0211 | 0.0108 | 0.013 | 0.0145 |
| +14.90 | 0.0191 | 0.0197 | 0.0238 | 0.0115 | 0.0127 | 0.0144 |
| +15.15 | 0.0195 | 0.0206 | 0.0258 | 0.0133 | 0.0129 | 0.0145 |
| +15.40 | 0.0199 | 0.0208 | 0.0272 | 0.016 | 0.0134 | 0.0151 |
| +15.65 | 0.0204 | 0.0205 | 0.0281 | 0.019 | 0.0138 | 0.0164 |
| +15.90 | 0.0209 | 0.0203 | 0.0277 | 0.0219 | 0.0141 | 0.0181 |
| +16.15 | 0.0213 | 0.0204 | 0.0266 | 0.024 | 0.0147 | 0.02 |
| +16.40 | 0.0217 | 0.0211 | 0.0263 | 0.0251 | 0.0156 | 0.0218 |
| +16.65 | 0.0219 | 0.022 | 0.0274 | 0.0251 | 0.0166 | 0.0232 |
| +16.90 | 0.0218 | 0.0228 | 0.0287 | 0.0248 | 0.0173 | 0.0244 |
| +17.15 | 0.0216 | 0.0232 | 0.029 | 0.025 | 0.0175 | 0.0254 |
| +17.40 | 0.0214 | 0.0229 | 0.0276 | 0.0256 | 0.0177 | 0.0265 |
| +17.65 | 0.0212 | 0.0225 | 0.0248 | 0.0255 | 0.0184 | 0.0274 |
| +17.90 | 0.0211 | 0.0223 | 0.022 | 0.0245 | 0.0192 | 0.028 |
| +18.15 | 0.0208 | 0.022 | 0.0202 | 0.0233 | 0.0196 | 0.0279 |
| +18.40 | 0.0205 | 0.0214 | 0.0191 | 0.0231 | 0.0196 | 0.0272 |
| +18.65 | 0.0201 | 0.0206 | 0.018 | 0.0241 | 0.0195 | 0.0263 |
| +18.90 |  | 0.0198 | 0.0166 | 0.0253 |  | 0.0256 |
| +19.15 |  | 0.0191 | 0.0151 | 0.0254 |  | 0.0247 |
| +19.40 |  |  | 0.0138 | 0.0242 |  | 0.0237 |
| +19.65 |  |  | 0.0133 | 0.0221 |  | 0.0227 |
| +19.90 |  |  | 0.0138 | 0.02 |  | 0.0218 |
| +20.15 |  |  | 0.0148 | 0.0186 |  | 0.0209 |
| +20.40 |  |  | 0.0152 | 0.0172 |  | 0.0202 |
| +20.65 |  |  | 0.0149 | 0.0156 |  | 0.0196 |
| +20.90 |  |  | 0.0143 |  |  | 0.019 |
| +21.15 |  |  | 0.0139 |  |  | 0.0185 |
| +21.40 |  |  | 0.014 |  |  | 0.0183 |
| +21.65 |  |  |  |  |  | 0.0186 |
| +21.90 |  |  |  |  |  | 0.0191 |

#### Pd

The curves' zero, the half height of PdBr2's, lies at 53.43 eV on the scale with the file's constant. The cross-sections are in Mb per atom.

| Energy (eV) | Na9CaCu9Hg6Pd2Br36 (F1) | PdBr2 |
| --- | --- | --- |
| -8.35 | 0 | 0 |
| -8.10 | 0 | 0 |
| -7.85 | 0 | 0 |
| -7.60 | 0 | 0 |
| -7.35 | 0 | 0 |
| -7.10 | 0 | 0 |
| -6.85 | 0 | 0 |
| -6.60 | 0 | 0 |
| -6.35 | 0 | 0 |
| -6.10 | 0.0000179 | 0 |
| -5.85 | 0.0000255 | 0 |
| -5.60 | 0.0000369 | 0.0000196 |
| -5.35 | 0.0000485 | 0.0000291 |
| -5.10 | 0.000058 | 0.0000384 |
| -4.85 | 0.0000686 | 0.0000474 |
| -4.60 | 0.0000837 | 0.0000614 |
| -4.35 | 0.000103 | 0.0000843 |
| -4.10 | 0.000124 | 0.00012 |
| -3.85 | 0.000146 | 0.000158 |
| -3.60 | 0.00017 | 0.000181 |
| -3.35 | 0.000204 | 0.000181 |
| -3.10 | 0.000252 | 0.000169 |
| -2.85 | 0.000311 | 0.000164 |
| -2.60 | 0.000388 | 0.000173 |
| -2.35 | 0.00053 | 0.000199 |
| -2.10 | 0.000831 | 0.000241 |
| -1.85 | 0.00142 | 0.000297 |
| -1.60 | 0.00233 | 0.000377 |
| -1.35 | 0.00329 | 0.000498 |
| -1.10 | 0.00389 | 0.000698 |
| -0.85 | 0.00412 | 0.00109 |
| -0.60 | 0.00452 | 0.002 |
| -0.35 | 0.00551 | 0.004 |
| -0.10 | 0.00692 | 0.00727 |
| +0.15 | 0.00817 | 0.0103 |
| +0.40 | 0.00863 | 0.0112 |
| +0.65 | 0.00821 | 0.00996 |
| +0.90 | 0.00746 | 0.00842 |
| +1.15 | 0.00705 | 0.00725 |
| +1.40 | 0.00704 | 0.00639 |
| +1.65 | 0.00715 | 0.00584 |
| +1.90 | 0.0072 | 0.00568 |
| +2.15 | 0.00729 | 0.00593 |
| +2.40 | 0.00749 | 0.00649 |
| +2.65 | 0.0078 | 0.00729 |
| +2.90 | 0.00822 | 0.00841 |
| +3.15 | 0.00868 | 0.00973 |
| +3.40 | 0.00914 | 0.0109 |
| +3.65 | 0.00973 | 0.0116 |
| +3.90 | 0.0106 | 0.0117 |
| +4.15 | 0.0117 | 0.0114 |
| +4.40 | 0.013 | 0.011 |
| +4.65 | 0.0144 | 0.0109 |
| +4.90 | 0.0154 | 0.0114 |
| +5.15 | 0.0154 | 0.0127 |
| +5.40 | 0.0145 | 0.0142 |
| +5.65 | 0.0134 | 0.0155 |
| +5.90 | 0.0127 | 0.0161 |
| +6.15 | 0.0124 | 0.0159 |
| +6.40 | 0.0122 | 0.0151 |
| +6.65 | 0.0117 | 0.0137 |
| +6.90 | 0.0108 | 0.0121 |
| +7.15 | 0.00977 | 0.011 |
| +7.40 | 0.00892 | 0.0104 |
| +7.65 | 0.00834 | 0.00996 |
| +7.90 | 0.008 | 0.00934 |
| +8.15 | 0.00785 | 0.00875 |
| +8.40 | 0.00789 | 0.00828 |
| +8.65 | 0.00815 | 0.00793 |
| +8.90 | 0.00856 | 0.00783 |
| +9.15 | 0.00891 | 0.00811 |
| +9.40 | 0.00904 | 0.0087 |
| +9.65 | 0.00902 | 0.00938 |
| +9.90 | 0.009 | 0.01 |
| +10.15 | 0.00899 | 0.0104 |
| +10.40 | 0.00898 | 0.0105 |
| +10.65 | 0.00904 | 0.0104 |
| +10.90 | 0.0092 | 0.0103 |
| +11.15 | 0.00941 | 0.0103 |
| +11.40 | 0.00951 | 0.0102 |
| +11.65 | 0.00939 | 0.0102 |
| +11.90 | 0.00912 | 0.0102 |
| +12.15 | 0.00884 | 0.0098 |
| +12.40 | 0.00863 | 0.00914 |
| +12.65 | 0.00853 | 0.00838 |
| +12.90 | 0.00852 | 0.00774 |
| +13.15 | 0.00854 | 0.00742 |
| +13.40 | 0.00854 | 0.00737 |
| +13.65 |  | 0.00732 |

| Element | Phase | Reference | Up to five most prominent maxima, in eV (height in Mb) | Misfit to the reference (%) | Shift that aligns them (eV) |
| --- | --- | --- | --- | --- | --- |
| Na | Na9CaCu9Hg6Pd2Br36 (F1) | NaBr | +1.0 (0.364), +8.0 (0.137) | 19.0 | shapes differ |
| Na | NaBr | NaBr | +0.6 (0.412), +2.8 (0.346), +7.2 (0.15), +10.2 (0.17), +13.4 (0.117) | the reference |  |
| Ca | Na9CaCu9Hg6Pd2Br36 (F1) | CaBr2 | +1.9 (0.119), +8.1 (0.0564) | 15.6 | shapes differ |
| Ca | CaBr2 | CaBr2 | +1.2 (0.112), +2.8 (0.12), +7.7 (0.0618), +11.8 (0.0592) | the reference |  |
| Cu | Na9CaCu9Hg6Pd2Br36 (F1) | CuBr | +0.9 (0.0521) | 27.4 | shapes differ |
| Cu | CuBr | CuBr | +0.4 (0.0449), +3.1 (0.0802), +6.8 (0.0502), +10.6 (0.0451), +14.6 (0.0375) | the reference |  |
| Br | Na9CaCu9Hg6Pd2Br36 (F1) | HgBr2 | +0.6 (0.00985), +7.2 (0.0269), +16.7 (0.0219) | 38.6 | shapes differ |
| Br | HgBr2 | HgBr2 | +0.5 (0.0314), +4.6 (0.0185), +7.8 (0.0269), +17.1 (0.0232) | the reference |  |
| Br | NaBr | HgBr2 | +5.4 (0.0369), +6.6 (0.0408), +11.6 (0.0187), +15.7 (0.0281), +17.1 (0.0291) | 57.4 | shapes differ |
| Br | CuBr | HgBr2 | +4.8 (0.0367), +8.1 (0.032), +11.5 (0.0182), +17.5 (0.0257), +19.0 (0.0256) | 58.5 | shapes differ |
| Br | PdBr2 | HgBr2 | +0.0 (0.0276), +4.9 (0.0225), +9.9 (0.028) | 46.8 | shapes differ |
| Br | CaBr2 | HgBr2 | +4.8 (0.0293), +8.2 (0.0281), +18.0 (0.0281) | 54.1 | shapes differ |
| Pd | Na9CaCu9Hg6Pd2Br36 (F1) | PdBr2 | +0.4 (0.00863), +5.0 (0.0155), +11.4 (0.00951) | 16.1 | shapes differ |
| Pd | PdBr2 | PdBr2 | +0.4 (0.0112), +3.8 (0.0117), +5.9 (0.0161), +10.3 (0.0105) | the reference |  |

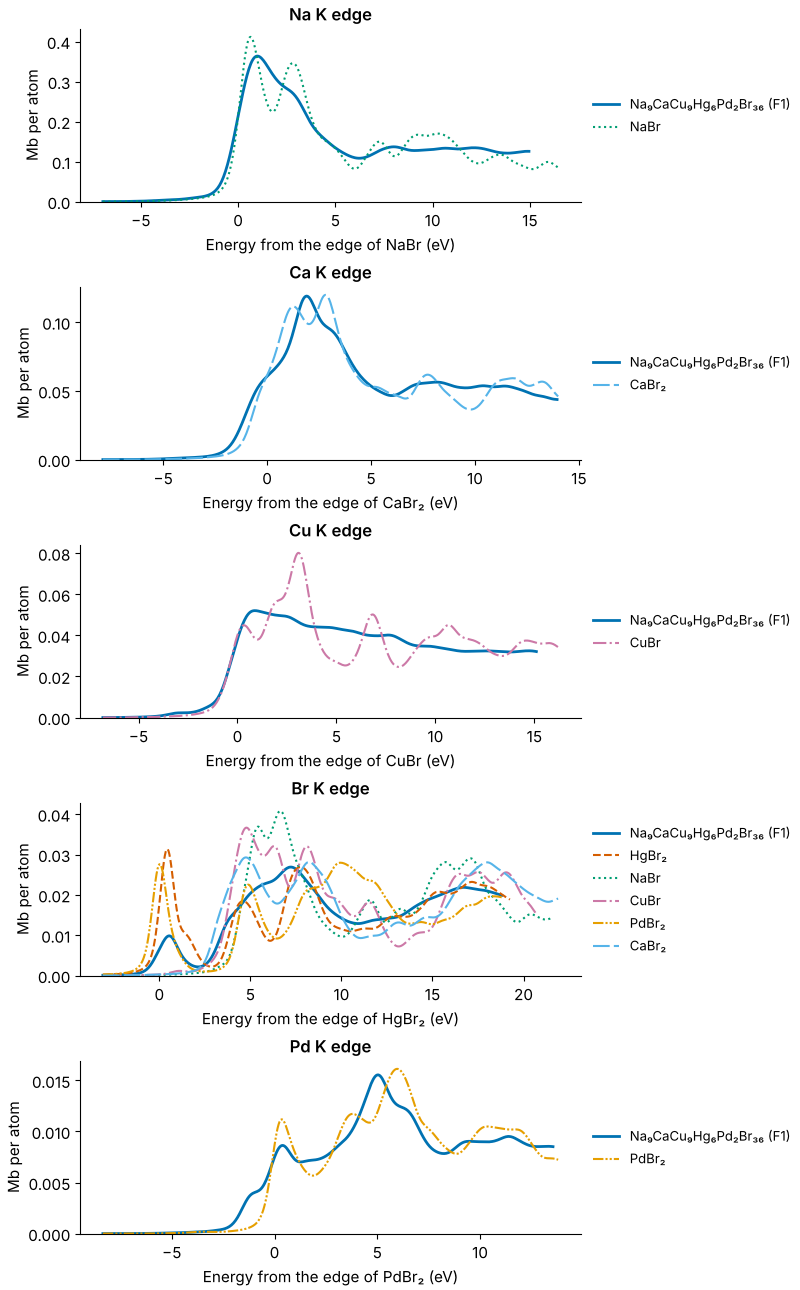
The K edges of a powder of Na9CaCu9Hg6Pd2Br36 (F1) and of its competing phases, with a whole core hole, in r²SCAN. Lines are broadened by a Gaussian of 0.7 eV and a Lorentzian of 0.4 eV. The hole's lifetime isn't included, and would blur a heavy element's edge much more.

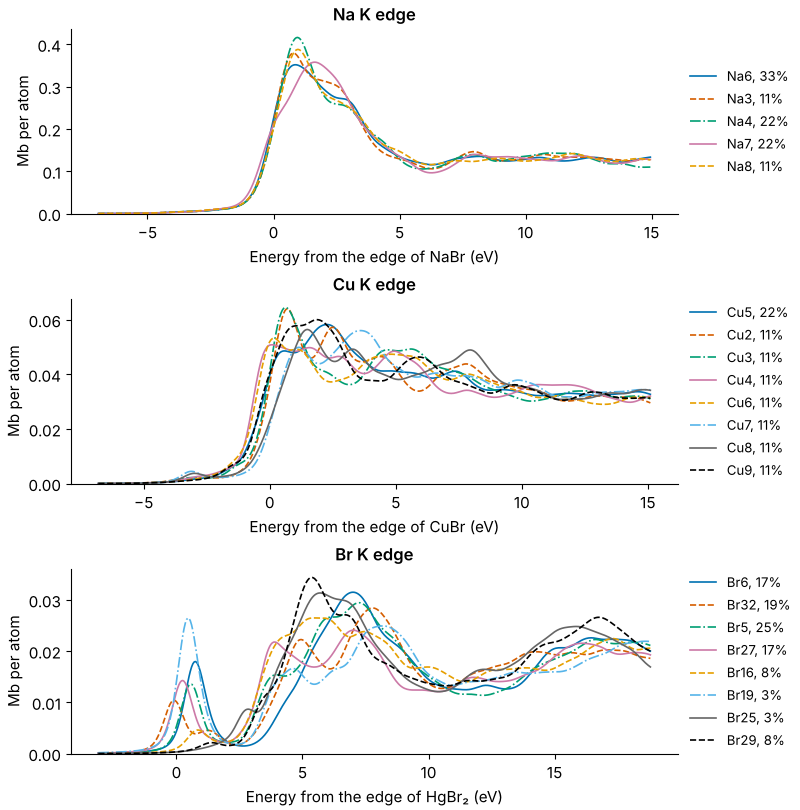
The K edges of single sites of Na9CaCu9Hg6Pd2Br36 (F1-1), each with the share of the element's atoms that it stands for.

### Wall times

Each is the whole time from the start to the converged result. Like runs can differ several times over from one machine to another.

```
VASP, r²SCAN, ground state, a hole in Na3's 1s and its K edge, Na9CaCu9Hg6Pd2Br36 (F1-1), 63 atoms, 450 eV, 2×2×2 k-points, then 1200 bands on 3×3×2: 34.7 min on 60 virtual CPU cores (Intel(R) Xeon(R) Processor)
VASP, r²SCAN, ground state, a hole in Na4's 1s and its K edge, Na9CaCu9Hg6Pd2Br36 (F1-1), 63 atoms, 450 eV, 2×2×2 k-points, then 1200 bands on 3×3×2: 27.1 min on 60 virtual CPU cores (Intel(R) Xeon(R) Processor)
VASP, r²SCAN, ground state, a hole in Na6's 1s and its K edge, Na9CaCu9Hg6Pd2Br36 (F1-1), 63 atoms, 450 eV, 2×2×2 k-points, then 1200 bands on 3×3×2: 25.6 min on 60 virtual CPU cores (AMD EPYC)
VASP, r²SCAN, ground state, a hole in Na7's 1s and its K edge, Na9CaCu9Hg6Pd2Br36 (F1-1), 63 atoms, 450 eV, 2×2×2 k-points, then 1200 bands on 3×3×2: 29.0 min on 60 virtual CPU cores (Intel(R) Xeon(R) Processor)
VASP, r²SCAN, ground state, a hole in Na8's 1s and its K edge, Na9CaCu9Hg6Pd2Br36 (F1-1), 63 atoms, 450 eV, 2×2×2 k-points, then 1200 bands on 3×3×2: 81.2 min on 60 virtual CPU cores (Intel(R) Xeon(R) Processor)
VASP, r²SCAN, ground state, a hole in Ca1's 1s and its K edge, Na9CaCu9Hg6Pd2Br36 (F1-1), 63 atoms, 450 eV, 2×2×2 k-points, then 1200 bands on 3×3×2: 95.9 min on 60 virtual CPU cores (AMD EPYC)
VASP, r²SCAN, ground state, a hole in Cu2's 1s and its K edge, Na9CaCu9Hg6Pd2Br36 (F1-1), 63 atoms, 450 eV, 2×2×2 k-points, then 1200 bands on 3×3×2: 48.1 min on 60 virtual CPU cores (AMD EPYC)
VASP, r²SCAN, ground state, a hole in Cu3's 1s and its K edge, Na9CaCu9Hg6Pd2Br36 (F1-1), 63 atoms, 450 eV, 2×2×2 k-points, then 1200 bands on 3×3×2: 37.1 min on 60 virtual CPU cores (Intel(R) Xeon(R) Processor)
VASP, r²SCAN, ground state, a hole in Cu4's 1s and its K edge, Na9CaCu9Hg6Pd2Br36 (F1-1), 63 atoms, 450 eV, 2×2×2 k-points, then 1200 bands on 3×3×2: 18.7 min on 60 virtual CPU cores (AMD EPYC)
VASP, r²SCAN, ground state, a hole in Cu5's 1s and its K edge, Na9CaCu9Hg6Pd2Br36 (F1-1), 63 atoms, 450 eV, 2×2×2 k-points, then 1200 bands on 3×3×2: 36.1 min on 60 virtual CPU cores (AMD EPYC)
VASP, r²SCAN, ground state, a hole in Cu6's 1s and its K edge, Na9CaCu9Hg6Pd2Br36 (F1-1), 63 atoms, 450 eV, 2×2×2 k-points, then 1200 bands on 3×3×2: 27.1 min on 60 virtual CPU cores (Intel(R) Xeon(R) Processor)
VASP, r²SCAN, ground state, a hole in Cu7's 1s and its K edge, Na9CaCu9Hg6Pd2Br36 (F1-1), 63 atoms, 450 eV, 2×2×2 k-points, then 1200 bands on 3×3×2: 33.1 min on 60 virtual CPU cores (Intel(R) Xeon(R) Processor)
VASP, r²SCAN, ground state, a hole in Cu8's 1s and its K edge, Na9CaCu9Hg6Pd2Br36 (F1-1), 63 atoms, 450 eV, 2×2×2 k-points, then 1200 bands on 3×3×2: 33.8 min on 60 virtual CPU cores (Intel(R) Xeon(R) Processor)
VASP, r²SCAN, ground state, a hole in Cu9's 1s and its K edge, Na9CaCu9Hg6Pd2Br36 (F1-1), 63 atoms, 450 eV, 2×2×2 k-points, then 1200 bands on 3×3×2: 50.3 min on 60 virtual CPU cores (Intel(R) Xeon(R) Processor)
VASP, r²SCAN, ground state, a hole in Br5's 1s and its K edge, Na9CaCu9Hg6Pd2Br36 (F1-1), 63 atoms, 450 eV, 2×2×2 k-points, then 1200 bands on 3×3×2: 32.4 min on 60 virtual CPU cores (AMD EPYC)
VASP, r²SCAN, ground state, a hole in Br6's 1s and its K edge, Na9CaCu9Hg6Pd2Br36 (F1-1), 63 atoms, 450 eV, 2×2×2 k-points, then 1200 bands on 3×3×2: 37.3 min on 60 virtual CPU cores (AMD EPYC)
VASP, r²SCAN, ground state, a hole in Br16's 1s and its K edge, Na9CaCu9Hg6Pd2Br36 (F1-1), 63 atoms, 450 eV, 2×2×2 k-points, then 1200 bands on 3×3×2: 34.5 min on 60 virtual CPU cores (Intel(R) Xeon(R) Processor)
VASP, r²SCAN, ground state, a hole in Br19's 1s and its K edge, Na9CaCu9Hg6Pd2Br36 (F1-1), 63 atoms, 450 eV, 2×2×2 k-points, then 1200 bands on 3×3×2: 36.2 min on 60 virtual CPU cores (AMD EPYC)
VASP, r²SCAN, ground state, a hole in Br25's 1s and its K edge, Na9CaCu9Hg6Pd2Br36 (F1-1), 63 atoms, 450 eV, 2×2×2 k-points, then 1200 bands on 3×3×2: 41.4 min on 60 virtual CPU cores (Intel(R) Xeon(R) Processor)
VASP, r²SCAN, ground state, a hole in Br27's 1s and its K edge, Na9CaCu9Hg6Pd2Br36 (F1-1), 63 atoms, 450 eV, 2×2×2 k-points, then 1200 bands on 3×3×2: 24.7 min on 60 virtual CPU cores (Intel(R) Xeon(R) Processor)
VASP, r²SCAN, ground state, a hole in Br29's 1s and its K edge, Na9CaCu9Hg6Pd2Br36 (F1-1), 63 atoms, 450 eV, 2×2×2 k-points, then 1200 bands on 3×3×2: 91.8 min on 60 virtual CPU cores (AMD EPYC)
VASP, r²SCAN, ground state, a hole in Br32's 1s and its K edge, Na9CaCu9Hg6Pd2Br36 (F1-1), 63 atoms, 450 eV, 2×2×2 k-points, then 1200 bands on 3×3×2: 30.1 min on 60 virtual CPU cores (AMD EPYC)
VASP, r²SCAN, ground state, a hole in Pd1's 1s and its K edge, Na9CaCu9Hg6Pd2Br36 (F1-1), 63 atoms, 450 eV, 2×2×2 k-points, then 1200 bands on 3×3×2: 66.5 min on 60 virtual CPU cores (Intel(R) Xeon(R) Processor)
VASP, r²SCAN, ground state, a hole in Br2's 1s and its K edge, HgBr2, 42 atoms, 450 eV, 2×2×2 k-points, then 928 bands on 3×3×2: 22.9 min on 16 virtual CPU cores (AMD EPYC)
VASP, r²SCAN, ground state, a hole in Na1's 1s and its K edge, NaBr, 26 atoms, 450 eV, 2×2×2 k-points, then 432 bands on 3×3×3: 3.5 min on 16 virtual CPU cores (AMD EPYC)
VASP, r²SCAN, ground state, a hole in Br1's 1s and its K edge, NaBr, 26 atoms, 450 eV, 2×2×2 k-points, then 432 bands on 3×3×3: 5.2 min on 16 virtual CPU cores (Intel(R) Xeon(R) Processor)
VASP, r²SCAN, ground state, a hole in Cu1's 1s and its K edge, CuBr, 26 atoms, 450 eV, 3×3×3 k-points, then 448 bands on 4×4×4: 9.5 min on 16 virtual CPU cores (Intel(R) Xeon(R) Processor)
VASP, r²SCAN, ground state, a hole in Br1's 1s and its K edge, CuBr, 26 atoms, 450 eV, 3×3×3 k-points, then 448 bands on 4×4×4: 8.4 min on 16 virtual CPU cores (AMD EPYC)
VASP, r²SCAN, ground state, a hole in Br1's 1s and its K edge, PdBr2, 36 atoms, 450 eV, 3×3×2 k-points, then 688 bands on 3×3×3: 23.5 min on 16 virtual CPU cores (AMD EPYC)
VASP, r²SCAN, ground state, a hole in Pd1's 1s and its K edge, PdBr2, 36 atoms, 450 eV, 3×3×2 k-points, then 704 bands on 3×3×3: 43.1 min on 16 virtual CPU cores (Intel(R) Xeon(R) Processor)
VASP, r²SCAN, ground state, a hole in Ca1's 1s and its K edge, CaBr2, 33 atoms, 450 eV, 2×2×2 k-points, then 720 bands on 3×3×3: 28.3 min on 16 virtual CPU cores (Intel(R) Xeon(R) Processor)
VASP, r²SCAN, ground state, a hole in Br1's 1s and its K edge, CaBr2, 33 atoms, 450 eV, 2×2×2 k-points, then 720 bands on 3×3×3: 20.1 min on 16 virtual CPU cores (Intel(R) Xeon(R) Processor)
```

Further known sources of error: forms, sites, paths or phases that the search missed.

## Surface energies, cleavage and equilibrium shape of Na₉CaCu₉Hg₆Pd₂Br₃₆, polymorph F1

### Set-up

The slabs are cut from F1-1, the ordering of polymorph F1 that stands for the most weight at 300 K, 99%. Miller indices refer to the conventional P1 cell with a = 11.907, b = 12.246 and c = 14.121 Å, α = 106.2°, β = 105.1° and γ = 110.2°.

A face's energy γ is what it costs to make a unit of its area, found from a slab with two faces: γ = (E_slab − N e_crystal)/2A, where the slab has N atoms and A is the area of one side. It sets which faces a crystal shows, where it cleaves, and how much small particles or thin films pay for their surface.

The many faces and cuts are ranked first in PET-MAD, an open machine-learned potential trained on r²SCAN, with the D3 dispersion correction added. The faces tried are the lattice's densest planes and those whose planes of atoms lie furthest apart. Each is cut between every two planes of atoms, through a plane whose atoms can be shared between the two sides, and along the path that breaks the weakest bonds, which needn't be flat. Every slab has the crystal's own composition. The lowest cuts are relaxed with their middle held, first in their own symmetry and then after a random shake of 0.1 Å.

### The ranking in PET-MAD

| Face | Spacing of lattice planes (Å) | Widest empty space between planes of atoms (Å) | Faces of its kind, with their opposites |
| --- | --- | --- | --- |
| (001) | 12.45 | 1.52 | 2 |
| (010) | 10.50 | 0.86 | 2 |
| (0 1 −1) | 10.37 | 0.70 | 2 |
| (100) | 10.27 | 0.84 | 2 |
| (1 0 −1) | 10.13 | 0.88 | 2 |
| (1 −1 0) | 9.90 | 1.26 | 2 |
| (1 −1 1) | 7.75 | 0.85 | 2 |
| (−1 1 1) | 7.74 | 0.75 | 2 |
| (1 1 −1) | 6.91 | 0.69 | 2 |
| (011) | 6.78 | 0.44 | 2 |
| (1 0 −2) | 6.61 | 1.25 | 2 |
| (110) | 6.10 | 1.22 | 2 |
| (1 1 −2) | 5.99 | 1.13 | 2 |

For the cuts that were relaxed the program returned the following, with energies in J/m². Each relaxation has at most 90 steps, and a shake is kept only if it gains over 0.02 J/m² and 4%. A result is rejected if an atom moves over 3 Å, atoms come too close, the slab swells by 2.4 Å or its surface energy falls below −0.03 J/m², which may also drop a real reconstruction. Broken bonds are counted for one surface cell, whose area is given. A bond's cutoff is put in the widest gap among that pair's distances in the crystal, between 1.15 and 1.4 times the shortest, which gives 3.64 Å for Ca–Br, 3.31 Å for Hg–Br, 3.06 Å for Pd–Br, 3.14 Å for Cu–Br, 3.40 Å for Hg–Cu and 3.61 Å for Na–Br.

| Face | Atoms | Area (Å²) | Like sides | Broken bonds | Largest move (Å) | As cut | Relaxed | Shaken |
| --- | --- | --- | --- | --- | --- | --- | --- | --- |
| (010) | 63 | 162.3 | no | 8 Na–Br, 2 Hg–Br, 2 Cu–Br | 1.06 | 0.309 | 0.235 | 0.235 |
| (010) | 126 | 324.7 | no | 15 Na–Br, 4 Hg–Br, 4 Cu–Br, 1 Ca–Br | 1.07 | 0.341 | 0.250 | 0.250 |
| (1 −1 1) | 126 | 219.8 | no | 8 Na–Br, 3 Hg–Br, 3 Cu–Br, 1 Pd–Br, 2 Ca–Br | 1.97 | 0.393 | 0.253 | 0.253 |
| (010) | 126 | 324.7 | no | 16 Na–Br, 5 Hg–Br, 4 Cu–Br | 1.71 | 0.365 | 0.260 | 0.260 |
| (1 0 −1) | 63 | 168.3 | no | 2 Cu–Br, 2 Hg–Br, 6 Na–Br, 1 Ca–Br | 1.48 | 0.340 | 0.263 | 0.263 |
| (0 1 −1) | 63 | 164.4 | no | 9 Na–Br, 3 Cu–Br, 3 Hg–Br | 0.82 | 0.353 | 0.263 | 0.263 |
| (1 0 −1) | 126 | 336.6 | no | 4 Cu–Br, 16 Na–Br, 2 Ca–Br | 0.83 | 0.313 | 0.267 | 0.267 |
| (1 0 −1) | 63 | 168.3 | no | 2 Cu–Br, 8 Na–Br, 1 Ca–Br | 0.83 | 0.313 | 0.267 | 0.267 |
| (−1 1 1) | 126 | 220.2 | no | 8 Na–Br, 4 Hg–Br, 1 Pd–Br, 5 Cu–Br | 2.36 | 0.415 | 0.274 | 0.274 |
| (011) | 126 | 251.3 | no | 1 Pd–Br, 5 Cu–Br, 9 Na–Br, 2 Ca–Br, 4 Hg–Br | 2.09 | 0.389 | 0.275 | 0.275 |
| (0 1 −1) | 63 | 164.4 | no | 10 Na–Br, 2 Cu–Br, 3 Hg–Br | 0.90 | 0.352 | 0.275 | 0.275 |
| (1 0 −2) | 126 | 258.0 | no | 6 Cu–Br, 10 Na–Br, 1 Pd–Br, 3 Hg–Br | 1.94 | 0.406 | 0.278 | 0.278 |
| (1 0 −2) | 126 | 258.0 | no | 12 Na–Br, 7 Cu–Br | 1.85 | 0.427 | 0.281 (cut to 40 steps, as more were rejected) | rejected |
| (0 1 −1) | 63 | 164.4 | no | 9 Na–Br, 2 Cu–Br, 4 Hg–Br | 2.16 | 0.415 | 0.282 | 0.282 |
| (0 1 −1) | 63 | 164.4 | no | 9 Na–Br, 2 Cu–Br, 4 Hg–Br | 1.92 | 0.422 | 0.283 | 0.283 |
| (011) | 126 | 251.3 | no | 10 Na–Br, 4 Hg–Br, 6 Cu–Br, 1 Ca–Br | 1.78 | 0.422 | 0.287 | 0.287 |
| (100) | 63 | 166.1 | no | 9 Na–Br, 1 Cu–Br, 4 Hg–Br | 0.97 | 0.358 | 0.287 | 0.287 |
| (1 1 −2) | 126 | 284.6 | no | 4 Cu–Br, 7 Hg–Br, 11 Na–Br, 3 Ca–Br | 2.50 | 0.465 | 0.290 | 0.290 |
| (100) | 63 | 166.1 | no | 1 Ca–Br, 2 Hg–Br, 9 Na–Br, 1 Cu–Br | 0.92 | 0.348 | 0.291 | 0.291 |
| (0 1 −1) | 63 | 164.4 | no | 3 Hg–Br, 3 Cu–Br, 11 Na–Br | 2.25 | 0.426 | 0.292 | 0.291 |
| (1 1 −2) | 126 | 284.6 | no | 1 Ca–Br, 6 Cu–Br, 6 Hg–Br, 9 Na–Br | 2.59 | 0.440 | 0.295 | 0.295 |
| (1 −1 0) | 63 | 172.2 | no | 5 Hg–Br, 9 Na–Br, 2 Cu–Br | 2.38 | 0.421 | 0.295 | 0.295 |
| (001) | 63 | 136.9 | no | 2 Hg–Br, 2 Cu–Br, 7 Na–Br, 1 Pd–Br | 1.58 | 0.405 | 0.299 | 0.299 |
| (1 0 −1) | 63 | 168.3 | no | 1 Cu–Br, 3 Hg–Br, 8 Na–Br, 1 Ca–Br | 2.18 | 0.378 | 0.300 (cut to 40 steps, as more were rejected) | rejected |
| (1 1 −1) | 126 | 246.7 | no | 6 Hg–Br, 12 Na–Br, 3 Cu–Br, 1 Ca–Br | 1.66 | 0.412 | 0.303 | 0.302 |
| (011) | 126 | 251.3 | no | 2 Pd–Br, 4 Cu–Br, 13 Na–Br, 4 Hg–Br | 1.41 | 0.387 | 0.303 | 0.303 |
| (011) | 126 | 251.3 | no | 2 Pd–Br, 4 Cu–Br, 10 Na–Br, 2 Ca–Br, 4 Hg–Br | 1.45 | 0.415 | 0.304 | 0.304 |
| (1 −1 1) | 126 | 219.8 | no | 8 Na–Br, 4 Hg–Br, 3 Cu–Br, 1 Pd–Br, 1 Ca–Br | 1.78 | 0.437 | 0.305 | 0.304 |
| (1 −1 0) | 63 | 172.2 | no | 3 Hg–Br, 8 Na–Br, 2 Cu–Br, 2 Ca–Br | 2.16 | 0.448 | 0.309 | 0.308 |
| (001) | 63 | 136.9 | no | 2 Hg–Br, 2 Cu–Br, 6 Na–Br, 2 Pd–Br | 1.48 | 0.419 | 0.313 | 0.313 |
| (001) | 63 | 136.9 | no | 1 Hg–Br, 2 Cu–Br, 8 Na–Br, 1 Pd–Br | 0.97 | 0.407 | 0.314 | 0.314 |
| (110) | 126 | 279.6 | no | 16 Na–Br, 4 Hg–Br, 3 Cu–Br, 2 Ca–Br | 1.27 | 0.406 | 0.315 | 0.315 |
| (1 −1 1) | 126 | 219.8 | no | 6 Hg–Br, 10 Na–Br, 3 Cu–Br, 2 Ca–Br | 2.58 | 0.483 | 0.316 (cut to 40 steps, as more were rejected) | rejected |
| (010) | 126 | 324.7 | no | 14 Na–Br, 5 Hg–Br, 5 Cu–Br, 2 Ca–Br | 1.07 | 0.422 | 0.316 | 0.316 |
| (100) | 126 | 332.1 | no | 9 Cu–Br, 7 Na–Br, 16 Hg–Br | 2.71 | 0.505 | 0.317 | 0.316 |
| (100) | 63 | 166.1 | no | 4 Cu–Br, 4 Na–Br, 8 Hg–Br | 1.90 | 0.490 | 0.320 | 0.320 |
| (010) | 63 | 162.3 | no | 9 Na–Br, 2 Hg–Br, 2 Cu–Br, 1 Pd–Br | 1.18 | 0.393 | 0.320 | 0.320 |
| (1 0 −2) | 126 | 258.0 | no | 6 Hg–Br, 3 Cu–Br, 13 Na–Br, 1 Pd–Br | 2.28 | 0.458 | 0.322 | 0.322 |
| (1 −1 0) | 63 | 172.2 | no | 1 Cu–Br, 5 Hg–Br, 12 Na–Br | 2.23 | 0.445 | 0.323 | 0.323 |
| (−1 1 1) | 126 | 220.2 | no | 2 Cu–Br, 4 Hg–Br, 12 Na–Br, 1 Pd–Br | 1.40 | 0.420 | 0.323 | rejected |
| (1 1 −2) | 126 | 284.6 | no | 6 Hg–Br, 8 Na–Br, 6 Cu–Br, 2 Ca–Br, 2 Pd–Br | 2.32 | 0.524 | 0.327 | 0.327 |
| (001) | 63 | 136.9 | no | 2 Cu–Br, 2 Pd–Br, 8 Na–Br, 2 Hg–Br | 1.43 | 0.427 | 0.331 | rejected |
| (1 −1 1) | 126 | 219.8 | no | 5 Hg–Br, 14 Na–Br, 1 Pd–Br, 1 Ca–Br, 2 Cu–Br | 2.28 | 0.505 | 0.335 | rejected |
| (110) | 126 | 279.6 | no | 2 Ca–Br, 6 Hg–Br, 10 Na–Br, 2 Pd–Br, 5 Cu–Br | 1.85 | 0.487 | 0.335 | 0.335 |
| (001) | 63 | 136.9 | no | 10 Na–Br, 1 Hg–Br, 1 Pd–Br, 2 Cu–Br | 1.34 | 0.421 | 0.340 | 0.341 |
| (110) | 126 | 279.6 | no | 7 Hg–Br, 4 Cu–Br, 15 Na–Br | 1.55 | 0.404 | 0.342 | 0.342 |
| (1 0 −2) | 126 | 258.0 | no | 7 Hg–Br, 2 Cu–Br, 15 Na–Br, 1 Pd–Br | 2.68 | 0.498 | 0.343 (cut to 40 steps, as more were rejected) | rejected |
| (1 −1 0) | 63 | 172.2 | no | 1 Ca–Br, 3 Cu–Br, 9 Na–Br, 2 Hg–Br | 2.79 | 0.480 | 0.347 | rejected |
| (−1 1 1) | 126 | 220.2 | no | 4 Cu–Br, 6 Hg–Br, 9 Na–Br, 1 Pd–Br | 1.44 | 0.446 | 0.351 | 0.351 |
| (110) | 126 | 279.6 | no | 18 Na–Br, 4 Hg–Br, 3 Cu–Br, 1 Ca–Br, 1 Pd–Br | 1.59 | 0.425 | 0.351 | 0.351 |
| (100) | 63 | 166.1 | no | 8 Na–Br, 1 Cu–Br, 6 Hg–Br | 1.01 | 0.430 | 0.355 | 0.355 |
| (1 1 −2) | 126 | 284.6 | no | 3 Cu–Br, 6 Hg–Br, 18 Na–Br, 1 Ca–Br | 1.64 | 0.429 | 0.359 | 0.359 |
| (1 1 −1) | 126 | 246.7 | no | 3 Cu–Br, 8 Hg–Br, 10 Na–Br, 1 Pd–Br | 1.59 | 0.521 | 0.369 (cut to 40 steps, as more were rejected) | 0.353 |
| (1 −1 0) | 63 | 172.2 | no | 2 Hg–Br, 4 Cu–Br, 9 Na–Br, 1 Ca–Br | 1.35 | 0.495 | 0.370 (cut to 40 steps, as more were rejected) | 0.370 |
| (001) | 126 | 273.8 | no | 3 Cu–Br, 5 Hg–Br, 17 Na–Br, 4 Pd–Br | 1.59 | 0.492 | 0.380 (cut to 40 steps, as more were rejected) | rejected |
| (1 1 −1) | 126 | 246.7 | no | 5 Hg–Br, 3 Cu–Br, 17 Na–Br, 1 Ca–Br | 1.18 | 0.482 | 0.384 | 0.384 |

A face's best cut is its lowest, though a tie within 5% goes to one with like sides, and then to the one with fewest atoms. The whole ranking took 17 minutes on a machine with 16 CPU cores.

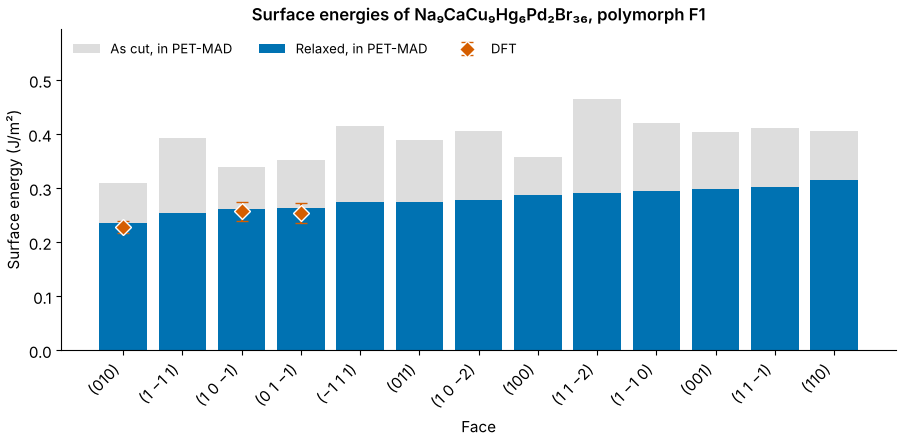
The energy of each face's best cut, before and after relaxing in PET-MAD, and in DFT for the faces that were run there, with their numerical errors where those are larger than the markers.

### The equilibrium shape

By Wulff's construction, the shape of least surface energy for its volume has each face at a distance from the centre in proportion to its γ. A face whose plane lies outside the others' doesn't appear. Where a slab's sides differ, both get their mean energy.

| Face | γ (J/m²) | Share of the area |
| --- | --- | --- |
| (010) | 0.235 | 18% |
| (1 −1 1) | 0.253 | 17% |
| (1 0 −1) | 0.263 | 12% |
| (0 1 −1) | 0.263 | 10% |
| (−1 1 1) | 0.274 | 8% |
| (011) | 0.275 | 6% |
| (1 0 −2) | 0.278 | 7% |
| (100) | 0.287 | 8% |
| (1 1 −2) | 0.290 | 2% |
| (1 −1 0) | 0.295 | 5% |
| (001) | 0.299 | 5% |
| (1 1 −1) | 0.303 | 2% |
| (110) | 0.315 | none |

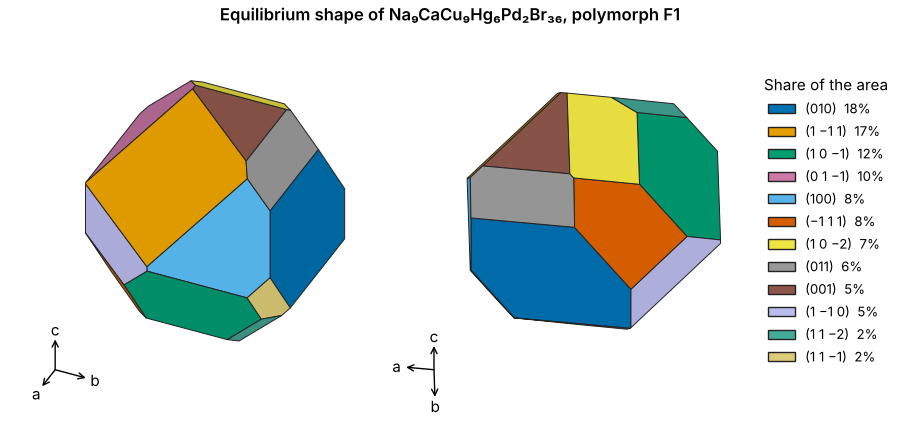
The equilibrium shape by Wulff's construction from PET-MAD's surface energies, seen from two directions. Faces that symmetry makes equal share a colour with their opposites, and the arrows are the cell's edges.

The mean over the area is Σ share × γ = 0.265 J/m², and the faces' spread about it is 7% of that. With the distances in units of γ, the shape has an area of 1.099 and a volume of 0.09716, so its shape factor A/V^(2/3) is 5.20, against (36π)^(1/3) = 4.84 for a sphere. The crystal has 27.06 Å³ an atom, so a particle whose volume is that of a cube of side L has a surface energy per atom of 16.55 meV/Å² × 5.20 × 27.06 Å³/L, which is 47 meV for 5 nm, 12 meV for 20 nm and 2 meV for 100 nm.

### Slabs in DFT

The faces (010), (0 1 −1) and (1 0 −1) are calculated in r²SCAN+rVV10, in VASP with a 600 eV cutoff. Each run starts from PET-MAD's slab. After each DFT point, the next geometry is the least of PET-MAD's energy with its slope corrected to DFT's forces, within 0.2 Å.

#### The (010) face

The slab has 63 atoms in 1 repeat of the crystal, and as cut is 10.6 Å thick between its outermost atoms, with 15.0 Å of vacuum. Its surface cell is 11.907 by 14.121 Å at 74.9°, with an area of 162.33 Å², and its k-mesh is 2×2×1. The cut breaks 8 Na–Br bonds, 2 Hg–Br bonds and 2 Cu–Br bonds in each surface cell. For speed the projectors are applied in real space, here and in the crystal's run. Its two sides differ, so a dipole correction is applied, and the energy is the mean of the two. The 26 atoms nearest the middle are held.

The crystal itself is calculated first, in a cell with the same surface vectors and a 2×2×2 mesh, so that errors of the mesh cancel. VASP printed:

```
  FREE ENERGIE OF THE ION-ELECTRON SYSTEM (eV)
  ---------------------------------------------------
  free  energy   TOTEN  =      -996.39576230 eV

  energy  without entropy=     -996.39576230  energy(sigma->0) =     -996.39576230

 POSITION                                       TOTAL-FORCE (eV/Angst)
 -----------------------------------------------------------------------------------
      6.50922      7.04770      1.32741         0.010024     -0.014760     -0.012845
      3.73447     14.02667      6.53976         0.002949     -0.004947     -0.005701
     10.34260      9.50805      6.62674         0.007499      0.001211     -0.012244
      2.30999     15.55752     10.07432         0.008828      0.010296      0.009559
      5.33646     12.36986      3.09288         0.009374     -0.011031      0.006506
      3.85438     10.13106      8.27921        -0.004782     -0.002672      0.008504
      1.49795      2.63518      1.27586         0.000424      0.016360     -0.001241
     11.86082     11.69282      1.57910         0.008274     -0.011286      0.006186
      0.14037      4.11976      4.92752         0.000452      0.014388      0.001561
     -1.44888      5.64985      8.34733        -0.002067     -0.004445      0.000578
      4.24080      6.69197      5.61368        -0.005039     -0.000751      0.005795
      8.24799     12.57125      9.08208        -0.005246      0.003588     -0.001202
      1.94100      7.17203      2.43401        -0.002055     -0.002764     -0.002358
     14.14111     14.91342      3.10512         0.003256      0.003164      0.003467
      5.85143      5.55731      8.94743         0.001761     -0.001712      0.001575
     11.48896     14.57660      6.40729         0.002834     -0.001676     -0.004469
      7.34043      4.48430      5.30233        -0.000779     -0.003039      0.013616
      8.75143      2.82476      1.72514        -0.017579     -0.017758     -0.001274
      7.22493      8.68777      7.84146        -0.006040     -0.003961      0.005940
      7.45209      4.43007      0.42809         0.002689     -0.010380      0.014719
      5.58594      9.65739      2.06474         0.004187     -0.002506     -0.000417
     -0.18076     14.89523      8.75298        -0.004245      0.001921      0.007400
      9.25963     11.07023      0.54292         0.008026      0.012035     -0.005671
      5.90041      5.94427      4.02905         0.007072      0.011061     -0.017438
      4.26590     11.25483      5.63234         0.004314      0.000657      0.004661
      2.76296     11.66961      1.92893        -0.001916     -0.000637      0.002092
      7.99680     12.64906      4.11130        -0.009886      0.004482     -0.016258
      5.05762      7.50017      7.73475        -0.004456     -0.011711     -0.004742
      2.74642     12.84568      9.06175        -0.006994     -0.001620      0.001002
      1.25838     13.73375      4.96483        -0.005395      0.004088     -0.000168
      6.50950     13.85459      7.72821        -0.000960     -0.013331     -0.004941
      9.97264     12.24692      7.46937        -0.005933     -0.002668      0.003468
      8.18118     17.26443      9.28196        -0.009138      0.001918     -0.004994
      2.87857      4.61000      5.68234         0.002152      0.009012      0.011021
      7.80028      4.81020      7.64732         0.004634      0.020517     -0.016469
     12.76299      8.89194      0.73206        -0.009199     -0.004029      0.002410
     10.94786     14.46604      1.92167         0.008726     -0.001485      0.007561
      1.28276      6.54048      8.81603         0.008288     -0.001537      0.011401
     10.70612      1.73701      0.72150        -0.012086      0.005567      0.006944
     11.37686     10.40998      4.07173        -0.008634      0.005676      0.002577
      9.75834     15.93347      5.47249         0.007434     -0.008068      0.007805
      4.13539      3.41122      1.93985         0.005518     -0.014001      0.000389
      9.26678      3.65976      4.00252        -0.002054     -0.006933     -0.018044
      4.60991     15.10815      3.94332        -0.001322      0.001032     -0.015358
     -0.96052      6.74101      5.71824        -0.012152     -0.001001      0.006603
      9.18618      7.64518      2.19169        -0.001938      0.000919      0.019839
      2.41644      7.89845      4.63457         0.003280     -0.005879     -0.000064
      3.30543     16.71966      7.55435        -0.000508      0.011939     -0.002762
      9.31158      8.18069      9.01643         0.005490      0.012064     -0.000195
      7.68547      9.33654      5.55846         0.001126     -0.007836     -0.003289
      0.96294     10.16859      7.77735         0.004358     -0.003177     -0.002941
      6.15314     13.60895      0.49970        -0.003129      0.000552     -0.000431
      0.56389      5.18595      2.28193         0.001399      0.001027      0.008485
      6.61111     10.70072      9.22357         0.006980     -0.003365     -0.004330
      3.69896      6.90524      0.78169        -0.004033      0.001568      0.003906
      3.24852      9.30634      1.32578         0.001743     -0.002039     -0.005357
      0.38932     12.52848      8.29675        -0.001054      0.001599     -0.000643
      8.41366      6.87043      4.78774         0.004448     -0.004002     -0.002228
      1.87709     10.72837      4.81972        -0.002307     -0.000858     -0.002964
      5.40728     18.02617     10.02305        -0.004513      0.000318     -0.003597
      8.18830     14.85170      3.01201        -0.004256      0.005052     -0.003295
      7.27166     16.10353      6.86158        -0.001715     -0.000785     -0.002547
      9.98605      5.19230      1.27372         0.013869      0.026642     -0.005095
 -----------------------------------------------------------------------------------
    total drift:                                0.018996     -0.017344     -0.003154
```

Its 63 atoms have −996.3958 eV, or −15.81581 eV each, and its largest force is 0.030 eV/Å. Those leftover forces are taken off the slab's, and the work that they do is added back to its energy, so that only the face moves the atoms.

The slab's point 1:

```
       N       E                     dE             d eps       ncg     rms          rms(c)
DAV:   1    -0.991728097401E+03   -0.99173E+03   -0.25024E-05  2610   0.289E-02    0.104E-01
DAV:   2    -0.991728094859E+03    0.25422E-05   -0.28934E-05  2265   0.462E-02    0.813E-02
DAV:   3    -0.991728159723E+03   -0.64864E-04   -0.16963E-04  3525   0.512E-02    0.390E-02
DAV:   4    -0.991728272518E+03   -0.11279E-03   -0.10357E-04  3270   0.406E-02    0.226E-02
DAV:   5    -0.991728382795E+03   -0.11028E-03   -0.68785E-05  2775   0.254E-02    0.218E-02
DAV:   6    -0.991728471899E+03   -0.89104E-04   -0.16556E-05  2340   0.177E-02    0.168E-02
DAV:   7    -0.991728764545E+03   -0.29265E-03   -0.60584E-05  2865   0.367E-02    0.873E-03
DAV:   8    -0.991728844223E+03   -0.79678E-04   -0.74424E-05  3090   0.184E-02    0.909E-03
DAV:   9    -0.991728854937E+03   -0.10715E-04   -0.57692E-06  2190   0.114E-02
   1 F= -.99172885E+03 E0= -.99172885E+03  d E =-.101303E-24

  FREE ENERGIE OF THE ION-ELECTRON SYSTEM (eV)
  ---------------------------------------------------
  free  energy   TOTEN  =      -991.72885494 eV

  energy  without entropy=     -991.72885494  energy(sigma->0) =     -991.72885494

 dipolmoment           0.000000      0.000000      0.672177 electrons x Angstroem

 POSITION                                       TOTAL-FORCE (eV/Angst)
 -----------------------------------------------------------------------------------
      1.41640      2.72439      8.53360         0.013856      0.009989     -0.008074
      6.43868      7.02684      8.46178         0.052144      0.002542     -0.009571
     11.89065     11.74181      8.71775         0.009397     -0.016547      0.020082
      5.35074     12.22450     10.26777         0.017241     -0.007289      0.010574
     12.04769      4.11976     12.00943         0.004009      0.067961      0.042694
     11.95917      0.39386     13.62168         0.006551      0.000528      0.103283
     10.34260      9.50805     13.70866         0.096020     -0.023138      0.044367
      3.83304     10.13805     15.42306        -0.014889      0.006362      0.020066
     10.58455      1.88633     17.18040        -0.025987      0.012116      0.017696
     10.42880      5.74373     15.56702        -0.019796     -0.036697      0.027985
      8.71271      2.60404      8.92240         0.062802      0.068781     -0.043049
     13.76583      7.45549      9.46848         0.035760     -0.015649     -0.088474
     10.47683      1.16014     10.13279         0.015675     -0.012976      0.002517
      7.34043      4.48430     12.38424         0.042119      0.051443      0.126602
      4.24080      6.69197     12.69559         0.001441     -0.003945      0.186721
      7.80635      0.94378     13.48920         0.025950      0.022076      0.174422
      7.42264      9.22012     14.99469        -0.022370      0.059593      0.009795
      5.51082      5.30323     15.41644        -0.010533     -0.038362     -0.053227
      7.87158     11.89118     15.44911        -0.064385     -0.052016     -0.059731
      7.76460      4.46426      7.37151        -0.047430     -0.042335      0.011132
     10.77144      1.75331      7.83409        -0.054983     -0.001649     -0.037034
     12.79143      9.07171      7.86194         0.045317     -0.012290     -0.029966
      3.68876      7.05052      7.76748        -0.107198      0.105715      0.071825
      7.19431      0.75296      8.70671        -0.035769     -0.031792      0.011526
     14.73339     11.82018      8.96259         0.028562     -0.077908     -0.023238
      4.13189      3.30028      8.83681         0.004226     -0.027155      0.009804
      5.69436      9.79526      8.77023        -0.030126      0.008606     -0.012428
      9.14176      7.70598      9.26619        -0.011938     -0.016710     -0.003396
     12.42858      5.34392      9.21902         0.039342      0.038352      0.017023
      0.92730      1.47533     11.02523         0.172174     -0.115184      0.028430
      9.26678      3.65976     11.08443        -0.067060     -0.051058      0.048096
      5.90041      5.94427     11.11096        -0.068330     -0.036061     -0.069744
     11.37686     10.40998     11.15364        -0.032105      0.051531      0.023873
      7.99680     12.64906     11.19321         0.025743      0.047890     -0.127738
      2.41644      7.89845     11.71649        -0.014532      0.007280     -0.074582
      9.48308      0.10093     12.04674        -0.009917      0.007055     -0.082694
      6.07573      2.30065     12.55440         0.068499     -0.063472     -0.130870
      7.68547      9.33654     12.64037        -0.110150      0.071306      0.053129
      4.26590     11.25483     12.71425        -0.024370     -0.049423      0.065004
      2.87857      4.61000     12.76425        -0.085976      0.056227     -0.174174
     10.94680      6.74101     12.80016        -0.019037     -0.060817      0.059876
      9.97264     12.24692     14.55129         0.078949     -0.001122     -0.193815
     11.53014      3.08685     14.63626        -0.020557      0.059412     -0.071713
      7.80028      4.81020     14.72923         0.042586      0.006431     -0.184240
      2.82689      0.22178     14.81012        -0.152878     -0.289672     -0.008743
      5.05762      7.50017     14.81666         0.009639      0.222558     -0.129265
     12.89023     10.14600     14.86263        -0.000224      0.021492     -0.008621
      8.05962      1.21995     15.86306        -0.016008     -0.010454     -0.018964
     13.26282      6.38341     16.12540         0.012237      0.001723      0.009269
      9.37354      8.29786     16.12251         0.000854     -0.033040     -0.017101
     14.63782     12.83926     16.13756         0.011033     -0.013073      0.022935
      6.38624     10.60661     16.64812        -0.062696     -0.014769      0.065714
      4.43185      3.53241     16.38096        -0.005235      0.012399      0.035057
     10.31150      4.53583     18.07168        -0.027656      0.020735     -0.050932
      1.38836      1.90813     18.26712         0.031530      0.027855     -0.019799
      3.29932      9.45865      8.31695        -0.006630      0.017072      0.013869
     12.29911     12.49707     15.42769         0.040351     -0.031417     -0.095365
      9.92235      5.15144      8.60064         0.013466      0.058989      0.018091
      4.76518      1.20390     10.07054        -0.008093      0.033145      0.043224
      8.41366      6.87043     11.86965         0.082707     -0.011712      0.142355
     13.78440     10.72837     11.90163        -0.012873     -0.044517      0.074569
      3.58904      2.47072     13.94349         0.030925      0.103024      0.219723
      1.34760      4.11881     17.17344         0.068627     -0.037938     -0.004779
 -----------------------------------------------------------------------------------
    total drift:                               -0.026053      0.047772     -0.020979
```

The slab's point 2, which is its lowest:

```
       N       E                     dE             d eps       ncg     rms          rms(c)
DAV:   1    -0.991762418529E+03   -0.99176E+03   -0.63919E-04  4110   0.108E-01    0.125E-01
DAV:   2    -0.991762444894E+03   -0.26366E-04   -0.16312E-04  3930   0.401E-02    0.931E-02
DAV:   3    -0.991762481197E+03   -0.36303E-04   -0.26035E-05  2415   0.264E-02    0.498E-02
DAV:   4    -0.991762532705E+03   -0.51508E-04   -0.43454E-05  2790   0.227E-02    0.990E-03
DAV:   5    -0.991762544270E+03   -0.11565E-04   -0.11312E-05  2295   0.171E-02
   1 F= -.99176254E+03 E0= -.99176254E+03  d E =-.171676E-31

  FREE ENERGIE OF THE ION-ELECTRON SYSTEM (eV)
  ---------------------------------------------------
  free  energy   TOTEN  =      -991.76254427 eV

  energy  without entropy=     -991.76254427  energy(sigma->0) =     -991.76254427

 dipolmoment           0.000000      0.000000      0.654383 electrons x Angstroem

 POSITION                                       TOTAL-FORCE (eV/Angst)
 -----------------------------------------------------------------------------------
      1.39728      2.73338      8.53163        -0.013733      0.018997      0.002188
      6.44701      7.06360      8.46576         0.001785     -0.006547     -0.013407
     11.89617     11.78175      8.74333        -0.007026      0.003737      0.012244
      5.35663     12.24393     10.27831         0.008022     -0.014084      0.011349
     12.04769      4.11976     12.00943        -0.000351      0.073733      0.028472
     11.95917      0.39386     13.62168         0.003115     -0.000369      0.103587
     10.34260      9.50805     13.70866         0.079542     -0.026081      0.050422
      3.81556     10.13287     15.43017         0.016252     -0.003322      0.017989
     10.57097      1.88627     17.19002         0.028582      0.000805     -0.006917
     10.42867      5.73023     15.57290         0.002602     -0.014476     -0.001108
      8.76266      2.73811      8.81810        -0.048924     -0.039071      0.000918
     13.79924      7.45446      9.44375         0.002191      0.011646      0.002234
     10.46690      1.15231     10.11538        -0.001108      0.012244     -0.004639
      7.34043      4.48430     12.38424         0.052490      0.049231      0.126292
      4.24080      6.69197     12.69559        -0.002642      0.000230      0.185109
      7.80635      0.94378     13.48920         0.025082      0.012135      0.137950
      7.38140      9.25624     14.99413        -0.007659      0.006102      0.003971
      5.50224      5.28606     15.36934        -0.004107     -0.006394     -0.005666
      7.82602     11.83877     15.37459        -0.005145      0.001229     -0.006908
      7.69884      4.49490      7.35730         0.019511     -0.012870      0.023982
     10.75509      1.73205      7.80859        -0.005927      0.014047      0.007460
     12.80759      9.11031      7.85063        -0.008598      0.000107      0.014668
      3.68311      7.09627      7.76867         0.007271      0.016857      0.008537
      7.23233      0.81462      8.77866         0.012106      0.020319     -0.010598
     14.74461     11.84279      8.96640         0.004026     -0.001935     -0.001425
      4.11052      3.29923      8.84533         0.007060     -0.010796      0.013833
      5.70166      9.83348      8.75696         0.000076     -0.000294      0.004990
      9.14358      7.71897      9.25197         0.001528      0.019758      0.002163
     12.44043      5.37287      9.21626         0.016065     -0.025446      0.009633
      0.92730      1.47533     11.02523         0.131262     -0.099079      0.002194
      9.26678      3.65976     11.08443        -0.053765     -0.082705      0.056015
      5.90041      5.94427     11.11096        -0.058165     -0.024395     -0.087841
     11.37686     10.40998     11.15364        -0.032145      0.048657      0.015235
      7.99680     12.64906     11.19321         0.045127      0.061468     -0.123224
      2.41644      7.89845     11.71649        -0.025313      0.000847     -0.125637
      9.48308      0.10093     12.04674         0.010420      0.026307     -0.107697
      6.07573      2.30065     12.55440         0.069319     -0.048429     -0.091155
      7.68547      9.33654     12.64037        -0.120370      0.090917      0.041980
      4.26590     11.25483     12.71425        -0.024404     -0.053882      0.071784
      2.87857      4.61000     12.76425        -0.077855      0.047905     -0.159841
     10.94680      6.74101     12.80016        -0.035446     -0.060874      0.046921
      9.97264     12.24692     14.55129        -0.011725     -0.039894     -0.202227
     11.53014      3.08685     14.63626        -0.013799      0.040896     -0.080026
      7.80028      4.81020     14.72923         0.038082     -0.022866     -0.217393
      2.82689      0.22178     14.81012        -0.146427     -0.310123     -0.010266
      5.05762      7.50017     14.81666         0.001392      0.218369     -0.130863
     12.89262     10.13771     14.84530         0.002049     -0.007908     -0.004461
      8.06540      1.20717     15.85420         0.001807     -0.004321     -0.003589
     13.27190      6.37360     16.12422         0.004712     -0.001135     -0.004117
      9.33384      8.27173     16.09519        -0.001852      0.006072      0.001307
     14.64514     12.83017     16.13779         0.000368     -0.005320     -0.007505
      6.34847     10.61432     16.66690        -0.010549      0.001132      0.000160
      4.44352      3.53071     16.38770        -0.013322      0.005148     -0.000046
     10.29988      4.52831     18.05814        -0.006440      0.015715      0.005382
      1.40765      1.89423     18.24062         0.007234      0.004329     -0.007848
      3.30549      9.49668      8.31841        -0.005874     -0.014045     -0.008435
     12.31334     12.48808     15.40031        -0.003679      0.012414     -0.007327
      9.90419      5.18215      8.62222        -0.001999      0.054278     -0.014424
      4.77156      1.22156     10.09812        -0.002805      0.011409      0.010421
      8.41366      6.87043     11.86965         0.102381     -0.016568      0.172849
     13.78440     10.72837     11.90163        -0.002903     -0.049568      0.063712
      3.58904      2.47072     13.94349         0.035157      0.098245      0.201375
      1.40926      4.09663     17.13982         0.017439     -0.002486     -0.012735
 -----------------------------------------------------------------------------------
    total drift:                                0.020869      0.072306     -0.046070
```

The whole job in r²SCAN+rVV10, with the crystal's run, took 90 minutes on a machine with 60 CPU cores. For each point the relaxation's driver returned the following. Its force is the largest on a free atom, after the crystal's are taken off.

| Point | Energy (eV) | Work added back (eV) | Largest force (eV/Å) | Surface energy (J/m²) | Expected further fall (J/m²) | Electronic cycles |
| --- | --- | --- | --- | --- | --- | --- |
| 1 | −991.7289 | −0.0031 | 0.162 | 0.2302 | 0.0018 | 9 |
| 2 | −991.7625 | −0.0074 | 0.039 | 0.2283 | 0.0002 | 5 |

At the lowest point, γ = (E_slab + W − N e_crystal)/2A = (−991.7625 + (−0.0074) − 63 × (−15.81581))/(2 × 162.33) = 0.01425 eV/Å², or 0.228 J/m². PET-MAD gave 0.235. The largest force on a held atom is 0.34 eV/Å. The relaxation ends here, since the forces on free atoms are under 0.04 eV/Å.

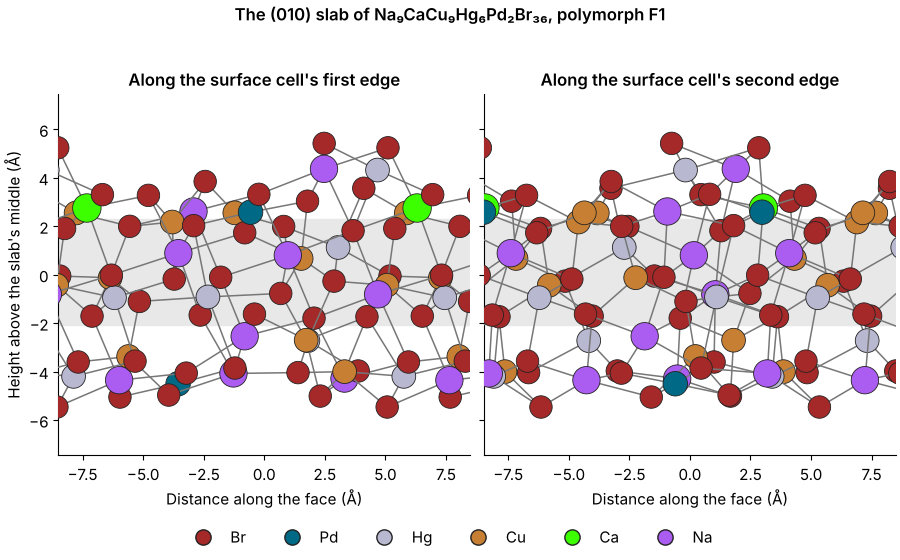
The (010) slab at its lowest point in DFT, seen edge on from two directions, with vacuum above and below. The grey band spans the atoms that were held where the crystal has them.

To test the thickness, the same cut is relaxed in PET-MAD with more repeats and a deeper skin of free atoms, in the cut's own symmetry. It returned:

| Atoms | Thickness (Å) | Energy (eV) | Crystal's energy per atom (eV) | γ (J/m²) |
| --- | --- | --- | --- | --- |
| 63 | 10.62 | −188.9800 | −3.075257 | 0.2350 |
| 126 | 21.12 | −382.9083 | −3.075257 | 0.2257 |
| 189 | 31.62 | −576.6918 | −3.075257 | 0.2236 |

To test the mesh, the first point is run again on 3×3×1, with the crystal on 3×3×3. The crystal's energy and then the slab's:

```
  FREE ENERGIE OF THE ION-ELECTRON SYSTEM (eV)
  ---------------------------------------------------
  free  energy   TOTEN  =      -996.39871434 eV

  energy  without entropy=     -996.39871434  energy(sigma->0) =     -996.39871434

  FREE ENERGIE OF THE ION-ELECTRON SYSTEM (eV)
  ---------------------------------------------------
  free  energy   TOTEN  =      -991.73015260 eV

  energy  without entropy=     -991.73015260  energy(sigma->0) =     -991.73015260
```

With −0.0024 eV of work added back, they give 0.2303 J/m² against 0.2302, a change of +0.0001.

Once relaxed it has Br outermost. The atom that moved most is Cu 19, by 1.16 Å. The atoms are numbered in the order of VASP's output. In the table x and y lie in the face and z is the height above the slab's middle, all in Å. The move is from the atom's place in the crystal, and a positive outward move is away from the middle. Neighbours are counted out to the bonds' cutoffs.

| Atom | x | y | z | Move | Outward | Neighbours in the crystal, as cut and relaxed |
| --- | --- | --- | --- | --- | --- | --- |
| Na 1 | 1.397 | 2.733 | −4.287 | 0.224 | −0.174 | 6, 4, 4 |
| Na 2 | 6.447 | 7.064 | −4.353 | 0.085 | −0.056 | 6, 5, 5 |
| Na 3 | 11.896 | 11.782 | −4.075 | 0.126 | −0.082 | 6, 4, 4 |
| Na 4 | 5.357 | 12.244 | −2.540 | 0.164 | −0.104 | 6, 5, 5 |
| Na 5 | 12.048 | 4.120 | −0.809 | held |  | 6, 6, 6 |
| Na 6 | 11.959 | 0.394 | 0.803 | held |  | 6, 6, 6 |
| Na 7 | 10.343 | 9.508 | 0.890 | held |  | 6, 6, 6 |
| Na 8 | 3.816 | 10.133 | 2.612 | 0.079 | +0.069 | 6, 5, 5 |
| Na 9 | 10.571 | 1.886 | 4.371 | 0.063 | +0.034 | 6, 5, 5 |
| Ca 10 | 10.429 | 5.730 | 2.754 | 0.167 | +0.144 | 6, 6, 6 |
| Cu 11 | 8.763 | 2.738 | −4.001 | 0.088 | −0.011 | 5, 5, 5 |
| Cu 12 | 1.892 | 7.454 | −3.375 | 0.296 | +0.072 | 4, 4, 4 |
| Cu 13 | 10.467 | 1.152 | −2.703 | 0.147 | +0.072 | 4, 4, 4 |
| Cu 14 | 7.340 | 4.484 | −0.434 | held |  | 5, 5, 5 |
| Cu 15 | 4.241 | 6.692 | −0.123 | held |  | 4, 4, 4 |
| Cu 16 | 7.806 | 0.944 | 0.671 | held |  | 4, 4, 4 |
| Cu 17 | 7.381 | 9.256 | 2.176 | 0.594 | +0.071 | 4, 4, 4 |
| Cu 18 | 5.502 | 5.286 | 2.551 | 0.794 | −0.660 | 4, 3, 3 |
| Cu 19 | 7.826 | 11.839 | 2.556 | 1.157 | −0.789 | 4, 3, 3 |
| Br 20 | 7.699 | 4.495 | −5.461 | 0.297 | +0.153 | 4, 3, 3 |
| Br 21 | 10.755 | 1.732 | −5.010 | 0.049 | −0.005 | 4, 3, 3 |
| Br 22 | 12.808 | 9.110 | −4.968 | 0.226 | −0.037 | 4, 3, 3 |
| Br 23 | 3.683 | 7.096 | −5.050 | 0.214 | +0.095 | 3, 3, 3 |
| Br 24 | 7.232 | 0.815 | −4.040 | 0.228 | +0.225 | 4, 3, 3 |
| Br 25 | 14.745 | 11.843 | −3.852 | 0.194 | +0.044 | 4, 4, 4 |
| Br 26 | 4.111 | 3.299 | −3.973 | 0.210 | +0.176 | 2, 2, 2 |
| Br 27 | 5.702 | 9.833 | −4.062 | 0.443 | +0.390 | 4, 3, 3 |
| Br 28 | 9.144 | 7.719 | −3.567 | 0.088 | +0.022 | 3, 3, 3 |
| Br 29 | 12.440 | 5.373 | −3.602 | 0.240 | +0.148 | 4, 4, 4 |
| Br 30 | 0.927 | 1.475 | −1.793 | held |  | 5, 5, 5 |
| Br 31 | 9.267 | 3.660 | −1.734 | held |  | 5, 5, 5 |
| Br 32 | 5.900 | 5.944 | −1.708 | held |  | 4, 4, 4 |
| Br 33 | 11.377 | 10.410 | −1.665 | held |  | 3, 3, 3 |
| Br 34 | 7.997 | 12.649 | −1.625 | held |  | 2, 2, 2 |
| Br 35 | 2.416 | 7.898 | −1.102 | held |  | 3, 3, 3 |
| Br 36 | 9.483 | 0.101 | −0.772 | held |  | 4, 4, 4 |
| Br 37 | 6.076 | 2.301 | −0.264 | held |  | 4, 4, 4 |
| Br 38 | 7.685 | 9.337 | −0.178 | held |  | 3, 3, 3 |
| Br 39 | 4.266 | 11.255 | −0.104 | held |  | 4, 4, 4 |
| Br 40 | 2.879 | 4.610 | −0.054 | held |  | 3, 3, 3 |
| Br 41 | 10.947 | 6.741 | −0.018 | held |  | 4, 4, 4 |
| Br 42 | 9.973 | 12.247 | 1.733 | held |  | 4, 4, 4 |
| Br 43 | 11.530 | 3.087 | 1.818 | held |  | 4, 4, 5 |
| Br 44 | 7.800 | 4.810 | 1.911 | held |  | 3, 3, 3 |
| Br 45 | 2.827 | 0.222 | 1.992 | held |  | 3, 3, 3 |
| Br 46 | 5.058 | 7.500 | 1.998 | held |  | 4, 4, 4 |
| Br 47 | 12.893 | 10.138 | 2.027 | 0.041 | −0.014 | 4, 4, 4 |
| Br 48 | 8.065 | 1.207 | 3.036 | 0.062 | +0.019 | 3, 3, 3 |
| Br 49 | 13.272 | 6.374 | 3.306 | 0.293 | +0.226 | 2, 2, 2 |
| Br 50 | 9.334 | 8.272 | 3.277 | 0.094 | −0.003 | 4, 3, 3 |
| Br 51 | 14.645 | 12.830 | 3.319 | 0.019 | −0.006 | 5, 4, 4 |
| Br 52 | 6.348 | 10.614 | 3.848 | 0.455 | +0.361 | 4, 3, 3 |
| Br 53 | 4.444 | 3.531 | 3.569 | 0.117 | +0.024 | 4, 3, 3 |
| Br 54 | 10.300 | 4.528 | 5.240 | 0.189 | −0.026 | 4, 2, 3 |
| Br 55 | 1.408 | 1.894 | 5.422 | 0.251 | +0.113 | 3, 2, 2 |
| Pd 56 | 3.305 | 9.497 | −4.500 | 0.218 | +0.089 | 4, 4, 4 |
| Pd 57 | 12.313 | 12.488 | 2.582 | 0.049 | +0.022 | 4, 4, 4 |
| Hg 58 | 9.904 | 5.182 | −4.196 | 0.279 | −0.267 | 6, 5, 5 |
| Hg 59 | 4.772 | 1.222 | −2.720 | 0.266 | −0.004 | 4, 4, 4 |
| Hg 60 | 8.414 | 6.870 | −0.949 | held |  | 5, 5, 5 |
| Hg 61 | 13.784 | 10.728 | −0.917 | held |  | 6, 6, 6 |
| Hg 62 | 3.589 | 2.471 | 1.125 | held |  | 4, 4, 4 |
| Hg 63 | 1.409 | 4.097 | 4.321 | 0.434 | +0.035 | 4, 3, 5 |

These are the cut slab's bonds that have an atom within 2 Å of the outermost ones, with the same pairs of atoms after relaxing.

| Bond | Count | Mean and range as cut (Å) | Relaxed (Å) |
| --- | --- | --- | --- |
| Ca–Br | 1 | 2.852 (2.85) | 2.764 (2.76) |
| Hg–Br | 12 | 2.807 (2.47 to 3.21) | 2.777 (2.46 to 3.28) |
| Pd–Br | 4 | 2.492 (2.48 to 2.50) | 2.477 (2.46 to 2.49) |
| Cu–Br | 11 | 2.472 (2.38 to 2.65) | 2.436 (2.29 to 2.52) |
| Hg–Cu | 1 | 2.708 (2.71) | 2.705 (2.70) |
| Na–Br | 22 | 2.911 (2.83 to 3.06) | 2.892 (2.79 to 3.09) |

The surface stress f is the face's pull on the crystal along it. VASP printed these stresses for the slab's lowest point and then for the crystal, where a negative one is tension. x and y are those of the coordinates above, in which the surface cell's edges are (11.907, 0.000) and (3.683, 13.633) Å.

```
  Direction    XX          YY          ZZ          XY          YZ          ZX
  in kB      -1.08184    -1.27654    -1.08304     0.48668    -0.00067    -0.16334

  Direction    XX          YY          ZZ          XY          YZ          ZX
  in kB      -1.50672    -1.57791    -1.68977     0.03891    -0.01232    -0.05344
```

With the slab's cell of 4161.7 Å³, and the 1704.9 Å³ that its atoms fill in the crystal, f = −0.01 (σ_slab V_slab − σ_crystal V_crystal)/2A in N/m. So f_xx = −0.01 × (−1.082 × 4161.7 − (−1.507) × 1704.9)/(2 × 162.33) = 0.06 N/m, and likewise f_yy = 0.08 and f_xy = −0.06. Its principal values are 0.01 and 0.13 N/m. A positive value means that the face would shrink, and each is the mean of the slab's two sides.

At point 1, one step from the lowest, the slab's stress was:

```
  Direction    XX          YY          ZZ          XY          YZ          ZX
  in kB      -1.00125    -1.41117    -1.05812     0.55434    -0.16128    -0.12790
```

That step changes a principal value by at most 0.02 N/m.

At the starting geometry the slab's stress and the crystal's on the finer mesh were:

```
  Direction    XX          YY          ZZ          XY          YZ          ZX
  in kB      -1.00141    -1.40825    -1.03780     0.55550    -0.16016    -0.12413

  Direction    XX          YY          ZZ          XY          YZ          ZX
  in kB      -1.57560    -1.64910    -1.77144     0.04266    -0.02273    -0.04890
```

There f_xx, f_yy and f_xy are 0.05, 0.10 and −0.07 N/m on the usual mesh, and 0.05, 0.09 and −0.07 on the finer. The largest change of a principal value is 0.00 N/m.

The error bar of this face's principal stresses, in N/m, is 0.015 for the last step and 0.004 for the mesh, which combine as √(0.015² + 0.004²) = 0.016. It leaves out the thickness and the held atoms.

By Tersoff and Hamann's rule, an STM's current follows the density of the states between the Fermi level and the bias, at the tip. The tip is set to follow the density that those states have on average 2.5 Å above the outermost atom, or 8 times their largest near 5 Å if that is more. From VASP's partial densities the program returned:

| States | Window on the slab's zero (eV) | Levels in it | Density followed (e/Å³) | Lowest and highest tip (Å) | Corrugation (Å) |
| --- | --- | --- | --- | --- | --- |
| filled | −2.99 to −2.48 | 36 | 1.64e−05 | −1.75 and 2.54 | at least 4.29 |
| empty | −1.93 to −1.42 | 16 | 1.20e−06 | −1.27 and 3.09 | at least 4.36 |

The tip is kept between −2.0 and 5 Å. An image that rests on few levels depends on the k-mesh. A crystal with a gap would have to be doped, or be a thin film on a conductor, to be imaged.

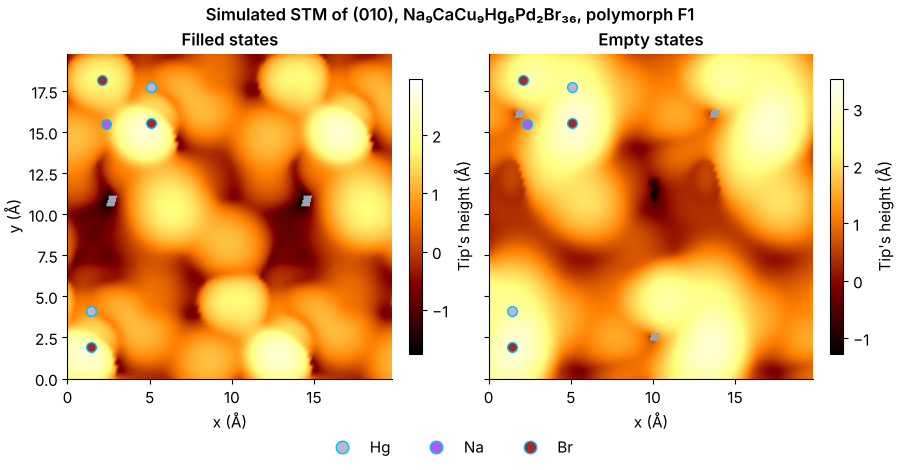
The (010) slab's upper side in a simulated constant-current STM, from its filled and empty states within 0.5 eV of the gap. Heights are from the outermost atom, and the atoms within 1.2 Å of that are marked in the left half. In the grey areas the tip came within 1.5 Å of an atom, or within 0.15 Å of its lowest allowed height, before it reached that current, and gaps of under about 1 Å between such areas are grey too.

#### The (0 1 −1) face

The slab has 63 atoms in 1 repeat of the crystal, and as cut is 10.5 Å thick between its outermost atoms, with 15.0 Å of vacuum. Its surface cell is 11.907 by 14.373 Å at 106.2°, with an area of 164.36 Å², and its k-mesh is 2×2×1. The cut breaks 9 Na–Br bonds, 3 Cu–Br bonds and 3 Hg–Br bonds in each surface cell. For speed the projectors are applied in real space, here and in the crystal's run. Its two sides differ, so a dipole correction is applied, and the energy is the mean of the two. The 27 atoms nearest the middle are held.

The crystal itself is calculated first, in a cell with the same surface vectors and a 2×2×3 mesh, so that errors of the mesh cancel. VASP printed:

```
  FREE ENERGIE OF THE ION-ELECTRON SYSTEM (eV)
  ---------------------------------------------------
  free  energy   TOTEN  =      -996.39682559 eV

  energy  without entropy=     -996.39682559  energy(sigma->0) =     -996.39682559

 POSITION                                       TOTAL-FORCE (eV/Angst)
 -----------------------------------------------------------------------------------
      2.50341      9.84119      7.22989         0.001847      0.002434     -0.013847
      7.95336      1.55751      5.54976        -0.001850     -0.003930      0.008681
     -1.35163     12.36259      2.16821        -0.003420     -0.009210     -0.004076
      6.52888     -0.13835      9.00817        -0.011577     -0.008461     -0.001522
      9.55535      3.10491      2.05239         0.006086     -0.009237     -0.003484
      4.06746     11.50959      3.71456         0.001507     -0.006804      0.006283
     -2.50786      7.01700      3.83917         0.003297      0.009440      0.000702
      4.17240      3.81732      0.55493         0.006355     -0.010349     -0.009565
     -3.86544      5.20202      7.33837         0.010266      0.016237      0.006789
     -1.23580      8.54978      0.34923        -0.001740     -0.004138     -0.003435
      0.23499      6.34914      9.74071        -0.007410     -0.003264      0.003192
      0.55957     -1.32128      6.09218        -0.003812      0.002874      0.003027
     -2.06481      9.07992      8.04259        -0.002324     -0.001103     -0.003502
      6.45268      4.74619      3.99560         0.001337     -0.002304      0.005077
      6.06451      8.03315      0.66825         0.003984     -0.003709      0.001362
      3.80054      2.01516      5.88220         0.003543     -0.000132     -0.001627
      3.33462      5.15341      7.85896         0.002957     -0.015462      0.005798
      4.74562      6.79820      4.27496        -0.016556     -0.008504     -0.015287
      7.43801     10.90607      2.33237        -0.004640     -0.007165      0.003054
      3.44627      8.82678      4.65467         0.002286     -0.021230     -0.003992
      5.58594     -2.82983      9.69394        -0.003962     -0.003434      0.002080
      4.03813      0.43721      7.64681         0.011461      0.001942     -0.001703
     -2.64768     -0.75512      9.78135         0.000189      0.007735     -0.000748
      1.89460      7.06960      8.14351         0.004697      0.011918      0.016895
      8.48479      0.44920      2.85195         0.010503     -0.007800     -0.001235
      6.98185      3.53609      0.76429        -0.001587     -0.001049      0.003161
      0.30838      2.51123      2.92571        -0.007199      0.005901     -0.005477
      5.27070     10.21659      1.35953        -0.002614      0.004256     -0.005010
      6.96531     -1.12773      6.28778         0.004235      0.002266      0.004220
      5.47727      2.56570      4.30487        -0.000245      0.002792     -0.004407
     -1.17892      0.54161      6.19004         0.003430     -0.003567     -0.009159
      2.28422     -0.30472      4.79888        -0.000975      0.001361     -0.007659
      0.49276      1.57217      9.79269        -0.000724     -0.001406     -0.006052
     -1.12724      4.94585      8.20120         0.010608     -0.008686      0.017169
      3.79447      3.58071      9.62865        -0.008705      0.026244      0.002595
      0.85567     -2.31258      8.24674        -0.002560      0.006432     -0.002871
      3.25943      5.35630      2.88723         0.004405     -0.012093      0.002698
      1.49584      8.77112      1.33102         0.007313     -0.004564      0.003660
      6.70031      6.85593      2.79606        -0.007758      0.015547      0.004517
      3.68843      1.08833      1.19642        -0.014535      0.002651      0.007566
      2.06992      3.60692      6.30796        -0.004982      0.000154      0.003093
      0.12958      7.01540      4.86050        -0.000936     -0.007483      0.001784
      5.26097      5.60730      6.38813        -0.002829      0.007773     -0.027696
     -3.07851      4.23481      4.68769         0.001887      0.004150      0.003336
     -4.96633      6.30141      9.84588        -0.006346      0.003488     -0.002045
     -6.72695      9.57132      8.24534         0.004135     -0.004520      0.015039
     -1.58937      7.87701     10.02329         0.000462      0.004484     -0.010143
     -4.38299      2.53312      8.25711        -0.004927     -0.006681      0.000417
     -2.38266      9.68303      2.70902         0.003548      0.006848      0.002059
     -4.00877     13.06409      1.34448        -0.006612     -0.009331      0.002468
      1.17602     11.91579      3.41744         0.007819      0.000355      0.001065
     -1.53528      5.88201      1.31236        -0.003009      0.005782     -0.007272
     -3.44193      7.90680      6.43279         0.002373     -0.008612      0.007453
     -5.08313     11.16075      4.76080         0.000751      0.003331     -0.007883
     -0.30685     10.16395      6.76737        -0.001116      0.002217      0.008661
      3.24852     -2.49540      8.94732         0.002423      0.004589     -0.003040
      4.60821     -0.75152      5.55002         0.000492     -0.001639      0.001288
      4.40785      7.09336      9.34052         0.006764     -0.000101     -0.004549
      6.09598      0.72584      1.92406        -0.001431      0.002472     -0.002511
      1.93775      6.45943      0.48065        -0.003255      0.002833     -0.001923
      0.49988      4.77698      3.88821        -0.003824      0.004812      0.002105
     -0.41677      2.66038      7.33877        -0.002415      0.000590     -0.002487
      5.98024      8.67802      5.78337         0.014919      0.022058      0.016909
 -----------------------------------------------------------------------------------
    total drift:                               -0.013726     -0.008789     -0.043315
```

Its 63 atoms have −996.3968 eV, or −15.81582 eV each, and its largest force is 0.032 eV/Å. Those leftover forces are taken off the slab's, and the work that they do is added back to its energy, so that only the face moves the atoms.

The slab's point 1:

```
       N       E                     dE             d eps       ncg     rms          rms(c)
DAV:   1    -0.991111193422E+03   -0.99111E+03   -0.26748E-05  2385   0.290E-02    0.113E-01
DAV:   2    -0.991111206122E+03   -0.12699E-04   -0.32454E-05  2160   0.404E-02    0.916E-02
DAV:   3    -0.991111367877E+03   -0.16176E-03   -0.29154E-04  3615   0.600E-02    0.367E-02
DAV:   4    -0.991111575163E+03   -0.20729E-03   -0.18445E-04  3555   0.400E-02    0.259E-02
DAV:   5    -0.991111760408E+03   -0.18525E-03   -0.97907E-05  3195   0.258E-02    0.248E-02
DAV:   6    -0.991111995125E+03   -0.23472E-03   -0.24608E-05  2355   0.208E-02    0.172E-02
DAV:   7    -0.991112505298E+03   -0.51017E-03   -0.13333E-04  3030   0.330E-02    0.129E-02
DAV:   8    -0.991112639514E+03   -0.13422E-03   -0.80572E-05  3210   0.206E-02    0.109E-02
DAV:   9    -0.991112687382E+03   -0.47867E-04   -0.70539E-06  2115   0.133E-02    0.903E-03
DAV:  10    -0.991112849099E+03   -0.16172E-03   -0.14131E-05  2085   0.112E-02    0.585E-03
DAV:  11    -0.991113136584E+03   -0.28748E-03   -0.61228E-05  3015   0.160E-02    0.512E-03
DAV:  12    -0.991113235778E+03   -0.99194E-04   -0.14780E-05  2430   0.118E-02    0.507E-03
DAV:  13    -0.991113260430E+03   -0.24652E-04   -0.49872E-06  2175   0.847E-03    0.438E-03
DAV:  14    -0.991113332353E+03   -0.71923E-04   -0.81731E-06  2040   0.858E-03    0.351E-03
DAV:  15    -0.991113452611E+03   -0.12026E-03   -0.37141E-05  2730   0.108E-02    0.421E-03
DAV:  16    -0.991113467728E+03   -0.15117E-04   -0.48906E-06  2340   0.816E-03
   1 F= -.99111347E+03 E0= -.99111347E+03  d E =-.137974E-10

  FREE ENERGIE OF THE ION-ELECTRON SYSTEM (eV)
  ---------------------------------------------------
  free  energy   TOTEN  =      -991.11346773 eV

  energy  without entropy=     -991.11346773  energy(sigma->0) =     -991.11346773

 dipolmoment           0.000000      0.000000      0.115131 electrons x Angstroem

 POSITION                                       TOTAL-FORCE (eV/Angst)
 -----------------------------------------------------------------------------------
      3.92812     11.54195      8.55780        -0.010768     -0.010032     -0.026741
      9.14491      6.85173      8.61017        -0.016056     -0.007784     -0.034005
      7.82191      1.62482     10.31220        -0.047561      0.005429      0.003304
      2.50341      9.84119     11.94383        -0.030087     -0.008684     -0.070798
      8.04188      5.20202     12.05232        -0.013274     -0.088632      0.049646
      2.52307     13.66518     13.72212         0.091400      0.081029      0.030118
      7.77982     12.63564     15.67323         0.013750      0.000627     -0.002049
      1.32157     12.05566     17.07061         0.040864     -0.031207     -0.009390
      6.41977      7.34698     17.19501        -0.024015     -0.009994     -0.001853
      6.46802      3.50432     15.50477        -0.056579      0.058918     -0.042888
      6.38110      4.59124      8.88813         0.023009     -0.022844      0.003492
      5.07710      7.06406      9.21736        -0.017548      0.046777      0.045498
      3.75809      1.93316     10.48959        -0.003597      0.012708     -0.001052
     -3.44624     12.48224     10.80612         0.076428      0.132496     -0.063174
      3.33462      5.15341     12.57290         0.026544     -0.072198      0.043354
     -2.06481      9.07992     12.75653         0.043814     -0.018287      0.034119
      0.23499      6.34914     14.45465        -0.064985     -0.090025      0.027209
      1.47979      3.52592     15.26086        -0.020739      0.025692     -0.045324
      3.33079      5.91494     16.82175         0.067636      0.081627     -0.103136
      6.53230      6.52373      7.46156        -0.015020      0.031777     -0.047679
      0.27955      2.30621      7.57335         0.010235      0.024805      0.003310
      1.18262     12.04106      8.07091        -0.001715     -0.023351      0.007993
      5.40389      2.44015      8.85041         0.007588      0.030519      0.005842
      3.47525      8.78613      9.28848         0.035090     -0.038532      0.012537
      8.85931      4.16782      9.45908        -0.022435     -0.025282      0.015036
      6.93810     11.24071      9.20126        -0.011634     -0.006301      0.010927
     -1.70999     13.46273      9.47911        -0.000530      0.006827     -0.028046
      0.04295      6.86740      9.18959         0.025143     -0.015643     -0.034365
     10.72839      0.54161     10.90398        -0.113289     -0.070114     -0.054834
      2.95950     12.67579     11.00172         0.086519      0.022759      0.016249
      2.06992      3.60692     11.02190         0.019125     -0.024621     -0.156378
      5.26097      5.60730     11.10207         0.042208     -0.015457      0.075894
      8.46539      7.90680     11.14673         0.036993      0.057325      0.032542
     -0.30685     10.16395     11.48131         0.013354     -0.040563      0.080347
      4.03813      0.43721     12.36075        -0.033647     -0.034030     -0.028453
      1.89460      7.06960     12.85745        -0.082370      0.099061     -0.073149
     -1.12724      4.94585     12.91514        -0.023320      0.246150      0.083594
      5.18037      9.57132     12.95928         0.013509      0.124075      0.070390
     -3.15014     11.49094     12.96068        -0.056917     -0.021582      0.000077
      7.52432      2.53312     12.97105        -0.091760      0.079428      0.135415
      3.79447      3.58071     14.34259        -0.003913      0.085074     -0.024053
      1.58013     10.97369     14.40788        -0.022229     -0.051092      0.017104
      5.25382     13.04840     14.49529        -0.096015      0.010171      0.005606
      0.49276      1.57217     14.50663        -0.026601      0.114127      0.018119
      6.94099      6.30141     14.55982         0.058130     -0.090370      0.023654
     -1.56922      7.95565     14.79801         0.024709     -0.026497     -0.006426
     -1.26455     12.42409     15.81584         0.009865     -0.004641      0.032928
      7.65840      9.90734     16.95764        -0.002776      0.009652     -0.001828
      6.30575      0.84426     16.49284         0.002843     -0.001436      0.016915
      9.15754      3.73090     16.42263         0.008482     -0.065364      0.028327
      3.80458      8.28439     16.42404         0.005043     -0.050599      0.005529
      1.03333      5.42620     16.53745         0.017304     -0.051571     -0.019909
      5.20694      4.84498     17.77897        -0.031849     -0.009641     -0.012331
      0.42496      9.59592     18.27811        -0.020001      0.008875     -0.039603
     10.91918      0.04104     18.11575        -0.053451      0.030778     -0.078688
      0.59672     13.04839     10.24133         0.059196      0.019598     -0.008494
     -0.75729     11.30813     13.66126        -0.010509      0.032289     -0.171374
      0.16295      4.49296      8.58159        -0.009332     -0.036213      0.057508
      6.11545      9.12406     10.53038         0.023434     -0.060390      0.025867
     -0.41677      2.66038     12.05271         0.062402     -0.184132      0.177825
      4.40785      7.09336     14.05446        -0.029560     -0.207448      0.047651
      9.45887      1.16685     16.29337         0.062154      0.034674     -0.042137
     -1.72487      9.72739     17.01672         0.057310      0.001291     -0.015769
 -----------------------------------------------------------------------------------
    total drift:                                0.006296     -0.015052      0.006708
```

The slab's point 2, which is its lowest:

```
       N       E                     dE             d eps       ncg     rms          rms(c)
DAV:   1    -0.991162681781E+03   -0.99116E+03   -0.48164E-05  2745   0.509E-02    0.224E-01
DAV:   2    -0.991162615180E+03    0.66601E-04   -0.11704E-04  2895   0.744E-02    0.157E-01
DAV:   3    -0.991162579468E+03    0.35712E-04   -0.28867E-04  4170   0.713E-02    0.705E-02
DAV:   4    -0.991162625314E+03   -0.45846E-04   -0.35852E-04  4560   0.562E-02    0.325E-02
DAV:   5    -0.991162650249E+03   -0.24935E-04   -0.76950E-05  3075   0.254E-02    0.281E-02
DAV:   6    -0.991162675227E+03   -0.24979E-04   -0.13829E-05  2130   0.178E-02    0.212E-02
DAV:   7    -0.991162733176E+03   -0.57948E-04   -0.41527E-05  2715   0.226E-02    0.884E-03
DAV:   8    -0.991162767803E+03   -0.34628E-04   -0.25866E-05  2490   0.144E-02    0.864E-03
DAV:   9    -0.991162783879E+03   -0.16075E-04   -0.74105E-06  2100   0.126E-02
   1 F= -.99116278E+03 E0= -.99116278E+03  d E =-.642483E-12

  FREE ENERGIE OF THE ION-ELECTRON SYSTEM (eV)
  ---------------------------------------------------
  free  energy   TOTEN  =      -991.16278388 eV

  energy  without entropy=     -991.16278388  energy(sigma->0) =     -991.16278388

 dipolmoment           0.000000      0.000000      0.141337 electrons x Angstroem

 POSITION                                       TOTAL-FORCE (eV/Angst)
 -----------------------------------------------------------------------------------
      3.92238     11.52905      8.54027         0.006630      0.004815      0.004543
      9.11739      6.82544      8.57864         0.020659      0.032866      0.013900
      7.70748      1.63938     10.30341        -0.012329     -0.030198      0.004674
      2.50341      9.84119     11.94383        -0.029401     -0.009535     -0.071439
      8.04188      5.20202     12.05232        -0.014750     -0.091271      0.050786
      2.52307     13.66518     13.72212         0.089899      0.094447      0.047619
      7.79311     12.62911     15.68438         0.009094     -0.034235      0.001790
      1.39567     12.06461     17.06420        -0.001821      0.002290     -0.013364
      6.44098      7.36472     17.20141         0.014830      0.018720     -0.020824
      6.44686      3.52278     15.50127        -0.001483     -0.004149     -0.022349
      6.38224      4.60719      8.86413        -0.000714     -0.000248     -0.001826
      5.07527      7.05114      9.21815         0.007441      0.002031      0.000705
      3.74549      1.92297     10.48271         0.000211     -0.002239     -0.003757
     -3.44624     12.48224     10.80612         0.063909      0.146668     -0.072536
      3.33462      5.15341     12.57290         0.024905     -0.075761      0.055067
     -2.06481      9.07992     12.75653         0.053061     -0.010954      0.032893
      0.23499      6.34914     14.45465        -0.063614     -0.106466      0.019308
      1.45464      3.54601     15.21088         0.002331     -0.002775     -0.011366
      3.41407      6.10502     16.67299         0.008753      0.032601     -0.056363
      6.50334      6.54211      7.42441        -0.008871     -0.001956     -0.004152
      0.30486      2.27217      7.60403        -0.006874     -0.009630     -0.011387
      1.17314     12.00275      8.08409        -0.001230      0.011591      0.008031
      5.34633      2.47869      8.81414        -0.005246      0.006006      0.007759
      3.48149      8.77784      9.30125        -0.001410     -0.022172     -0.010189
      8.82362      4.14975      9.45412        -0.002184      0.005649     -0.002272
      6.92008     11.23227      9.22474        -0.013896     -0.008631      0.007708
     -1.70495     13.45828      9.47567         0.003351      0.005320     -0.010673
      0.03162      6.84930      9.14123        -0.009853     -0.003936      0.014792
     10.72839      0.54161     10.90398        -0.107906     -0.055598     -0.042087
      2.95950     12.67579     11.00172         0.111404      0.016167     -0.000497
      2.06992      3.60692     11.02190         0.009379     -0.012142     -0.134883
      5.26097      5.60730     11.10207         0.051004     -0.033060      0.092847
      8.46539      7.90680     11.14673         0.087929      0.006321     -0.008915
     -0.30685     10.16395     11.48131        -0.001522     -0.051086      0.086755
      4.03813      0.43721     12.36075        -0.022052     -0.012707     -0.058795
      1.89460      7.06960     12.85745        -0.076376      0.120670     -0.110380
     -1.12724      4.94585     12.91514        -0.024274      0.223498      0.061929
      5.18037      9.57132     12.95928         0.004839      0.110718      0.081991
     -3.15014     11.49094     12.96068        -0.044542     -0.025075      0.019766
      7.52432      2.53312     12.97105        -0.085522      0.092707      0.140639
      3.79447      3.58071     14.34259        -0.026588      0.075835     -0.088060
      1.58013     10.97369     14.40788        -0.017035     -0.064783     -0.019709
      5.25382     13.04840     14.49529        -0.078194     -0.014788     -0.042902
      0.49276      1.57217     14.50663        -0.039063      0.107935     -0.011505
      6.94099      6.30141     14.55982         0.077513     -0.055987      0.001826
     -1.57471      7.93162     14.78649         0.013293     -0.007892     -0.021364
     -1.23666     12.44546     15.81315        -0.006659     -0.006932      0.011087
      7.71350      9.91562     16.95720        -0.003949      0.005974     -0.000658
      6.30287      0.86500     16.48329         0.000612      0.011619     -0.007504
      9.14740      3.76799     16.42342        -0.002006      0.003790      0.002861
      3.88379      8.42742     16.40119         0.015867     -0.008137      0.029974
      1.12144      5.44800     16.50254         0.029908      0.003997     -0.006122
      5.16172      4.88474     17.73323        -0.015274      0.007479      0.011305
      0.48680      9.59395     18.22264         0.009150     -0.013661      0.008091
     10.90613      0.10189     18.05793         0.005398     -0.008646      0.012528
      0.60339     13.04913     10.24028        -0.004699     -0.004773     -0.006412
     -0.75729     11.30813     13.66126         0.011270      0.048017     -0.145479
      0.16452      4.45643      8.61180        -0.005583     -0.000589      0.012797
      6.11734      9.09182     10.54009         0.004191     -0.006621      0.008642
     -0.41677      2.66038     12.05271         0.028856     -0.206572      0.126263
      4.40785      7.09336     14.05446        -0.035853     -0.211573      0.066511
      9.52893      1.24058     16.17725         0.001293      0.014562     -0.014007
     -1.66256      9.74055     16.96874         0.003794      0.002487     -0.013609
 -----------------------------------------------------------------------------------
    total drift:                                0.009042     -0.005452      0.118196
```

The whole job in r²SCAN+rVV10, with the crystal's run, took 143 minutes on a machine with 60 CPU cores. For each point the relaxation's driver returned the following. Its force is the largest on a free atom, after the crystal's are taken off.

| Point | Energy (eV) | Work added back (eV) | Largest force (eV/Å) | Surface energy (J/m²) | Expected further fall (J/m²) | Electronic cycles |
| --- | --- | --- | --- | --- | --- | --- |
| 1 | −991.1135 | −0.0024 | 0.150 | 0.2574 | 0.0021 | 16 |
| 2 | −991.1628 | −0.0043 | 0.064 | 0.2549 | 0.0004 | 9 |

At the lowest point, γ = (E_slab + W − N e_crystal)/2A = (−991.1628 + (−0.0043) − 63 × (−15.81582))/(2 × 164.36) = 0.01591 eV/Å², or 0.255 J/m². PET-MAD gave 0.263. The largest force on a held atom is 0.24 eV/Å. The relaxation ends here, since a further step is expected to gain under 0.004 J/m².

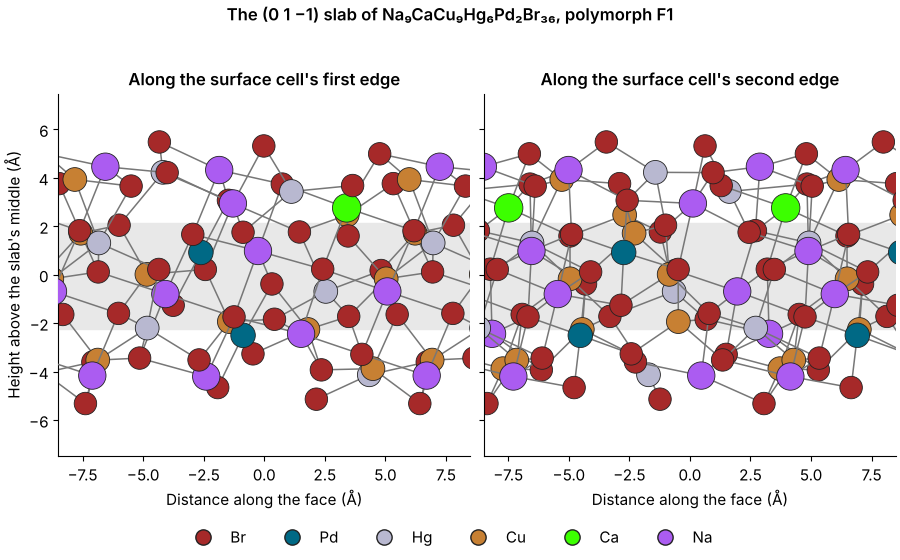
The (0 1 −1) slab at its lowest point in DFT, seen edge on from two directions, with vacuum above and below. The grey band spans the atoms that were held where the crystal has them.

To test the thickness, the same cut is relaxed in PET-MAD with more repeats and a deeper skin of free atoms, in the cut's own symmetry. It returned:

| Atoms | Thickness (Å) | Energy (eV) | Crystal's energy per atom (eV) | γ (J/m²) |
| --- | --- | --- | --- | --- |
| 63 | 10.46 | −188.3411 | −3.075313 | 0.2634 |
| 126 | 20.84 | −382.3377 | −3.075313 | 0.2511 |
| 189 | 31.21 | −576.2112 | −3.075313 | 0.2448 |

Once relaxed it has Br outermost. The atom that moved most is Cu 18, by 0.82 Å. The atoms are numbered in the order of VASP's output. In the table x and y lie in the face and z is the height above the slab's middle, all in Å. The move is from the atom's place in the crystal, and a positive outward move is away from the middle. Neighbours are counted out to the bonds' cutoffs.

| Atom | x | y | z | Move | Outward | Neighbours in the crystal, as cut and relaxed |
| --- | --- | --- | --- | --- | --- | --- |
| Na 1 | 3.922 | 11.529 | −4.202 | 0.184 | −0.112 | 6, 4, 4 |
| Na 2 | 9.117 | 6.825 | −4.163 | 0.342 | −0.026 | 6, 4, 4 |
| Na 3 | 7.707 | 1.639 | −2.438 | 0.262 | −0.040 | 6, 5, 5 |
| Na 4 | 2.503 | 9.841 | −0.798 | held |  | 6, 6, 6 |
| Na 5 | 8.042 | 5.202 | −0.690 | held |  | 6, 6, 6 |
| Na 6 | 2.523 | 13.665 | 0.980 | held |  | 6, 6, 6 |
| Na 7 | 7.793 | 12.629 | 2.943 | 0.083 | +0.043 | 6, 6, 6 |
| Na 8 | 1.396 | 12.065 | 4.322 | 0.150 | −0.075 | 6, 4, 4 |
| Na 9 | 6.441 | 7.365 | 4.460 | 0.124 | −0.053 | 6, 4, 4 |
| Ca 10 | 6.447 | 3.523 | 2.759 | 0.096 | +0.066 | 6, 6, 6 |
| Cu 11 | 6.382 | 4.607 | −3.878 | 0.219 | −0.155 | 4, 4, 4 |
| Cu 12 | 5.075 | 7.051 | −3.524 | 0.475 | −0.229 | 5, 4, 4 |
| Cu 13 | 3.745 | 1.923 | −2.259 | 0.156 | +0.113 | 4, 4, 4 |
| Cu 14 | −3.446 | 12.482 | −1.936 | held |  | 4, 4, 4 |
| Cu 15 | 3.335 | 5.153 | −0.169 | held |  | 5, 5, 5 |
| Cu 16 | −2.065 | 9.080 | 0.015 | held |  | 4, 4, 4 |
| Cu 17 | 0.235 | 6.349 | 1.713 | held |  | 4, 4, 4 |
| Cu 18 | 1.455 | 3.546 | 2.469 | 0.818 | −0.544 | 4, 3, 3 |
| Cu 19 | 3.414 | 6.105 | 3.931 | 0.786 | −0.746 | 4, 3, 4 |
| Br 20 | 6.503 | 6.542 | −5.317 | 0.380 | +0.086 | 4, 3, 3 |
| Br 21 | 0.305 | 2.272 | −5.138 | 0.242 | +0.036 | 2, 1, 1 |
| Br 22 | 1.173 | 12.003 | −4.658 | 0.099 | +0.047 | 4, 2, 2 |
| Br 23 | 5.346 | 2.479 | −3.928 | 0.258 | +0.205 | 4, 3, 3 |
| Br 24 | 3.481 | 8.778 | −3.441 | 0.090 | +0.067 | 4, 4, 4 |
| Br 25 | 8.824 | 4.150 | −3.288 | 0.100 | −0.052 | 5, 4, 4 |
| Br 26 | 6.920 | 11.232 | −3.517 | 0.277 | +0.250 | 4, 3, 3 |
| Br 27 | −1.705 | 13.458 | −3.266 | 0.057 | +0.037 | 4, 3, 3 |
| Br 28 | 0.032 | 6.849 | −3.601 | 0.474 | +0.433 | 2, 2, 2 |
| Br 29 | 10.728 | 0.542 | −1.838 | held |  | 3, 3, 3 |
| Br 30 | 2.959 | 12.676 | −1.740 | held |  | 5, 5, 5 |
| Br 31 | 2.070 | 3.607 | −1.720 | held |  | 4, 4, 4 |
| Br 32 | 5.261 | 5.607 | −1.640 | held |  | 5, 5, 4 |
| Br 33 | 8.465 | 7.907 | −1.595 | held |  | 4, 4, 4 |
| Br 34 | −0.307 | 10.164 | −1.261 | held |  | 3, 3, 3 |
| Br 35 | 4.038 | 0.437 | −0.381 | held |  | 3, 3, 3 |
| Br 36 | 1.895 | 7.070 | 0.116 | held |  | 4, 4, 4 |
| Br 37 | −1.127 | 4.946 | 0.173 | held |  | 3, 3, 3 |
| Br 38 | 5.180 | 9.571 | 0.217 | held |  | 3, 3, 3 |
| Br 39 | −3.150 | 11.491 | 0.219 | held |  | 4, 4, 4 |
| Br 40 | 7.524 | 2.533 | 0.229 | held |  | 4, 4, 4 |
| Br 41 | 3.794 | 3.581 | 1.601 | held |  | 3, 3, 3 |
| Br 42 | 1.580 | 10.974 | 1.666 | held |  | 4, 4, 4 |
| Br 43 | 5.254 | 13.048 | 1.753 | held |  | 3, 3, 3 |
| Br 44 | 0.493 | 1.572 | 1.765 | held |  | 4, 4, 3 |
| Br 45 | 6.941 | 6.301 | 1.818 | held |  | 4, 4, 4 |
| Br 46 | −1.575 | 7.932 | 2.045 | 0.075 | +0.049 | 3, 3, 3 |
| Br 47 | −1.237 | 12.445 | 3.071 | 0.073 | −0.038 | 4, 4, 4 |
| Br 48 | 7.713 | 9.916 | 4.215 | 0.757 | +0.674 | 3, 3, 3 |
| Br 49 | 6.303 | 0.865 | 3.741 | 0.182 | +0.084 | 4, 3, 4 |
| Br 50 | 9.147 | 3.768 | 3.682 | 0.060 | +0.006 | 2, 2, 2 |
| Br 51 | 3.884 | 8.427 | 3.659 | 0.381 | −0.030 | 3, 3, 3 |
| Br 52 | 1.121 | 5.448 | 3.761 | 0.208 | +0.057 | 4, 3, 3 |
| Br 53 | 5.162 | 4.885 | 4.991 | 0.223 | −0.062 | 4, 3, 3 |
| Br 54 | 0.487 | 9.594 | 5.481 | 0.470 | +0.284 | 4, 2, 2 |
| Br 55 | 10.906 | 0.102 | 5.316 | 0.312 | +0.084 | 4, 2, 2 |
| Pd 56 | 0.603 | 13.049 | −2.502 | 0.024 | +0.024 | 4, 4, 4 |
| Pd 57 | −0.757 | 11.308 | 0.919 | held |  | 4, 4, 4 |
| Hg 58 | 0.165 | 4.456 | −4.130 | 0.464 | −0.010 | 4, 3, 3 |
| Hg 59 | 6.117 | 9.092 | −2.202 | 0.438 | −0.043 | 6, 6, 5 |
| Hg 60 | −0.417 | 2.660 | −0.689 | held |  | 4, 4, 4 |
| Hg 61 | 4.408 | 7.093 | 1.313 | held |  | 5, 5, 6 |
| Hg 62 | 9.529 | 1.241 | 3.435 | 0.671 | +0.610 | 4, 4, 4 |
| Hg 63 | −1.663 | 9.741 | 4.227 | 0.497 | −0.042 | 6, 4, 4 |

These are the cut slab's bonds that have an atom within 2 Å of the outermost ones, with the same pairs of atoms after relaxing.

| Bond | Count | Mean and range as cut (Å) | Relaxed (Å) |
| --- | --- | --- | --- |
| Ca–Br | 3 | 2.874 (2.85 to 2.91) | 2.872 (2.84 to 2.91) |
| Hg–Br | 12 | 2.747 (2.47 to 3.17) | 2.697 (2.41 to 3.19) |
| Pd–Br | 1 | 2.484 (2.48) | 2.463 (2.46) |
| Cu–Br | 14 | 2.470 (2.37 to 2.81) | 2.422 (2.32 to 2.70) |
| Hg–Cu | 1 | 2.708 (2.71) | 2.645 (2.65) |
| Na–Br | 21 | 2.926 (2.83 to 3.03) | 2.896 (2.82 to 3.09) |

The surface stress f is the face's pull on the crystal along it. VASP printed these stresses for the slab's lowest point and then for the crystal, where a negative one is tension. x and y are those of the coordinates above, in which the surface cell's edges are (11.907, 0.000) and (−4.006, 13.804) Å.

```
  Direction    XX          YY          ZZ          XY          YZ          ZX
  in kB      -2.44163    -1.68869    -0.86272     0.01083     0.03716    -0.08841

  Direction    XX          YY          ZZ          XY          YZ          ZX
  in kB      -1.48707    -1.55906    -1.69829     0.06612     0.07880    -0.03522
```

With the slab's cell of 4188.6 Å³, and the 1704.9 Å³ that its atoms fill in the crystal, f = −0.01 (σ_slab V_slab − σ_crystal V_crystal)/2A in N/m. So f_xx = −0.01 × (−2.442 × 4188.6 − (−1.487) × 1704.9)/(2 × 164.36) = 0.23 N/m, and likewise f_yy = 0.13 and f_xy = 0.00. Its principal values are 0.13 and 0.23 N/m. A positive value means that the face would shrink, and each is the mean of the slab's two sides.

At point 1, one step from the lowest, the slab's stress was:

```
  Direction    XX          YY          ZZ          XY          YZ          ZX
  in kB      -2.75505    -1.96760    -1.18425     0.11612     0.03299    -0.11736
```

That step changes a principal value by at most 0.04 N/m.

The error bar of this face's principal stresses, in N/m, is 0.041 for the last step and 0.004 for the mesh, as tested on (010), which combine as √(0.041² + 0.004²) = 0.041. It leaves out the thickness and the held atoms.

By Tersoff and Hamann's rule, an STM's current follows the density of the states between the Fermi level and the bias, at the tip. The tip is set to follow the density that those states have on average 2.5 Å above the outermost atom, or 8 times their largest near 5 Å if that is more. From VASP's partial densities the program returned:

| States | Window on the slab's zero (eV) | Levels in it | Density followed (e/Å³) | Lowest and highest tip (Å) | Corrugation (Å) |
| --- | --- | --- | --- | --- | --- |
| filled | −2.87 to −2.36 | 32 | 5.19e−06 | −1.76 and 2.64 | at least 4.40 |
| empty | −2.04 to −1.53 | 13 | 3.82e−06 | −1.06 and 3.11 | 4.17 |

The tip is kept between −2.0 and 5 Å. An image that rests on few levels depends on the k-mesh. Narrow numerical spikes, at 1 grid point, were replaced by the median around them. A crystal with a gap would have to be doped, or be a thin film on a conductor, to be imaged.

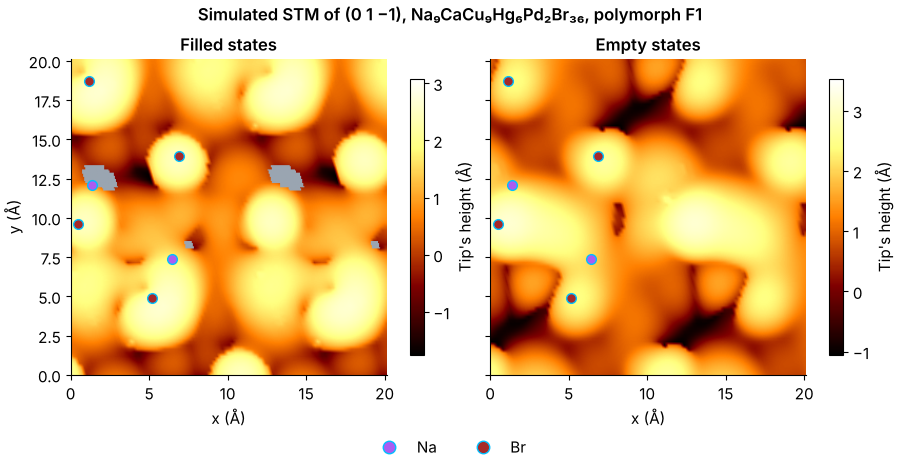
The (0 1 −1) slab's upper side in a simulated constant-current STM, from its filled and empty states within 0.5 eV of the gap. Heights are from the outermost atom, and the atoms within 1.2 Å of that are marked in the left half. In the grey areas the tip came within 1.5 Å of an atom, or within 0.15 Å of its lowest allowed height, before it reached that current, and gaps of under about 1 Å between such areas are grey too.

#### The (1 0 −1) face

The slab has 63 atoms in 1 repeat of the crystal, and as cut is 12.2 Å thick between its outermost atoms, with 15.0 Å of vacuum. Its surface cell is 12.246 by 14.373 Å at 73.0°, with an area of 168.30 Å², and its k-mesh is 2×2×1. The cut breaks 2 Cu–Br bonds, 2 Hg–Br bonds, 6 Na–Br bonds and 1 Ca–Br bond in each surface cell. For speed the projectors are applied in real space, here and in the crystal's run. Its two sides differ, so a dipole correction is applied, and the energy is the mean of the two. The 32 atoms nearest the middle are held.

The crystal itself is calculated first, in a cell with the same surface vectors and a 2×2×3 mesh, so that errors of the mesh cancel. VASP printed:

```
  FREE ENERGIE OF THE ION-ELECTRON SYSTEM (eV)
  ---------------------------------------------------
  free  energy   TOTEN  =      -996.39697462 eV

  energy  without entropy=     -996.39697462  energy(sigma->0) =     -996.39697462

 POSITION                                       TOTAL-FORCE (eV/Angst)
 -----------------------------------------------------------------------------------
      2.03136     16.53768      8.78193        -0.003379      0.000362     -0.003289
     14.22444      7.96013      0.46374         0.007895     -0.002644      0.005218
     10.29723     14.09999      3.77617        -0.003039      0.007005      0.004990
      6.08529      7.99105      0.43793         0.013701      0.000826      0.002872
     10.08379      8.14048      0.58584        -0.017393      0.014560     -0.011923
     10.08533     16.60109      8.89329         0.006273      0.000630     -0.010333
     10.06743      4.17085      2.24812        -0.006471     -0.002295      0.014999
      6.27926     10.49129      5.61738        -0.002770      0.013024      0.006068
      1.98799      4.32264      2.26874        -0.003172     -0.005965     -0.009234
      6.05266      4.23118      2.08937        -0.000832      0.003335     -0.004860
      2.14585      4.31734      7.15501         0.003802      0.002602     -0.004107
      2.04842     12.14572      3.84450        -0.000367     -0.003858      0.000264
      4.60173     15.18391      5.08475        -0.004297      0.000054     -0.004093
      8.03203      9.68642      9.38311         0.002589      0.000296      0.005068
      4.01690      7.50110      8.32047        -0.000617      0.003341      0.002277
     -0.59654     10.54904      7.32798        -0.002280      0.000993     -0.000189
     -0.03193      7.08843      8.62362         0.010488      0.010519      0.000798
      8.02616      7.12968      8.56709        -0.005292      0.006486     -0.025635
     12.09994     14.10230      0.84044         0.004856      0.003885     -0.008134
      7.97431      4.72938      8.13870         0.004026      0.012720     -0.007968
      3.97817     14.53514      9.41940        -0.003374     -0.004916      0.001027
      1.45501     11.57510      7.95933        -0.003637      0.010422      0.011292
      6.04905      9.41755      2.96756        -0.009972     -0.011464      0.008768
     -0.07043      4.75592      8.00366        -0.003125     -0.012810      0.019691
      8.10254     14.57291      9.52037         0.004034      0.003063      0.004514
      5.60252     11.79979      8.03519         0.003348      0.008035     -0.004048
     10.14728      9.49272      3.10773        -0.016920     -0.012004     -0.005939
      3.99211      5.08434      8.50496         0.000681      0.011887     -0.002995
     -0.07115     14.46726      9.43262        -0.001006      0.009933      0.002686
      9.51264     11.13887      8.15847         0.003524     -0.001947     -0.003468
      1.97620      9.79007      2.87084        -0.008447      0.003036     -0.001740
     12.19304     12.27061      4.96259         0.000238     -0.010510     -0.004780
      4.03468      8.61209      6.21907         0.004381      0.002254     -0.001963
      1.87917      5.41135      4.93533         0.016437      0.005767      0.027725
      1.94521      8.19677      9.44771        -0.003106     -0.020672      0.010218
      4.17264     12.57737      4.85139        -0.009288     -0.000790     -0.004721
      7.94638      8.16913      6.30284         0.000375      0.007504      0.001567
      5.85357      4.86601      4.92347         0.006859      0.007140      0.003648
      6.07669      8.23822      9.55804         0.007407     -0.016562      0.002581
      8.09399     12.53560      4.82956         0.009659      0.003785     -0.016034
     -0.28398      8.35022      6.44622         0.012537      0.010756     -0.007681
     10.02453      4.95433      4.96539        -0.016323      0.007452     -0.002731
     -2.12516      7.83483      9.69202        -0.025839     -0.006286     -0.010382
     12.10892      6.17392      1.46948        -0.001970     -0.007938     -0.002918
      4.04620      2.26750      2.76710         0.005575     -0.000454     -0.009810
      6.18075     12.84810      1.33391         0.014248      0.005098      0.009295
      6.60256     15.91814      6.11130         0.005674     -0.004598     -0.004428
      4.02481      6.22883      1.59583        -0.005751     -0.010452      0.000438
      7.98787      2.16627      2.48844         0.019663     -0.006141      0.000810
     10.23099     12.64122      1.30663         0.016265      0.008589     -0.001052
     10.66540     15.17276      6.39587        -0.005518     -0.000362      0.006824
      8.05149      6.21142      1.62286         0.006004     -0.008346     -0.002811
     -0.01980      2.34413      2.87661         0.004354      0.007036      0.003521
     14.26529     13.00472      1.50792        -0.022981     -0.006420      0.003174
      2.47713     15.25794      6.25622         0.016477     -0.010430      0.005510
      4.01567     13.50648      7.16701        -0.005933     -0.000276     -0.001046
     12.20947     13.39171      7.17791        -0.002944     -0.000338     -0.000406
      4.17030      0.69575      0.57310        -0.005938      0.003249      0.000882
      8.02761     13.62173      7.12588        -0.003054     -0.001267     -0.003739
      5.91675      7.29727      4.33412        -0.002629     -0.002276     -0.004583
      9.97946      7.32426      4.27663         0.000579     -0.006923     -0.001431
      1.82899      7.92925      4.57533        -0.003439     -0.000665     -0.002342
     -0.02588      0.84705      0.65148        -0.000844     -0.016036      0.024086
 -----------------------------------------------------------------------------------
    total drift:                                0.045474     -0.004755      0.018596
```

Its 63 atoms have −996.3970 eV, or −15.81582 eV each, and its largest force is 0.033 eV/Å. Those leftover forces are taken off the slab's, and the work that they do is added back to its energy, so that only the face moves the atoms.

The slab's point 1:

```
       N       E                     dE             d eps       ncg     rms          rms(c)
DAV:   1    -0.991218707675E+03   -0.99122E+03   -0.12359E+01  3600   0.128E+01    0.646E+00
DAV:   2    -0.991034659581E+03    0.18405E+00   -0.19570E+00  4335   0.737E+00    0.298E+00
DAV:   3    -0.991009879695E+03    0.24780E-01   -0.42778E-01  4515   0.237E+00    0.224E+00
DAV:   4    -0.990969619387E+03    0.40260E-01   -0.91575E-02  4500   0.149E+00    0.137E+00
DAV:   5    -0.990951834038E+03    0.17785E-01   -0.80393E-02  4215   0.111E+00    0.734E-01
DAV:   6    -0.990951211674E+03    0.62236E-03   -0.32642E-02  4425   0.569E-01    0.550E-01
DAV:   7    -0.990948646566E+03    0.25651E-02   -0.55430E-03  4575   0.348E-01    0.345E-01
DAV:   8    -0.990943217933E+03    0.54286E-02   -0.43129E-03  3960   0.279E-01    0.161E-01
DAV:   9    -0.990943666762E+03   -0.44883E-03   -0.26686E-03  3945   0.141E-01    0.164E-01
DAV:  10    -0.990943669228E+03   -0.24661E-05   -0.23895E-04  3990   0.501E-02    0.153E-01
DAV:  11    -0.990943894656E+03   -0.22543E-03   -0.29483E-04  3600   0.798E-02    0.907E-02
DAV:  12    -0.990944503719E+03   -0.60906E-03   -0.71882E-04  3675   0.104E-01    0.399E-02
DAV:  13    -0.990945293763E+03   -0.79004E-03   -0.58792E-04  3645   0.547E-02    0.317E-02
DAV:  14    -0.990946020344E+03   -0.72658E-03   -0.25478E-04  3255   0.368E-02    0.269E-02
DAV:  15    -0.990946567389E+03   -0.54704E-03   -0.10091E-04  3090   0.287E-02    0.194E-02
DAV:  16    -0.990947155063E+03   -0.58767E-03   -0.10163E-04  2955   0.264E-02    0.135E-02
DAV:  17    -0.990947789619E+03   -0.63456E-03   -0.13538E-04  3105   0.244E-02    0.108E-02
DAV:  18    -0.990948127310E+03   -0.33769E-03   -0.61581E-05  2895   0.182E-02    0.110E-02
DAV:  19    -0.990948344075E+03   -0.21676E-03   -0.37439E-05  2640   0.145E-02    0.826E-03
DAV:  20    -0.990948565435E+03   -0.22136E-03   -0.52653E-05  2835   0.143E-02    0.627E-03
DAV:  21    -0.990948693381E+03   -0.12795E-03   -0.20735E-05  2445   0.112E-02    0.424E-03
DAV:  22    -0.990948787218E+03   -0.93837E-04   -0.16130E-05  2205   0.104E-02    0.414E-03
DAV:  23    -0.990948849150E+03   -0.61932E-04   -0.90876E-06  2250   0.988E-03    0.430E-03
DAV:  24    -0.990948914621E+03   -0.65472E-04   -0.96171E-06  2085   0.916E-03    0.347E-03
DAV:  25    -0.990948951399E+03   -0.36777E-04   -0.80932E-06  2205   0.871E-03    0.289E-03
DAV:  26    -0.990948980361E+03   -0.28962E-04   -0.60969E-06  2070   0.727E-03    0.208E-03
DAV:  27    -0.990949000991E+03   -0.20630E-04   -0.42431E-06  2040   0.671E-03    0.133E-03
DAV:  28    -0.990949009923E+03   -0.89325E-05   -0.28695E-06  2085   0.540E-03
   1 F= -.99094901E+03 E0= -.99094901E+03  d E =-.148318E-14

  FREE ENERGIE OF THE ION-ELECTRON SYSTEM (eV)
  ---------------------------------------------------
  free  energy   TOTEN  =      -990.94900992 eV

  energy  without entropy=     -990.94900992  energy(sigma->0) =     -990.94900992

 dipolmoment           0.000000      0.000000     -1.855472 electrons x Angstroem

 POSITION                                       TOTAL-FORCE (eV/Angst)
 -----------------------------------------------------------------------------------
      6.35934     10.31737     10.22635         0.016431      0.015276     -0.010755
     10.06982      2.79422     13.42110        -0.120953      0.009746     -0.066529
      5.87805      2.85763     13.53246         0.039073      0.022860     -0.163717
     14.22873     12.71752     15.20704        -0.047180      0.005626     -0.134575
     10.12214     12.68660     15.23285         0.039105     -0.038300     -0.219052
      5.98149     12.86694     15.35494         0.007073      0.064017     -0.280104
      6.06072      8.80223     16.99674        -0.022437     -0.001480      0.010077
     10.08694      8.97079     16.97519         0.023477     -0.013009     -0.027099
      2.03934      5.15323     18.35616        -0.031984      0.009561      0.037698
     14.17370      8.99117     16.73293        -0.007275     -0.029025     -0.070952
     14.26218     11.71786      9.25051         0.038203     -0.124441     -0.103401
     12.87751      2.21316     10.96121        -0.026871     -0.014347     -0.031485
      2.14585      4.31734     11.79418        -0.149035      0.094166     -0.256807
     11.64920     10.54904     11.96715        -0.009322     -0.143330     -0.194836
      4.01690      7.50110     12.95963         0.054325     -0.101277     -0.151003
      8.02616      7.12968     13.20625        -0.018782     -0.062663     -0.164895
     12.21381      7.08843     13.26279        -0.050850      0.086767     -0.088644
      8.03203      9.68642     14.02227         0.038212     -0.034794     -0.264698
      3.79037      5.08531     15.60955         0.270594     -0.052140     -0.104025
     14.22012      9.90189      7.67534        -0.014115     -0.044218     -0.005130
      6.26828      9.06986      7.62956        -0.001231     -0.049918      0.014003
      8.04744     12.51325      9.52185        -0.000365     -0.000526     -0.000469
      4.16222     12.51957      9.57435        -0.190561     -0.057671      0.055964
      5.80521      4.69444      9.64951         0.031503     -0.022646      0.014961
      1.79465      5.42186      9.51527         0.016442      0.018451     -0.011895
     12.03315     12.25339      9.66471         0.121832      0.049265      0.099525
      2.85620      2.34885     10.60508        -0.006683     -0.013380      0.004587
      4.04569      8.65042     10.91640         0.040987      0.013865      0.034236
     10.66712      1.64181     10.83586         0.003953      0.088949      0.010806
      8.07709      8.11216     11.00094        -0.025294     -0.020706      0.013551
      6.47099      1.38100     11.03438        -0.014680      0.011601      0.011805
     11.96176      8.35022     11.08539        -0.094790     -0.078966      0.224586
     13.70075     11.57510     12.59850         0.280338     -0.070682      0.207785
     12.17532      4.75592     12.64282         0.071938     -0.197419     -0.282070
      5.60252     11.79979     12.67435        -0.003113     -0.110984      0.132018
      7.97431      4.72938     12.77787         0.095803     -0.010906      0.075448
      9.51264     11.13887     12.79763        -0.107372     -0.057215      0.386022
      3.99211      5.08434     13.14412        -0.071916      0.187824      0.130056
     12.01663      0.79169     14.05857        -0.037961      0.062599      0.296529
      7.96732      0.72381     14.07178         0.097872      0.013479      0.266815
     14.19096      8.19677     14.08687         0.056436      0.041038      0.097948
      3.89526      0.82945     14.15953        -0.059921     -0.016162      0.208076
      6.07669      8.23822     14.19720         0.040702      0.149014      0.226147
     10.12058      7.83483     14.33118         0.073862      0.076301      0.187502
      1.92141      3.62423     16.07574         0.010901     -0.060833      0.142291
     10.11692      3.83111     16.10302         0.231988     -0.009719      0.124853
      7.99499     10.96540     16.35864        -0.008030     -0.032522      0.005286
      5.92574      3.95687     16.21393         0.040003      0.055855     -0.003518
     12.17340     11.02399     16.64407        -0.006478     -0.026737      0.022429
      3.94150     11.03843     16.66184        -0.014325     -0.024684     -0.003672
      3.86998      6.96171     17.32078        -0.000951      0.016912     -0.038052
     12.28618      7.10705     17.82090        -0.014356      0.043028      0.028808
      8.13989      7.03591     17.63963         0.004206     -0.002856      0.121737
      1.94267      0.54573     17.94382        -0.018336     -0.084562      0.047642
      6.11693      9.79848     19.86218        -0.017370      0.022222      0.012668
     16.26141     13.50648     11.80617         0.245308      0.020365     -0.108889
     12.20947     13.39171     11.81707        -0.327850      0.029236      0.032693
      6.16317      6.98285      8.94026        -0.021764      0.085561      0.014658
     14.15277      7.91706      9.26360        -0.021579      0.085322     -0.017438
      8.02761     13.62173     11.76504         0.116819     -0.099138     -0.256939
     12.31374      5.42222     15.34221        -0.238804      0.299855     -0.129857
      8.11757      5.57352     15.42059        -0.345501     -0.004810     -0.095849
      6.12340     11.97734     18.75818         0.040646      0.033302     -0.012859
 -----------------------------------------------------------------------------------
    total drift:                               -0.048187     -0.022938      0.007594
```

The slab's point 2, which is its lowest:

```
       N       E                     dE             d eps       ncg     rms          rms(c)
DAV:   1    -0.990982862491E+03   -0.99098E+03   -0.23103E-05  2160   0.292E-02    0.156E+00
DAV:   2    -0.990978805272E+03    0.40572E-02   -0.28697E-02  3930   0.104E+00    0.107E+00
DAV:   3    -0.990979080399E+03   -0.27513E-03   -0.75825E-03  4605   0.450E-01    0.804E-01
DAV:   4    -0.990981781893E+03   -0.27015E-02   -0.11984E-02  3195   0.262E-01    0.260E-01
DAV:   5    -0.990982220070E+03   -0.43818E-03   -0.29230E-03  4050   0.248E-01    0.211E-01
DAV:   6    -0.990982143383E+03    0.76687E-04   -0.61577E-04  4605   0.106E-01    0.123E-01
DAV:   7    -0.990982095185E+03    0.48198E-04   -0.35238E-04  4440   0.833E-02    0.499E-02
DAV:   8    -0.990982114663E+03   -0.19478E-04   -0.13561E-04  3720   0.356E-02    0.335E-02
DAV:   9    -0.990982127325E+03   -0.12663E-04   -0.22328E-05  2250   0.286E-02
   1 F= -.99098213E+03 E0= -.99098213E+03  d E =-.917490E-11

  FREE ENERGIE OF THE ION-ELECTRON SYSTEM (eV)
  ---------------------------------------------------
  free  energy   TOTEN  =      -990.98212733 eV

  energy  without entropy=     -990.98212733  energy(sigma->0) =     -990.98212733

 dipolmoment           0.000000      0.000000     -1.824011 electrons x Angstroem

 POSITION                                       TOTAL-FORCE (eV/Angst)
 -----------------------------------------------------------------------------------
      6.36644     10.33665     10.20370        -0.000236      0.014549     -0.019425
     10.06982      2.79422     13.42110        -0.118899      0.009756     -0.062572
      5.87805      2.85763     13.53246         0.041939      0.025122     -0.159469
     14.22873     12.71752     15.20704        -0.047846     -0.007333     -0.125241
     10.12214     12.68660     15.23285         0.033658     -0.049540     -0.207506
      5.98149     12.86694     15.35494        -0.001332      0.051980     -0.254451
      6.05195      8.76970     17.00939        -0.005964      0.002195     -0.001834
     10.08285      8.95034     16.97957        -0.003739     -0.006704     -0.001574
      1.98077      5.16654     18.36858         0.004688     -0.001527      0.010397
     14.15260      8.99345     16.71971        -0.003262      0.000923      0.001736
     14.24390     11.52804      9.07277        -0.012605      0.057425      0.144437
     12.87295      2.20119     10.92048        -0.001355      0.000615     -0.007804
      2.14585      4.31734     11.79418        -0.156207      0.102788     -0.279446
     11.64920     10.54904     11.96715        -0.003292     -0.118136     -0.175367
      4.01690      7.50110     12.95963         0.060097     -0.123701     -0.121794
      8.02616      7.12968     13.20625        -0.025238     -0.080603     -0.135840
     12.21381      7.08843     13.26279        -0.043232      0.063385     -0.062351
      8.03203      9.68642     14.02227         0.036310     -0.034530     -0.257598
      3.79037      5.08531     15.60955         0.255659     -0.049452     -0.105699
     14.19442      9.77262      7.52228        -0.017799      0.011749      0.013507
      6.23859      9.05263      7.62918        -0.021393     -0.013152      0.008965
      8.03678     12.52335      9.51799         0.006023      0.009769     -0.013025
      4.06256     12.44169      9.60498         0.033541     -0.047985     -0.062983
      5.84125      4.68769      9.67802        -0.001394     -0.001698      0.000100
      1.81947      5.43249      9.51438         0.036321      0.032712      0.022524
     12.10057     12.27002      9.66086        -0.023038     -0.050861     -0.062356
      2.85292      2.34728     10.60478         0.001038     -0.006395     -0.001155
      4.05220      8.67721     10.93450        -0.024367     -0.011943     -0.019230
     10.66329      1.65650     10.83416         0.015843     -0.028546      0.001892
      8.06217      8.11361     11.00535         0.008441      0.011267      0.003763
      6.46140      1.37469     11.03387         0.000926      0.002930      0.002195
     11.96176      8.35022     11.08539        -0.113064     -0.060749      0.193178
     13.70075     11.57510     12.59850         0.246924     -0.034317      0.226667
     12.17532      4.75592     12.64282         0.083500     -0.181094     -0.285671
      5.60252     11.79979     12.67435        -0.000891     -0.108184      0.120693
      7.97431      4.72938     12.77787         0.107451     -0.009129      0.065184
      9.51264     11.13887     12.79763        -0.096069     -0.058646      0.369049
      3.99211      5.08434     13.14412        -0.075025      0.193995      0.125956
     12.01663      0.79169     14.05857         0.004741      0.086114      0.290400
      7.96732      0.72381     14.07178         0.064589      0.013091      0.271210
     14.19096      8.19677     14.08687         0.040512      0.026993      0.036578
      3.89526      0.82945     14.15953        -0.059622     -0.019693      0.223804
      6.07669      8.23822     14.19720         0.032389      0.135725      0.243426
     10.12058      7.83483     14.33118         0.066392      0.072235      0.187056
      1.92141      3.62423     16.07574         0.006037     -0.048270      0.176685
     10.11692      3.83111     16.10302         0.245998     -0.005564      0.128205
      7.98793     10.93850     16.35732         0.014802     -0.007534     -0.002588
      5.94212      3.99004     16.21230        -0.020686      0.000273     -0.005754
     12.15703     11.02525     16.66021        -0.009673      0.002338     -0.012676
      3.93446     11.02433     16.66783        -0.003916     -0.005736     -0.006596
      3.83504      6.95992     17.30671         0.025189      0.001326      0.003570
     12.26258      7.13604     17.84745         0.019572      0.012630     -0.014506
      8.14288      7.01132     17.68624         0.003827     -0.004039     -0.011236
      1.97267      0.51470     17.97319        -0.010896     -0.023363     -0.002184
      6.12512      9.77639     19.88314        -0.002881      0.012073     -0.001438
     16.26141     13.50648     11.80617         0.043590     -0.004984     -0.105217
     12.20947     13.39171     11.81707        -0.173090     -0.011941      0.099736
      6.14332      6.98833      8.97228        -0.006681     -0.001203     -0.002734
     14.15564      7.95033      9.31857        -0.005051     -0.007381     -0.006526
      8.02761     13.62173     11.76504         0.109379     -0.092607     -0.249899
     12.31374      5.42222     15.34221        -0.241298      0.294189     -0.111742
      8.11757      5.57352     15.42059        -0.314038      0.070240     -0.018298
      6.16470     11.94644     18.76904        -0.005300     -0.001847      0.002870
 -----------------------------------------------------------------------------------
    total drift:                                0.016203      0.030222     -0.072178
```

The whole job in r²SCAN+rVV10, with the crystal's run, took 144 minutes on a machine with 60 CPU cores. For each point the relaxation's driver returned the following. Its force is the largest on a free atom, after the crystal's are taken off.

| Point | Energy (eV) | Work added back (eV) | Largest force (eV/Å) | Surface energy (J/m²) | Expected further fall (J/m²) | Electronic cycles |
| --- | --- | --- | --- | --- | --- | --- |
| 1 | −990.9490 | −0.0134 | 0.200 | 0.2587 | 0.0027 | 28 |
| 2 | −990.9821 | −0.0124 | 0.157 | 0.2572 | 0.0009 | 9 |

At the lowest point, γ = (E_slab + W − N e_crystal)/2A = (−990.9821 + (−0.0124) − 63 × (−15.81582))/(2 × 168.30) = 0.01605 eV/Å², or 0.257 J/m². PET-MAD gave 0.263. The largest force on a held atom is 0.40 eV/Å. The relaxation ends here, since a further step is expected to gain under 0.004 J/m².

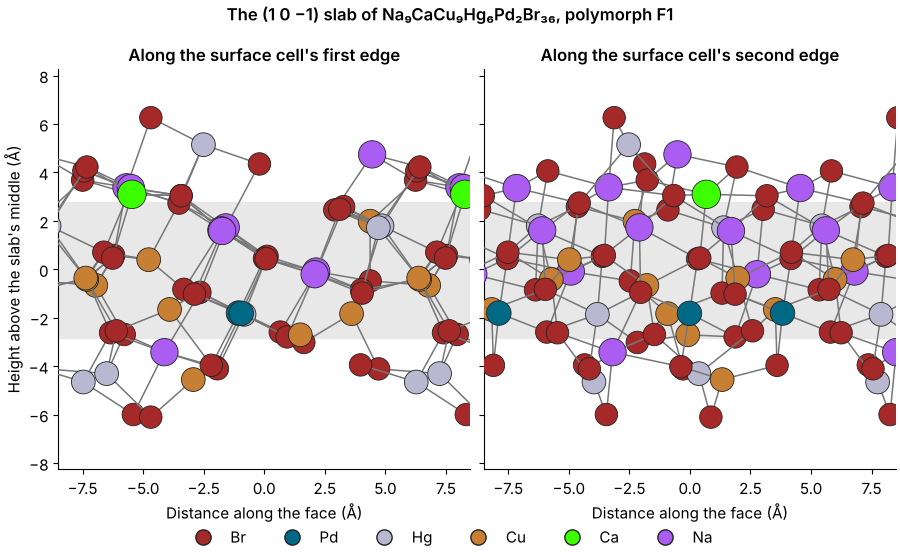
The (1 0 −1) slab at its lowest point in DFT, seen edge on from two directions, with vacuum above and below. The grey band spans the atoms that were held where the crystal has them.

To test the thickness, the same cut is relaxed in PET-MAD with more repeats and a deeper skin of free atoms, in the cut's own symmetry. It returned:

| Atoms | Thickness (Å) | Energy (eV) | Crystal's energy per atom (eV) | γ (J/m²) |
| --- | --- | --- | --- | --- |
| 63 | 12.22 | −188.2319 | −3.075368 | 0.2626 |
| 126 | 22.35 | −382.3148 | −3.075368 | 0.2466 |
| 189 | 32.48 | −576.0912 | −3.075368 | 0.2453 |

Once relaxed it has Br outermost. The atom that moved most is Cu 12, by 1.44 Å. The atoms are numbered in the order of VASP's output. In the table x and y lie in the face and z is the height above the slab's middle, all in Å. The move is from the atom's place in the crystal, and a positive outward move is away from the middle. Neighbours are counted out to the bonds' cutoffs.

| Atom | x | y | z | Move | Outward | Neighbours in the crystal, as cut and relaxed |
| --- | --- | --- | --- | --- | --- | --- |
| Na 1 | 6.366 | 10.337 | −3.419 | 0.185 | +0.053 | 6, 6, 6 |
| Na 2 | 10.070 | 2.794 | −0.201 | held |  | 6, 6, 6 |
| Na 3 | 5.878 | 2.858 | −0.090 | held |  | 6, 6, 6 |
| Na 4 | 14.229 | 12.718 | 1.585 | held |  | 6, 5, 5 |
| Na 5 | 10.122 | 12.687 | 1.611 | held |  | 6, 5, 5 |
| Na 6 | 5.981 | 12.867 | 1.733 | held |  | 6, 6, 6 |
| Na 7 | 6.052 | 8.770 | 3.387 | 0.155 | −0.008 | 6, 6, 6 |
| Na 8 | 10.083 | 8.950 | 3.357 | 0.125 | −0.058 | 6, 5, 5 |
| Na 9 | 1.981 | 5.167 | 4.746 | 0.196 | −0.177 | 6, 3, 3 |
| Ca 10 | 14.153 | 8.993 | 3.097 | 0.150 | −0.139 | 6, 5, 5 |
| Cu 11 | 14.244 | 11.528 | −4.549 | 0.855 | −0.589 | 4, 3, 3 |
| Cu 12 | 12.873 | 2.201 | −2.702 | 1.437 | −1.197 | 4, 3, 2 |
| Cu 13 | 2.146 | 4.317 | −1.828 | held |  | 4, 4, 4 |
| Cu 14 | 11.649 | 10.549 | −1.655 | held |  | 4, 4, 4 |
| Cu 15 | 4.017 | 7.501 | −0.663 | held |  | 4, 4, 4 |
| Cu 16 | 8.026 | 7.130 | −0.416 | held |  | 5, 5, 5 |
| Cu 17 | 12.214 | 7.088 | −0.359 | held |  | 5, 5, 5 |
| Cu 18 | 8.032 | 9.686 | 0.400 | held |  | 4, 4, 4 |
| Cu 19 | 3.790 | 5.085 | 1.987 | held |  | 4, 4, 4 |
| Br 20 | 14.194 | 9.773 | −6.100 | 0.035 | −0.012 | 3, 2, 2 |
| Br 21 | 6.239 | 9.053 | −5.993 | 0.412 | −0.022 | 3, 2, 2 |
| Br 22 | 8.037 | 12.523 | −4.104 | 0.076 | −0.049 | 3, 2, 2 |
| Br 23 | 4.063 | 12.442 | −4.017 | 0.209 | −0.114 | 4, 4, 3 |
| Br 24 | 5.841 | 4.688 | −3.944 | 0.213 | −0.115 | 2, 1, 1 |
| Br 25 | 1.819 | 5.432 | −4.108 | 0.087 | +0.060 | 3, 2, 2 |
| Br 26 | 12.101 | 12.270 | −3.961 | 0.110 | −0.059 | 4, 3, 3 |
| Br 27 | 2.853 | 2.347 | −3.017 | 0.510 | +0.146 | 3, 3, 3 |
| Br 28 | 4.052 | 8.677 | −2.688 | 0.102 | −0.076 | 4, 4, 3 |
| Br 29 | 10.663 | 1.657 | −2.788 | 0.214 | +0.061 | 3, 3, 3 |
| Br 30 | 8.062 | 8.114 | −2.617 | 0.143 | −0.063 | 4, 3, 3 |
| Br 31 | 6.461 | 1.375 | −2.588 | 0.055 | +0.001 | 4, 3, 3 |
| Br 32 | 11.962 | 8.350 | −2.537 | held |  | 4, 3, 3 |
| Br 33 | 13.701 | 11.575 | −1.024 | held |  | 3, 3, 3 |
| Br 34 | 12.175 | 4.756 | −0.979 | held |  | 4, 4, 4 |
| Br 35 | 5.603 | 11.800 | −0.948 | held |  | 4, 4, 4 |
| Br 36 | 7.974 | 4.729 | −0.844 | held |  | 4, 4, 4 |
| Br 37 | 9.513 | 11.139 | −0.825 | held |  | 4, 4, 4 |
| Br 38 | 3.992 | 5.084 | −0.478 | held |  | 4, 4, 4 |
| Br 39 | 12.017 | 0.792 | 0.436 | held |  | 4, 4, 4 |
| Br 40 | 7.967 | 0.724 | 0.450 | held |  | 5, 5, 5 |
| Br 41 | 14.191 | 8.197 | 0.465 | held |  | 3, 3, 3 |
| Br 42 | 3.895 | 0.829 | 0.537 | held |  | 4, 4, 4 |
| Br 43 | 6.077 | 8.238 | 0.575 | held |  | 4, 4, 4 |
| Br 44 | 10.121 | 7.835 | 0.709 | held |  | 5, 5, 5 |
| Br 45 | 1.921 | 3.624 | 2.453 | held |  | 3, 3, 3 |
| Br 46 | 10.117 | 3.831 | 2.481 | held |  | 3, 3, 3 |
| Br 47 | 7.988 | 10.938 | 2.735 | 0.126 | +0.119 | 5, 5, 6 |
| Br 48 | 5.942 | 3.990 | 2.590 | 0.066 | −0.065 | 4, 3, 3 |
| Br 49 | 12.157 | 11.025 | 3.038 | 0.304 | +0.295 | 4, 4, 4 |
| Br 50 | 3.934 | 11.024 | 3.046 | 0.289 | +0.276 | 4, 4, 5 |
| Br 51 | 3.835 | 6.960 | 3.684 | 0.097 | +0.049 | 4, 4, 4 |
| Br 52 | 12.263 | 7.136 | 4.225 | 0.350 | +0.311 | 4, 4, 4 |
| Br 53 | 8.143 | 7.011 | 4.064 | 0.074 | +0.041 | 4, 3, 3 |
| Br 54 | 1.973 | 0.515 | 4.351 | 0.170 | +0.096 | 2, 2, 2 |
| Br 55 | 6.125 | 9.776 | 6.261 | 0.269 | +0.149 | 2, 2, 2 |
| Pd 56 | 16.261 | 13.506 | −1.816 | held |  | 4, 4, 4 |
| Pd 57 | 12.209 | 13.392 | −1.805 | held |  | 4, 4, 4 |
| Hg 58 | 6.143 | 6.988 | −4.650 | 0.383 | +0.001 | 4, 4, 3 |
| Hg 59 | 14.156 | 7.950 | −4.304 | 0.133 | −0.104 | 4, 4, 4 |
| Hg 60 | 8.028 | 13.622 | −1.857 | held |  | 6, 6, 6 |
| Hg 61 | 12.314 | 5.422 | 1.720 | held |  | 5, 5, 5 |
| Hg 62 | 8.118 | 5.574 | 1.798 | held |  | 6, 6, 6 |
| Hg 63 | 6.165 | 11.946 | 5.147 | 0.412 | −0.277 | 4, 2, 4 |

These are the cut slab's bonds that have an atom within 2 Å of the outermost ones, with the same pairs of atoms after relaxing.

| Bond | Count | Mean and range as cut (Å) | Relaxed (Å) |
| --- | --- | --- | --- |
| Hg–Br | 11 | 2.654 (2.47 to 2.97) | 2.666 (2.43 to 3.33) |
| Cu–Br | 4 | 2.453 (2.38 to 2.55) | 2.391 (2.32 to 2.56) |
| Na–Br | 7 | 2.881 (2.83 to 2.97) | 2.874 (2.76 to 3.05) |

No surface stress is taken from this slab, since a held atom is under more than 0.5 eV/Å or has lost a neighbour.

By Tersoff and Hamann's rule, an STM's current follows the density of the states between the Fermi level and the bias, at the tip. The tip is set to follow the density that those states have on average 2.5 Å above the outermost atom, or 8 times their largest near 5 Å if that is more. From VASP's partial densities the program returned:

| States | Window on the slab's zero (eV) | Levels in it | Density followed (e/Å³) | Lowest and highest tip (Å) | Corrugation (Å) |
| --- | --- | --- | --- | --- | --- |
| filled | −3.10 to −2.59 | 42 | 2.29e−05 | −1.85 and 2.37 | at least 4.22 |
| empty | −2.24 to −1.73 | 8 | 1.14e−05 | −1.83 and 2.67 | at least 4.50 |

The tip is kept between −2.0 and 5 Å. An image that rests on few levels depends on the k-mesh. A crystal with a gap would have to be doped, or be a thin film on a conductor, to be imaged.

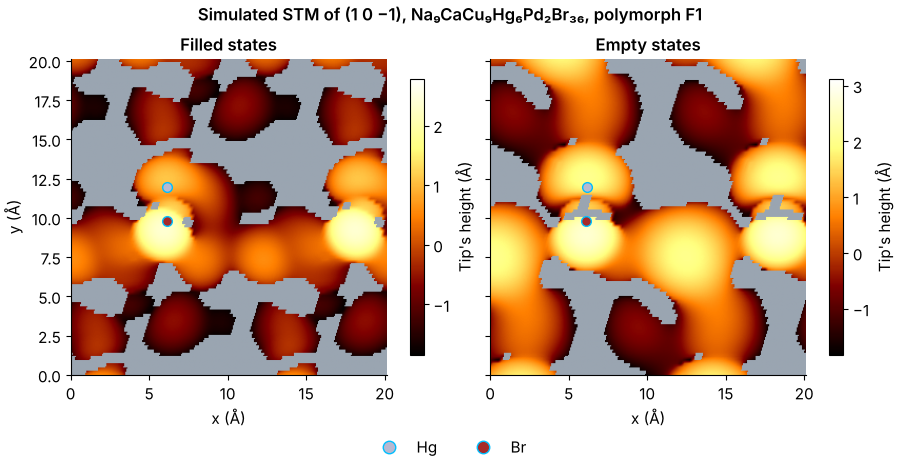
The (1 0 −1) slab's upper side in a simulated constant-current STM, from its filled and empty states within 0.5 eV of the gap. Heights are from the outermost atom, and the atoms within 1.2 Å of that are marked in the left half. In the grey areas the tip came within 1.5 Å of an atom, or within 0.15 Å of its lowest allowed height, before it reached that current, and gaps of under about 1 Å between such areas are grey too.

### What the slabs give

| Face | DFT (J/m²) | PET-MAD (J/m²) | Ratio | 2γ in DFT (meV/Å²) |
| --- | --- | --- | --- | --- |
| (010) | 0.228 | 0.235 | 0.97 | 28.5 |
| (0 1 −1) | 0.255 | 0.263 | 0.97 | 31.8 |
| (1 0 −1) | 0.257 | 0.263 | 0.98 | 32.1 |

The errors of (010) in J/m² are 0.000 for further relaxation, 0.011 for the thickness and 0.000 for the mesh, which combine as √(0.000² + 0.011² + 0.000²) = 0.011. The errors of (0 1 −1) in J/m² are 0.000 for further relaxation, 0.019 for the thickness and 0.000 for the mesh, which combine as √(0.000² + 0.019² + 0.000²) = 0.019. The errors of (1 0 −1) in J/m² are 0.001 for further relaxation, 0.017 for the thickness and 0.000 for the mesh, which combine as √(0.001² + 0.017² + 0.000²) = 0.017. The mesh's was found on (010), and is taken for every face. The error bars cover further relaxation, the thickness and the mesh. They don't cover the functional's own error.

The least work that parts the crystal along (010) is that of making two faces, 2γ = 0.457 J/m². A real crack takes more.

### Result

Of the 3 faces calculated in r²SCAN+rVV10, the lowest is (010) at 0.23 ± 0.01 J/m², with Br outermost. Its cut breaks 8 Na–Br bonds, 2 Hg–Br bonds and 2 Cu–Br bonds in each surface cell. Making two such faces takes 2γ = 0.46 J/m², or 28 meV/Å². Next come (0 1 −1) at 0.25 ± 0.02 and (1 0 −1) at 0.26 ± 0.02 J/m². PET-MAD gives 0.23, 0.26 and 0.26 for these. The error bars cover further relaxation, the thickness and the mesh. They don't cover the functional's own error. In PET-MAD the 13 faces run from 0.23 to 0.32 J/m².

By PET-MAD's energies the equilibrium crystal has the most area on (010) (18% of its area), (1 −1 1) (17%) and (1 0 −1) (12%), with a mean of 0.27 J/m².

### Limits

The faces are clean, in vacuum and at 0 K, and have the crystal's own composition. A rearrangement that one shake missed, a reconstruction in a larger cell, another termination or adsorbed molecules could lower them. The relaxation of (1 0 −1) ended with forces of up to 0.16 eV/Å. Its next step was expected to gain 0.001 J/m², and later ones could gain more. The two sides of (010) differ, so its energy is their mean. The two sides of (0 1 −1) differ, so its energy is their mean. The two sides of (1 0 −1) differ, so its energy is their mean. In PET-MAD an atom moves over 2 Å on (−1 1 1), (011), (1 1 −2) and (1 −1 0), which may be a reaction. DFT didn't check that, and the ranking depends on it. Spin–orbit coupling is left out, though it is strong in Hg.

On (1 0 −1) the slab's unlike sides leave an electric field in its middle, so γ in DFT may change with the thickness by more than PET-MAD's test and the ± show.

Further known sources of error: the slab's atoms that were held still.

## Band edges against the vacuum of Na₉CaCu₉Hg₆Pd₂Br₃₆, polymorph F1

### Set-up

The slabs are cut from F1-1, the ordering of polymorph F1 that stands for the most weight at 300 K, 99%. The slabs are those of the surface energies, with the same indices.

A crystal's levels have no zero of their own, so a slab ties them to the vacuum. A thin slab's own levels are moved by its faces and by confinement, so the crystal's edges are carried into it instead, by the potential at the cores of the atoms in its middle. The ionisation energy runs from the valence top to the vacuum, and the electron affinity from the conduction bottom. Both depend on the face, through its dipole.

### The crystal

In r²SCAN+rVV10 on a 3×2×2 mesh, VASP printed the potential at each atom's core, and the levels at the k-points of the two edges:

```
 average (electrostatic) potential at core
       1 -52.2133       2 -52.3510       3 -52.0905       4 -52.1552       5 -52.1833
       6 -52.4116       7 -52.1061       8 -52.1879       9 -52.2456      10-102.4603
      11 -61.6992      12 -61.9773      13 -61.8192      14 -61.8694      15 -61.5638
      16 -61.7607      17 -62.5069      18 -62.4540      19 -61.4508      20 -68.9714
      21 -68.7275      22 -69.0451      23 -68.8699      24 -69.3370      25 -68.9965
      26 -68.8797      27 -68.6645      28 -69.0637      29 -69.0265      30 -68.9275
      31 -69.0925      32 -69.2097      33 -68.8676      34 -68.9774      35 -68.9045
      36 -69.3286      37 -68.5627      38 -68.9896      39 -69.2299      40 -68.6761
      41 -69.0608      42 -68.6449      43 -69.1835      44 -68.5809      45 -68.9424
      46 -68.7273      47 -68.7970      48 -68.3780      49 -68.5130      50 -68.7525
      51 -68.8647      52 -68.4349      53 -69.0610      54 -69.0246      55 -68.9350
      56-101.0224      57-101.1097      58 -99.3891      59 -99.3489      60 -99.5572
      61 -99.4307      62 -99.4259      63 -99.3809

 k-point     4 :       0.3333    0.5000    0.0000
  band No.  band energies     occupation 
    288       1.3854      2.00000
    289       1.5170      2.00000
    290       1.5949      2.00000
    291       2.0878      0.00000
    292       2.1569      0.00000
    293       2.5710      0.00000

 k-point     1 :       0.0000    0.0000    0.0000
  band No.  band energies     occupation 
    288       1.4323      2.00000
    289       1.5227      2.00000
    290       1.5866      2.00000
    291       2.0504      0.00000
    292       2.1391      0.00000
    293       2.2803      0.00000
```

The highest filled level is 1.595 eV and the lowest empty one 2.050, on the crystal's own zero. The band structure of this state, which has more k-points and is given with its DFT results, found its top 0.000 eV above the mesh's, so at 1.595 eV, and a gap of 0.452.

### The (010) face

The slab has 63 atoms in 1 repeat of the crystal, and as cut is 10.6 Å thick. No thicker one was run in DFT.

This is VASP's electrostatic energy of an electron, averaged over planes, on the slab's own zero. Each pair is a height above the slab's middle in Å and the energy in eV.

```
−12.32 2.486; −11.82 2.486; −11.32 2.486; −10.82 2.486; −10.32 2.486; −9.82 2.486; −9.32 2.487; −8.82 2.487; −8.32 2.486; −7.82 2.483; −7.32 2.469; −6.82 2.396; −6.32 2.043; −5.82 0.627; −5.32 −1.866; −4.82 −4.160; −4.32 −6.616; −3.82 −6.485; −3.32 −3.708; −2.82 −1.499; −2.32 −2.175; −1.82 −3.795; −1.32 −5.336; −0.82 −5.355; −0.32 −5.693; 0.18 −4.008; 0.68 −1.788; 1.18 −2.340; 1.68 −4.789; 2.18 −6.030; 2.68 −5.662; 3.18 −4.652; 3.68 −3.086; 4.18 −0.765; 4.68 0.430; 5.18 0.804; 5.68 1.444; 6.18 2.675; 6.68 3.105; 7.18 3.192; 7.68 3.210; 8.18 3.214; 8.68 3.214; 9.18 3.215; 9.68 3.215; 10.18 3.215; 10.68 3.215; 11.18 3.215; 11.68 3.216; 12.18 3.216
```

The vacuum level, read 1.5 Å from the cell's edge, is 2.486 eV below the slab and 3.215 above it. It changes by 0.000 eV over the next 0.7 Å inward.

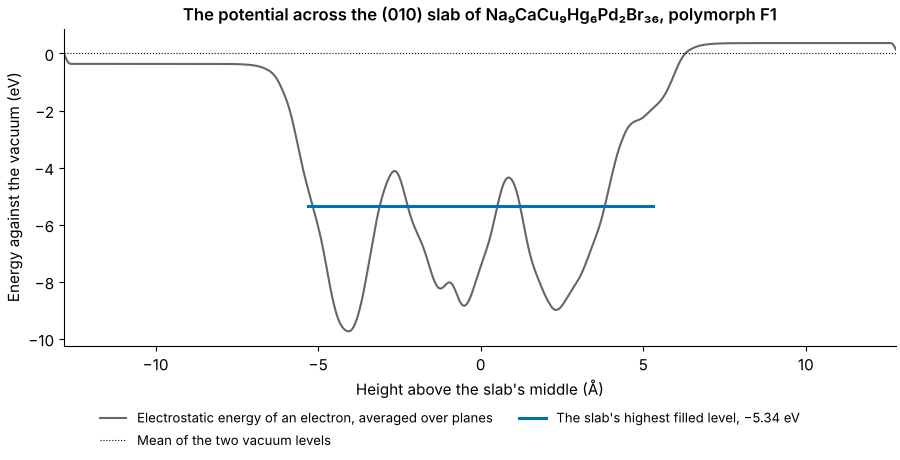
The potential across the (010) slab in r²SCAN+rVV10, with the slab's own highest filled level. The step at the cell's edge is the dipole correction.

VASP printed the potential at each atom's core, and the levels at the k-points of the slab's highest filled one and its lowest empty one:

```
 average (electrostatic) potential at core
       1 -56.9239       2 -56.6174       3 -56.7980       4 -56.5321       5 -56.4884
       6 -56.3773       7 -56.0473       8 -56.6144       9 -56.1482      10-106.2755
      11 -66.3991      12 -65.9387      13 -66.0447      14 -66.6565      15 -65.8227
      16 -65.8606      17 -65.7701      18 -65.5577      19 -66.1852      20 -73.1890
      21 -73.0037      22 -72.8726      23 -72.9730      24 -72.5928      25 -73.0914
      26 -72.9271      27 -72.6167      28 -72.9617      29 -73.5638      30 -72.7864
      31 -73.4699      32 -73.5454      33 -72.8720      34 -72.8775      35 -72.9196
      36 -73.1170      37 -73.3588      38 -72.9946      39 -73.1833      40 -73.0472
      41 -72.9631      42 -73.1673      43 -72.3057      44 -72.8725      45 -73.1239
      46 -72.8353      47 -72.8964      48 -72.9812      49 -72.8975      50 -71.9757
      51 -72.8228      52 -72.7643      53 -72.5399      54 -71.5233      55 -72.5384
      56-105.1150      57-105.0797      58-103.8424      59-103.6049      60-103.5484
      61-103.5427      62-103.4305      63-103.4260

 k-point     3 :       0.0000    0.5000    0.0000
  band No.  band energies     occupation 
    288      -2.7229      2.00000
    289      -2.5697      2.00000
    290      -2.4936      2.00000
    291      -1.9160      0.00000
    292      -1.8506      0.00000
    293      -1.6306      0.00000
```

The potential at each atom's core, in eV, is compared with that at the same site of the crystal. The atoms marked as inner give the shift between the two zeros, and the others show how far the face's influence reaches.

| Atom | Height (Å) | In the slab | In the crystal | Shift | Inner |
| --- | --- | --- | --- | --- | --- |
| Br 20 | −5.46 | −73.189 | −68.971 | −4.218 |  |
| Br 23 | −5.05 | −72.973 | −68.935 | −4.038 |  |
| Br 21 | −5.01 | −73.004 | −69.230 | −3.774 |  |
| Br 22 | −4.97 | −72.873 | −69.329 | −3.544 |  |
| Pd 56 | −4.50 | −105.115 | −101.022 | −4.093 |  |
| Na 2 | −4.35 | −56.617 | −52.213 | −4.404 |  |
| Na 1 | −4.29 | −56.924 | −52.106 | −4.818 |  |
| Hg 58 | −4.20 | −103.842 | −99.381 | −4.462 |  |
| Na 3 | −4.08 | −56.798 | −52.188 | −4.610 |  |
| Br 27 | −4.06 | −72.617 | −68.728 | −3.889 |  |
| Br 24 | −4.04 | −72.593 | −68.563 | −4.030 |  |
| Cu 11 | −4.00 | −66.399 | −62.454 | −3.945 |  |
| Br 26 | −3.97 | −72.927 | −68.645 | −4.282 |  |
| Br 25 | −3.85 | −73.091 | −68.880 | −4.212 |  |
| Br 29 | −3.60 | −73.564 | −69.061 | −4.503 |  |
| Br 28 | −3.57 | −72.962 | −68.727 | −4.234 |  |
| Cu 12 | −3.37 | −65.939 | −61.819 | −4.119 |  |
| Hg 59 | −2.72 | −103.605 | −99.431 | −4.174 |  |
| Cu 13 | −2.70 | −66.045 | −61.869 | −4.175 |  |
| Na 4 | −2.54 | −56.532 | −52.183 | −4.349 |  |
| Br 30 | −1.79 | −72.786 | −68.581 | −4.206 | yes |
| Br 31 | −1.73 | −73.470 | −69.183 | −4.286 | yes |
| Br 32 | −1.71 | −73.545 | −69.337 | −4.208 | yes |
| Br 33 | −1.66 | −72.872 | −68.676 | −4.196 | yes |
| Br 34 | −1.63 | −72.877 | −68.665 | −4.213 | yes |
| Br 35 | −1.10 | −72.920 | −68.797 | −4.123 | yes |
| Hg 60 | −0.95 | −103.548 | −99.389 | −4.159 | yes |
| Hg 61 | −0.92 | −103.543 | −99.349 | −4.194 | yes |
| Na 5 | −0.81 | −56.488 | −52.246 | −4.243 | yes |
| Br 36 | −0.77 | −73.117 | −68.927 | −4.190 | yes |
| Cu 14 | −0.43 | −66.656 | −62.507 | −4.150 | yes |
| Br 37 | −0.26 | −73.359 | −69.061 | −4.298 | yes |
| Br 38 | −0.18 | −72.995 | −68.752 | −4.242 | yes |
| Cu 15 | −0.12 | −65.823 | −61.699 | −4.123 | yes |
| Br 39 | −0.10 | −73.183 | −68.996 | −4.187 | yes |
| Br 40 | −0.05 | −73.047 | −68.977 | −4.070 | yes |
| Br 41 | −0.02 | −72.963 | −68.942 | −4.021 | yes |
| Cu 16 | 0.67 | −65.861 | −61.761 | −4.100 | yes |
| Na 6 | 0.80 | −56.377 | −52.351 | −4.026 | yes |
| Na 7 | 0.89 | −56.047 | −52.090 | −3.957 | yes |
| Hg 62 | 1.12 | −103.430 | −99.426 | −4.005 | yes |
| Br 42 | 1.73 | −73.167 | −69.210 | −3.958 | yes |
| Br 43 | 1.82 | −72.306 | −68.378 | −3.928 | yes |
| Br 44 | 1.91 | −72.873 | −68.904 | −3.968 | yes |
| Br 45 | 1.99 | −73.124 | −69.093 | −4.031 | yes |
| Br 46 | 2.00 | −72.835 | −69.064 | −3.772 | yes |
| Br 47 | 2.03 | −72.896 | −68.865 | −4.032 |  |
| Cu 17 | 2.18 | −65.770 | −61.451 | −4.319 |  |
| Cu 18 | 2.55 | −65.558 | −61.564 | −3.994 |  |
| Cu 19 | 2.56 | −66.185 | −61.977 | −4.208 |  |
| Pd 57 | 2.58 | −105.080 | −101.110 | −3.970 |  |
| Na 8 | 2.61 | −56.614 | −52.412 | −4.203 |  |
| Ca 10 | 2.75 | −106.275 | −102.460 | −3.815 |  |
| Br 48 | 3.04 | −72.981 | −69.045 | −3.936 |  |
| Br 50 | 3.28 | −71.976 | −68.513 | −3.463 |  |
| Br 49 | 3.31 | −72.897 | −68.990 | −3.908 |  |
| Br 51 | 3.32 | −72.823 | −69.026 | −3.796 |  |
| Br 53 | 3.57 | −72.540 | −68.868 | −3.672 |  |
| Br 52 | 3.85 | −72.764 | −69.025 | −3.740 |  |
| Hg 63 | 4.32 | −103.426 | −99.557 | −3.869 |  |
| Na 9 | 4.37 | −56.148 | −52.155 | −3.993 |  |
| Br 54 | 5.24 | −71.523 | −68.435 | −3.088 |  |
| Br 55 | 5.42 | −72.538 | −68.870 | −3.668 |  |

The 26 inner atoms' mean shift is −4.110 eV, with a scatter of 0.069 about a slope that, if it went on, would drop 0.45 eV from the middle to a side.

No band edges are taken from this face, since its two sides differ, and its middle holds a field of about 0.08 V/Å, in a slab 11 Å thick. Its own highest filled level lies 4.98 and 5.71 eV under the vacuum below and above.

### The (0 1 −1) face

The slab has 63 atoms in 1 repeat of the crystal, and as cut is 10.5 Å thick. No thicker one was run in DFT.

This is VASP's electrostatic energy of an electron, averaged over planes, on the slab's own zero. Each pair is a height above the slab's middle in Å and the energy in eV.

```
−12.24 2.712; −11.74 2.712; −11.24 2.712; −10.74 2.712; −10.24 2.712; −9.74 2.712; −9.24 2.711; −8.74 2.711; −8.24 2.711; −7.74 2.708; −7.24 2.698; −6.74 2.644; −6.24 2.388; −5.74 1.230; −5.24 −0.102; −4.74 −1.303; −4.24 −3.073; −3.74 −5.039; −3.24 −4.228; −2.74 −2.950; −2.24 −4.319; −1.74 −5.142; −1.24 −4.039; −0.74 −2.880; −0.24 −4.557; 0.26 −4.447; 0.76 −3.391; 1.26 −4.196; 1.76 −4.918; 2.26 −3.604; 2.76 −2.502; 3.26 −4.180; 3.76 −5.162; 4.26 −3.904; 4.76 −1.729; 5.26 −0.538; 5.76 0.776; 6.26 2.287; 6.76 2.749; 7.26 2.843; 7.76 2.862; 8.26 2.866; 8.76 2.867; 9.26 2.867; 9.76 2.868; 10.26 2.868; 10.76 2.868; 11.26 2.868; 11.76 2.868; 12.26 2.868
```

The vacuum level, read 1.5 Å from the cell's edge, is 2.712 eV below the slab and 2.868 above it. It changes by 0.000 eV over the next 0.7 Å inward.

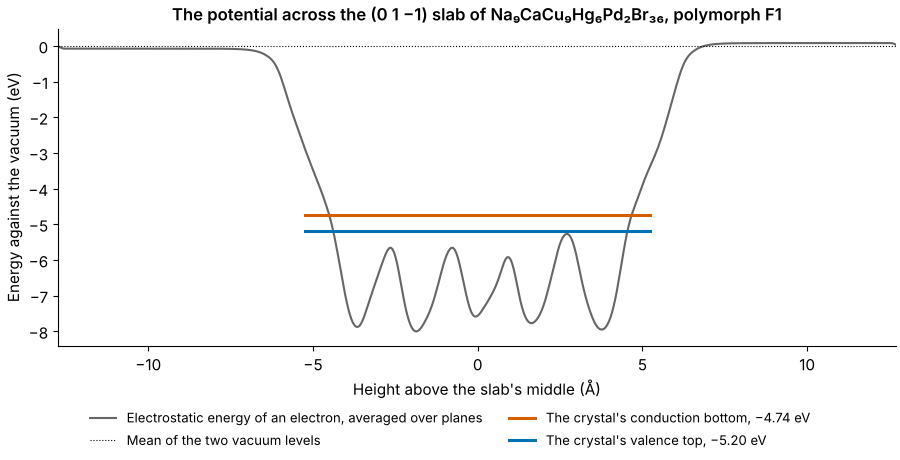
The potential across the (0 1 −1) slab in r²SCAN+rVV10, with the crystal's band edges placed on it.

VASP printed the potential at each atom's core, and the levels at the k-points of the slab's highest filled one and its lowest empty one:

```
 average (electrostatic) potential at core
       1 -57.0082       2 -56.9354       3 -56.4819       4 -56.4360       5 -56.2247
       6 -55.9961       7 -56.1095       8 -56.8265       9 -56.8627      10-106.4635
      11 -65.6176      12 -66.7452      13 -65.4283      14 -65.9085      15 -66.5745
      16 -65.9559      17 -65.8299      18 -65.5714      19 -65.9197      20 -73.0271
      21 -72.6041      22 -72.0284      23 -72.4606      24 -73.1839      25 -72.4815
      26 -73.1124      27 -72.7482      28 -73.1229      29 -72.9502      30 -73.0300
      31 -72.9844      32 -73.2658      33 -73.2809      34 -73.0262      35 -72.7220
      36 -73.4661      37 -72.9786      38 -73.1104      39 -73.4716      40 -72.0743
      41 -72.8411      42 -72.8915      43 -72.2562      44 -72.5590      45 -73.0058
      46 -73.0455      47 -73.1169      48 -73.0399      49 -72.1597      50 -72.5741
      51 -72.9151      52 -73.1848      53 -72.4423      54 -72.8602      55 -71.7576
      56-104.8027      57-105.1892      58-103.7996      59-103.6798      60-103.3376
      61-103.5797      62-102.9850      63-103.6352

 k-point     3 :       0.0000    0.5000    0.0000
  band No.  band energies     occupation 
    288      -2.5667      2.00000
    289      -2.4982      2.00000
    290      -2.3742      2.00000
    291      -2.0288      0.00000
    292      -1.6981      0.00000
    293      -1.5498      0.00000

 k-point     1 :       0.0000    0.0000    0.0000
  band No.  band energies     occupation 
    288      -2.5615      2.00000
    289      -2.4956      2.00000
    290      -2.3765      2.00000
    291      -2.0340      0.00000
    292      -1.7448      0.00000
    293      -1.5989      0.00000
```

The potential at each atom's core, in eV, is compared with that at the same site of the crystal. The atoms marked as inner give the shift between the two zeros, and the others show how far the face's influence reaches.

| Atom | Height (Å) | In the slab | In the crystal | Shift | Inner |
| --- | --- | --- | --- | --- | --- |
| Br 20 | −5.32 | −73.027 | −69.230 | −3.797 |  |
| Br 21 | −5.14 | −72.604 | −68.665 | −3.940 |  |
| Br 22 | −4.66 | −72.028 | −68.865 | −3.164 |  |
| Na 1 | −4.20 | −57.008 | −52.412 | −4.597 |  |
| Na 2 | −4.16 | −56.935 | −52.106 | −4.829 |  |
| Hg 58 | −4.13 | −103.800 | −99.431 | −4.369 |  |
| Br 23 | −3.93 | −72.461 | −68.927 | −3.533 |  |
| Cu 11 | −3.88 | −65.618 | −61.869 | −3.748 |  |
| Br 28 | −3.60 | −73.123 | −68.645 | −4.478 |  |
| Cu 12 | −3.52 | −66.745 | −62.454 | −4.291 |  |
| Br 26 | −3.52 | −73.112 | −69.025 | −4.088 |  |
| Br 24 | −3.44 | −73.184 | −68.971 | −4.212 |  |
| Br 25 | −3.29 | −72.481 | −68.581 | −3.901 |  |
| Br 27 | −3.27 | −72.748 | −69.210 | −3.538 |  |
| Pd 56 | −2.50 | −104.803 | −101.110 | −3.693 |  |
| Na 3 | −2.44 | −56.482 | −52.351 | −4.131 |  |
| Cu 13 | −2.26 | −65.428 | −61.761 | −3.668 |  |
| Hg 59 | −2.20 | −103.680 | −99.381 | −4.299 |  |
| Cu 14 | −1.94 | −65.909 | −61.977 | −3.931 | yes |
| Br 29 | −1.84 | −72.950 | −69.093 | −3.858 | yes |
| Br 30 | −1.74 | −73.030 | −69.026 | −4.004 | yes |
| Br 31 | −1.72 | −72.984 | −69.061 | −3.924 | yes |
| Br 32 | −1.64 | −73.266 | −69.183 | −4.082 | yes |
| Br 33 | −1.60 | −73.281 | −69.061 | −4.220 | yes |
| Br 34 | −1.26 | −73.026 | −68.935 | −4.091 | yes |
| Na 4 | −0.80 | −56.436 | −52.213 | −4.223 | yes |
| Na 5 | −0.69 | −56.225 | −52.246 | −3.979 | yes |
| Hg 60 | −0.69 | −103.338 | −99.426 | −3.912 | yes |
| Br 35 | −0.38 | −72.722 | −69.045 | −3.677 | yes |
| Cu 15 | −0.17 | −66.575 | −62.507 | −4.068 | yes |
| Cu 16 | 0.01 | −65.956 | −61.819 | −4.137 | yes |
| Br 36 | 0.12 | −73.466 | −69.337 | −4.129 | yes |
| Br 37 | 0.17 | −72.979 | −68.977 | −4.001 | yes |
| Br 38 | 0.22 | −73.110 | −68.727 | −4.383 | yes |
| Br 39 | 0.22 | −73.472 | −69.329 | −4.143 | yes |
| Br 40 | 0.23 | −72.074 | −68.378 | −3.696 | yes |
| Pd 57 | 0.92 | −105.189 | −101.022 | −4.167 | yes |
| Na 6 | 0.98 | −55.996 | −52.155 | −3.841 | yes |
| Hg 61 | 1.31 | −103.580 | −99.389 | −4.191 | yes |
| Br 41 | 1.60 | −72.841 | −68.904 | −3.937 | yes |
| Br 42 | 1.67 | −72.891 | −68.728 | −4.164 | yes |
| Cu 17 | 1.71 | −65.830 | −61.699 | −4.131 | yes |
| Br 43 | 1.75 | −72.256 | −68.870 | −3.386 | yes |
| Br 44 | 1.76 | −72.559 | −68.868 | −3.691 | yes |
| Br 45 | 1.82 | −73.006 | −68.942 | −4.063 | yes |
| Br 46 | 2.04 | −73.046 | −68.797 | −4.249 |  |
| Cu 18 | 2.47 | −65.571 | −61.564 | −4.008 |  |
| Ca 10 | 2.76 | −106.463 | −102.460 | −4.003 |  |
| Na 7 | 2.94 | −56.109 | −52.188 | −3.922 |  |
| Br 47 | 3.07 | −73.117 | −68.880 | −4.237 |  |
| Hg 62 | 3.44 | −102.985 | −99.557 | −3.428 |  |
| Br 51 | 3.66 | −72.915 | −68.752 | −4.163 |  |
| Br 50 | 3.68 | −72.574 | −68.990 | −3.585 |  |
| Br 49 | 3.74 | −72.160 | −68.435 | −3.725 |  |
| Br 52 | 3.76 | −73.185 | −69.064 | −4.121 |  |
| Cu 19 | 3.93 | −65.920 | −61.451 | −4.469 |  |
| Br 48 | 4.22 | −73.040 | −68.676 | −4.364 |  |
| Hg 63 | 4.23 | −103.635 | −99.349 | −4.286 |  |
| Na 8 | 4.32 | −56.827 | −52.183 | −4.643 |  |
| Na 9 | 4.46 | −56.863 | −52.090 | −4.772 |  |
| Br 53 | 4.99 | −72.442 | −68.513 | −3.929 |  |
| Br 55 | 5.32 | −71.758 | −68.563 | −3.195 |  |
| Br 54 | 5.48 | −72.860 | −68.996 | −3.864 |  |

The 27 inner atoms' mean shift is −4.001 eV, with a scatter of 0.207 about a slope that, if it went on, would drop 0.11 eV from the middle to a side.

So the crystal's valence top lies at 1.595 + (−4.001) = −2.406 eV on the slab's zero. The ionisation energy is 2.790 − (−2.406) = 5.196 eV, as the mean of 5.12 below and 5.27 above. The electron affinity is that less the gap, 5.196 − 0.452 = 4.744 eV.

At each point of the relaxation the driver returned the mean vacuum level and the held cores' mean potential, in eV.

| Point | Vacuum | Cores | Difference |
| --- | --- | --- | --- |
| 1 | 2.786 | −73.500 | 76.286 |
| 2 | 2.790 | −73.517 | 76.307 |

For both energies the error in eV is 0.207 for the inner cores' scatter, 0.106 for the field inside, 0.021 for the last step of the relaxation and 0.003 for the mesh, which combine as √(0.207² + 0.106² + 0.021² + 0.003²) = 0.234, with the mesh's taken from (010). The slab's highest filled level lies 0.03 eV above the crystal's valence top. Within the atoms' spheres it is 69% Cu d, 17% Br p and 12% Pd d, with 12% on the 44% of the atoms that lie within 2.5 Å of the outermost. The slab's lowest empty level lies 0.08 eV below the crystal's conduction bottom. Within the atoms' spheres it is 51% Pd d, 38% Br p and 6% Cu d, with 11% on the 44% of the atoms that lie within 2.5 Å of the outermost.

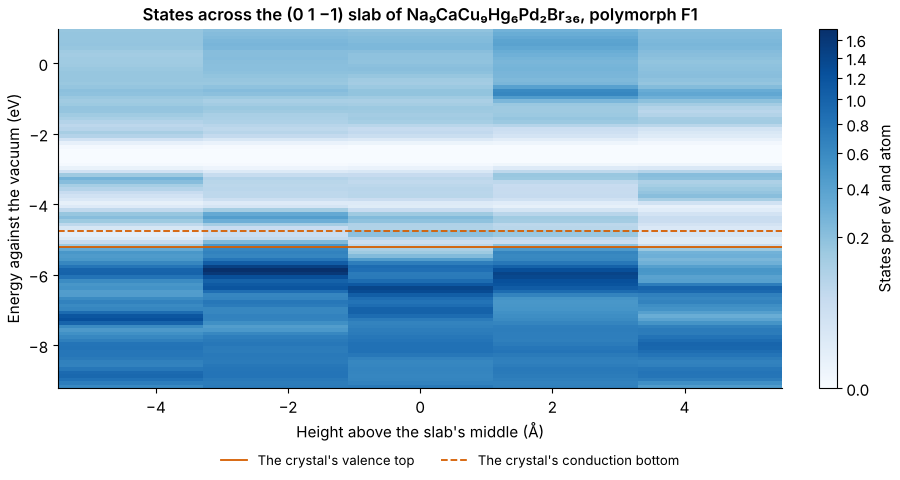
The density of states in slices across the (0 1 −1) slab in r²SCAN+rVV10, counting only what lies within the atoms' spheres, with each atom shared between its two nearest slices. It comes from a 2×2×1 mesh with each level broadened by a Gaussian of 0.1 eV, so edges are blurred and a wide band can show false dips. The colour scale is stretched at its low end, so that faint states show.

These are the states per eV and atom near the edges, by slices of height in Å. Energies are in eV from the crystal's valence top.

| Energy | −5.5 to −3.3 | −3.3 to −1.1 | −1.1 to 1.1 | 1.1 to 3.3 | 3.3 to 5.5 |
| --- | --- | --- | --- | --- | --- |
| −2.37 | 0.465 | 0.471 | 0.719 | 0.725 | 0.746 |
| −2.17 | 0.984 | 0.550 | 0.663 | 0.640 | 0.514 |
| −1.97 | 1.170 | 0.670 | 0.892 | 0.567 | 0.316 |
| −1.77 | 0.631 | 0.623 | 1.015 | 0.502 | 0.518 |
| −1.57 | 0.672 | 0.770 | 0.812 | 0.492 | 0.660 |
| −1.37 | 0.444 | 0.638 | 1.065 | 0.664 | 0.692 |
| −1.17 | 0.518 | 1.183 | 1.389 | 1.084 | 0.986 |
| −0.97 | 0.580 | 1.013 | 0.888 | 1.248 | 0.416 |
| −0.77 | 1.004 | 1.595 | 0.747 | 1.421 | 0.481 |
| −0.57 | 0.796 | 1.463 | 0.896 | 1.004 | 0.412 |
| −0.37 | 0.478 | 0.789 | 0.433 | 0.629 | 0.252 |
| −0.17 | 0.487 | 0.674 | 0.150 | 0.640 | 0.282 |
| 0.03 | 0.156 | 0.487 | 0.075 | 0.187 | 0.051 |
| 0.23 | 0.011 | 0.063 | 0.078 | 0.063 | 0.008 |
| 0.43 | 0.007 | 0.048 | 0.204 | 0.167 | 0.021 |
| 0.63 | 0.068 | 0.133 | 0.102 | 0.074 | 0.026 |
| 0.83 | 0.211 | 0.428 | 0.227 | 0.143 | 0.046 |
| 1.03 | 0.063 | 0.128 | 0.048 | 0.024 | 0.008 |
| 1.23 | 0.004 | 0.011 | 0.011 | 0.008 | 0.028 |
| 1.43 | 0.028 | 0.069 | 0.078 | 0.056 | 0.208 |
| 1.63 | 0.090 | 0.076 | 0.082 | 0.052 | 0.153 |
| 1.83 | 0.214 | 0.078 | 0.063 | 0.070 | 0.107 |
| 2.03 | 0.149 | 0.051 | 0.053 | 0.164 | 0.212 |
| 2.23 | 0.002 | 0.001 | 0.002 | 0.011 | 0.014 |
| 2.43 | 0.000 | 0.000 | 0.000 | 0.000 | 0.000 |
| 2.63 | 0.000 | 0.000 | 0.000 | 0.000 | 0.000 |
| 2.83 | 0.000 | 0.000 | 0.000 | 0.000 | 0.000 |

### The (1 0 −1) face

The slab has 63 atoms in 1 repeat of the crystal, and as cut is 12.2 Å thick. No thicker one was run in DFT.

This is VASP's electrostatic energy of an electron, averaged over planes, on the slab's own zero. Each pair is a height above the slab's middle in Å and the energy in eV.

```
−13.12 3.486; −12.62 3.486; −12.12 3.486; −11.62 3.486; −11.12 3.486; −10.62 3.486; −10.12 3.485; −9.62 3.485; −9.12 3.485; −8.62 3.483; −8.12 3.477; −7.62 3.444; −7.12 3.275; −6.62 2.392; −6.12 1.616; −5.62 1.565; −5.12 1.228; −4.62 −1.746; −4.12 −3.457; −3.62 −2.816; −3.12 −2.892; −2.62 −4.028; −2.12 −4.163; −1.62 −3.780; −1.12 −4.856; −0.62 −5.262; −0.12 −4.730; 0.38 −4.997; 0.88 −4.219; 1.38 −2.908; 1.88 −3.982; 2.38 −5.074; 2.88 −5.523; 3.38 −4.162; 3.88 −2.993; 4.38 −2.250; 4.88 −1.136; 5.38 −0.049; 5.88 0.251; 6.38 0.505; 6.88 0.996; 7.38 1.421; 7.88 1.505; 8.38 1.521; 8.88 1.524; 9.38 1.525; 9.88 1.525; 10.38 1.525; 10.88 1.525; 11.38 1.525; 11.88 1.525; 12.38 1.525; 12.88 1.525
```

The vacuum level, read 1.5 Å from the cell's edge, is 3.486 eV below the slab and 1.525 above it. It changes by 0.000 eV over the next 0.7 Å inward.

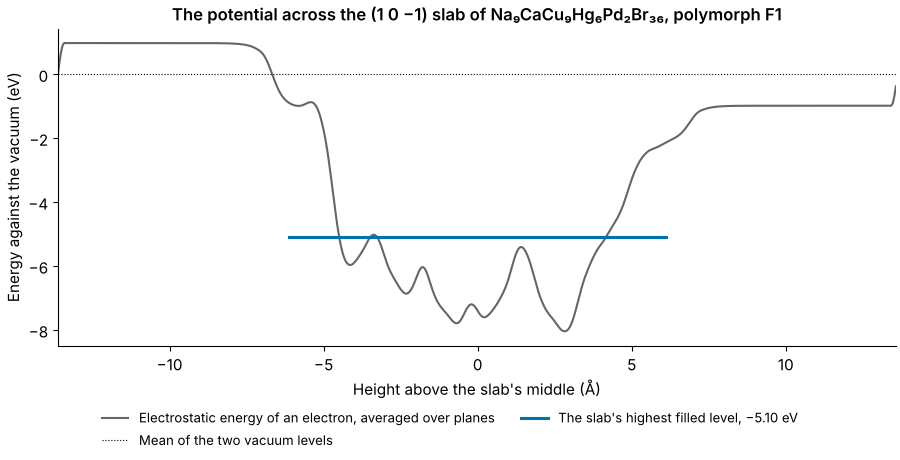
The potential across the (1 0 −1) slab in r²SCAN+rVV10, with the slab's own highest filled level. The step at the cell's edge is the dipole correction.

VASP printed the potential at each atom's core, and the levels at the k-points of the slab's highest filled one and its lowest empty one:

```
 average (electrostatic) potential at core
       1 -55.7092       2 -56.4781       3 -56.3083       4 -57.0675       5 -57.1337
       6 -56.9200       7 -56.8506       8 -57.0851       9 -58.0656      10-107.4548
      11 -66.0226      12 -66.2570      13 -65.9655      14 -65.6862      15 -65.8011
      16 -66.4940      17 -66.9315      18 -66.1794      19 -65.8637      20 -72.7723
      21 -72.1733      22 -72.1530      23 -72.9660      24 -71.9618      25 -72.3557
      26 -72.9720      27 -72.9970      28 -72.4720      29 -73.2569      30 -71.6909
      31 -72.4137      32 -72.6003      33 -73.0589      34 -73.6767      35 -72.8676
      36 -72.9529      37 -73.0115      38 -73.1743      39 -73.0814      40 -73.1955
      41 -73.4257      42 -73.2148      43 -73.4321      44 -73.4478      45 -73.5464
      46 -73.1098      47 -73.4032      48 -72.6254      49 -73.0801      50 -73.3331
      51 -73.3703      52 -73.4739      53 -72.7947      54 -73.9986      55 -73.9030
      56-105.1471      57-105.0526      58-102.9444      59-103.0104      60-103.2398
      61-103.7638      62-103.4740      63-104.8025

 k-point     2 :       0.5000    0.0000    0.0000
  band No.  band energies     occupation 
    288      -2.7296      2.00000
    289      -2.6698      2.00000
    290      -2.5958      2.00000
    291      -2.1779      0.00000
    292      -1.9199      0.00000
    293      -1.6666      0.00000

 k-point     1 :       0.0000    0.0000    0.0000
  band No.  band energies     occupation 
    288      -2.7381      2.00000
    289      -2.6889      2.00000
    290      -2.6075      2.00000
    291      -2.2319      0.00000
    292      -1.9341      0.00000
    293      -1.6649      0.00000
```

The potential at each atom's core, in eV, is compared with that at the same site of the crystal. The atoms marked as inner give the shift between the two zeros, and the others show how far the face's influence reaches.

| Atom | Height (Å) | In the slab | In the crystal | Shift | Inner |
| --- | --- | --- | --- | --- | --- |
| Br 20 | −6.10 | −72.772 | −69.093 | −3.680 |  |
| Br 21 | −5.99 | −72.173 | −68.870 | −3.303 |  |
| Hg 58 | −4.65 | −102.944 | −99.557 | −3.387 |  |
| Cu 11 | −4.55 | −66.023 | −61.977 | −4.045 |  |
| Hg 59 | −4.30 | −103.010 | −99.426 | −3.585 |  |
| Br 25 | −4.11 | −72.356 | −68.977 | −3.378 |  |
| Br 22 | −4.10 | −72.153 | −68.676 | −3.477 |  |
| Br 23 | −4.02 | −72.966 | −69.329 | −3.637 |  |
| Br 26 | −3.96 | −72.972 | −69.210 | −3.762 |  |
| Br 24 | −3.94 | −71.962 | −68.990 | −2.972 |  |
| Na 1 | −3.42 | −55.709 | −52.188 | −3.521 |  |
| Br 27 | −3.02 | −72.997 | −68.797 | −4.200 |  |
| Br 29 | −2.79 | −73.257 | −68.935 | −4.322 |  |
| Cu 12 | −2.70 | −66.257 | −61.819 | −4.438 |  |
| Br 28 | −2.69 | −72.472 | −68.868 | −3.604 |  |
| Br 30 | −2.62 | −71.691 | −68.563 | −3.128 |  |
| Br 31 | −2.59 | −72.414 | −68.865 | −3.549 |  |
| Br 32 | −2.54 | −72.600 | −69.061 | −3.540 | yes |
| Hg 60 | −1.86 | −103.240 | −99.349 | −3.891 | yes |
| Cu 13 | −1.83 | −65.966 | −61.699 | −4.266 | yes |
| Pd 56 | −1.82 | −105.147 | −101.022 | −4.125 | yes |
| Pd 57 | −1.81 | −105.053 | −101.110 | −3.943 | yes |
| Cu 14 | −1.66 | −65.686 | −61.761 | −3.925 | yes |
| Br 33 | −1.02 | −73.059 | −69.045 | −4.014 | yes |
| Br 34 | −0.98 | −73.677 | −69.337 | −4.340 | yes |
| Br 35 | −0.95 | −72.868 | −68.880 | −3.988 | yes |
| Br 36 | −0.84 | −72.953 | −68.971 | −3.981 | yes |
| Br 37 | −0.82 | −73.011 | −68.927 | −4.084 | yes |
| Cu 15 | −0.66 | −65.801 | −61.564 | −4.237 | yes |
| Br 38 | −0.48 | −73.174 | −69.064 | −4.111 | yes |
| Cu 16 | −0.42 | −66.494 | −62.454 | −4.040 | yes |
| Cu 17 | −0.36 | −66.931 | −62.507 | −4.425 | yes |
| Na 2 | −0.20 | −56.478 | −52.213 | −4.265 | yes |
| Na 3 | −0.09 | −56.308 | −52.412 | −3.897 | yes |
| Cu 18 | 0.40 | −66.179 | −61.869 | −4.310 | yes |
| Br 39 | 0.44 | −73.081 | −68.728 | −4.354 | yes |
| Br 40 | 0.45 | −73.195 | −69.026 | −4.169 | yes |
| Br 41 | 0.46 | −73.426 | −68.904 | −4.521 | yes |
| Br 42 | 0.54 | −73.215 | −68.996 | −4.218 | yes |
| Br 43 | 0.57 | −73.432 | −69.230 | −4.202 | yes |
| Br 44 | 0.71 | −73.448 | −69.183 | −4.264 | yes |
| Na 4 | 1.58 | −57.068 | −52.155 | −4.912 | yes |
| Na 5 | 1.61 | −57.134 | −52.351 | −4.783 | yes |
| Hg 61 | 1.72 | −103.764 | −99.389 | −4.375 | yes |
| Na 6 | 1.73 | −56.920 | −52.183 | −4.737 | yes |
| Hg 62 | 1.80 | −103.474 | −99.381 | −4.093 | yes |
| Cu 19 | 1.99 | −65.864 | −61.451 | −4.413 | yes |
| Br 45 | 2.45 | −73.546 | −68.752 | −4.794 | yes |
| Br 46 | 2.48 | −73.110 | −68.727 | −4.383 | yes |
| Br 48 | 2.59 | −72.625 | −69.025 | −3.601 |  |
| Br 47 | 2.74 | −73.403 | −68.581 | −4.822 |  |
| Br 49 | 3.04 | −73.080 | −68.378 | −4.702 |  |
| Br 50 | 3.05 | −73.333 | −68.435 | −4.898 |  |
| Ca 10 | 3.10 | −107.455 | −102.460 | −4.995 |  |
| Na 8 | 3.36 | −57.085 | −52.246 | −4.839 |  |
| Na 7 | 3.39 | −56.851 | −52.106 | −4.745 |  |
| Br 51 | 3.68 | −73.370 | −68.513 | −4.857 |  |
| Br 53 | 4.06 | −72.795 | −69.061 | −3.734 |  |
| Br 52 | 4.23 | −73.474 | −68.942 | −4.531 |  |
| Br 54 | 4.35 | −73.999 | −68.665 | −5.334 |  |
| Na 9 | 4.75 | −58.066 | −52.090 | −5.975 |  |
| Hg 63 | 5.15 | −104.802 | −99.431 | −5.372 |  |
| Br 55 | 6.26 | −73.903 | −68.645 | −5.258 |  |

The 32 inner atoms' mean shift is −4.237 eV, with a scatter of 0.197 about a slope that, if it went on, would drop 0.96 eV from the middle to a side.

No band edges are taken from this face, since its two sides differ, and its middle holds a field of about 0.2 V/Å, in a slab 12 Å thick. Its own highest filled level lies 6.08 and 4.12 eV under the vacuum below and above.

### The alignment

| Face | Ionisation energy, r²SCAN+rVV10 (eV) | Electron affinity (eV) |
| --- | --- | --- |
| (0 1 −1) | 5.20 | 4.74 |

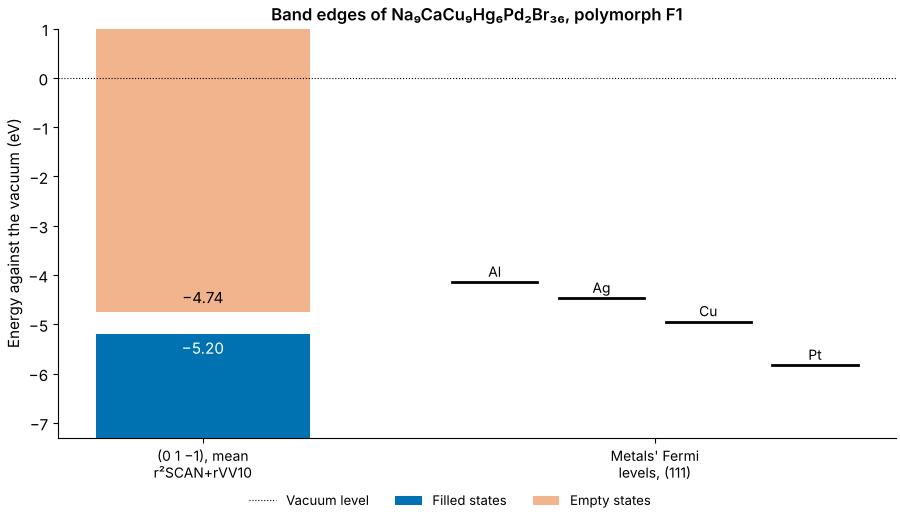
The band edges against the vacuum, face by face, beside the Fermi levels of metals as calculated in r²SCAN+rVV10. A mean is that of a slab's two unlike sides.

In r²SCAN+rVV10 the (0 1 −1) slab has no state as much as 0.15 eV inside the crystal's gap, on its k-mesh.

By the Schottky–Mott rule a metal of work function Φ has a barrier of Φ less the affinity for electrons, and of the ionisation energy less Φ for holes. A negative barrier means that carriers spill in. Real interfaces have states of their own, which draw the barriers toward a common value. The metals' work functions come from (111) slabs, calculated in r²SCAN+rVV10 by the same method. For each, the Fermi level and the planar average were:

```
Al, 9 layers, 20×20×1 mesh

 E-fermi :   4.0038     XC(G=0):  -7.6679     alpha+bet : -9.9940

−14.64 8.146; −13.14 8.146; −11.64 8.032; −10.14 3.371; −8.64 −3.695; −7.14 −11.490; −5.64 3.044; −4.14 −6.661; −2.64 −9.401; −1.14 3.188; 0.36 −9.142; 1.86 −6.858; 3.36 3.047; 4.86 −11.383; 6.36 −4.547; 7.86 2.814; 9.36 −13.411; 10.86 7.278; 12.36 8.130; 13.86 8.147; 15.36 8.145
```

So Al has 8.146 − (4.004) = 4.14 eV.

```
Ag, 9 layers, 20×20×1 mesh

 E-fermi :   3.0705     XC(G=0):  -8.9833     alpha+bet : -6.3007

−15.12 7.538; −13.62 7.537; −12.12 7.489; −10.62 5.384; −9.12 −10.134; −7.62 −4.396; −6.12 2.654; −4.62 −13.264; −3.12 0.235; −1.62 −0.237; −0.12 −13.071; 1.38 2.918; 2.88 −5.026; 4.38 −9.917; 5.88 3.656; 7.38 −9.875; 8.88 −4.741; 10.38 3.585; 11.88 7.450; 13.38 7.536; 14.88 7.538
```

So Ag has 7.538 − (3.070) = 4.47 eV.

```
Cu, 10 layers, 22×22×1 mesh

 E-fermi :   1.7365     XC(G=0):  -9.4817     alpha+bet : -7.3724

−14.81 6.679; −13.31 6.674; −11.81 6.627; −10.31 4.255; −8.81 −5.879; −7.31 −8.695; −5.81 −1.137; −4.31 0.255; −2.81 −7.567; −1.31 −7.301; 0.19 0.661; 1.69 −1.623; 3.19 −9.003; 4.69 −5.147; 6.19 1.355; 7.69 −3.765; 9.19 −9.046; 10.69 5.743; 12.19 6.656; 13.69 6.675; 15.19 6.680
```

So Cu has 6.679 − (1.736) = 4.94 eV.

```
Pt, 9 layers, 20×20×1 mesh

 E-fermi :   4.3449     XC(G=0): -10.1580     alpha+bet : -9.2344

−14.69 10.172; −13.19 10.170; −11.69 10.127; −10.19 6.765; −8.69 −10.223; −7.19 −10.721; −5.69 3.965; −4.19 −12.144; −2.69 −10.215; −1.19 3.995; 0.31 −12.902; 1.81 −9.117; 3.31 3.831; 4.81 −13.684; 6.31 −8.427; 7.81 4.113; 9.31 −14.334; 10.81 9.616; 12.31 10.164; 13.81 10.171; 15.31 10.172
```

So Pt has 10.172 − (4.345) = 5.83 eV.

The barriers are those on (0 1 −1), as the mean of its two sides, in r²SCAN+rVV10, whose ionisation energy is 5.20 eV and affinity 4.74 eV.

| Metal | Φ on (111) (eV) | Barrier for electrons (eV) | Barrier for holes (eV) |
| --- | --- | --- | --- |
| Al | 4.14 | −0.60 | 1.05 |
| Ag | 4.47 | −0.28 | 0.73 |
| Cu | 4.94 | 0.20 | 0.25 |
| Pt | 5.83 | 1.08 | −0.63 |

### Wall times

VASP, r²SCAN+rVV10: the crystal of 63 atoms on a 3×2×2 mesh took 76 minutes on a machine with 16 CPU cores.

### Result

On (0 1 −1), the lowest of the faces that give band edges in DFT, the ionisation energy is 5.20 ± 0.23 eV and the electron affinity 4.74 ± 0.23 eV in r²SCAN+rVV10, with a gap of 0.45 eV. These are the means of its two unlike sides. The error in eV is 0.207 for the inner cores' scatter, 0.106 for the field inside, 0.021 for the last step of the relaxation and 0.003 for the mesh, which combine as √(0.207² + 0.106² + 0.021² + 0.003²) = 0.234, and leaves out the functional's own.

By the Schottky–Mott rule, which ignores the interface's own states, the barrier for electrons from Al is none, and that for holes from Pt is none. Water's redox levels weren't simulated, so nothing is claimed about splitting it.

### Limits

The faces are clean and in vacuum. Water, adsorbates or another termination add dipoles, which would move these levels. Spin–orbit coupling is left out, and would move an edge that lies on a heavy element. (010) gives no band edges, since its two sides differ, and its middle holds a field of about 0.08 V/Å, in a slab 11 Å thick. (1 0 −1) gives no band edges, since its two sides differ, and its middle holds a field of about 0.2 V/Å, in a slab 12 Å thick. There is no hybrid correction, since its run on the slab didn't finish, so the gap is probably too narrow and the ionisation energy too small.

## Adsorption of small molecules on Na₉CaCu₉Hg₆Pd₂Br₃₆, polymorph F1

### Set-up

The slabs are cut from F1-1, the ordering of polymorph F1 that stands for the most weight at 300 K, 99%. Its indices are those of the surface energies.

The adsorption energy is E = E_both − E_slab − E_molecule, which is negative where the molecule binds. It bears on how the crystal takes to air, and on its use as a sensor or a catalyst.

The face is (010), on its best cut. It is the upper side of the (010) slab, whose other side differs and isn't searched. It is in a slab of 63 atoms whose surface cell is 11.91 by 14.12 Å at 74.9°, with one molecule in it. The sites are searched in PET-MAD, an open machine-learned potential trained on r²SCAN, with the D3 dispersion correction added. In each try the molecule is turned at random, lowered at a random place until it touches, and relaxed together with 22 of the slab's atoms. Those over 4 Å under the top are held. Water is also started split, as OH and H. A molecule counts as split if its own bonds have changed. After each try the molecule is taken away and the face relaxed again. If that lies over 0.05 eV under the clean face, the molecule has also set off a change of the face, and E_slab is the changed face's energy. A try doesn't count if it gains over 6 eV, if it only swaps an H with the slab, or if the molecule or a piece of it ends over 4.5 Å from the slab.

### The search

PET-MAD returned −189.0530 eV for the clean slab, and the following for the molecules alone.

| Molecule | Energy (eV) | Bonds (Å) |
| --- | --- | --- |
| H₂O | −15.3019 | O–H 0.96, O–H 0.96 |
| CO₂ | −24.7570 | C–O 1.16, C–O 1.16 |
| CO | −16.0395 | O–C 1.13 |
| NH₃ | −20.7768 | N–H 1.01, N–H 1.01, N–H 1.01 |

#### H₂O

The contacts are the shortest distance from each of the molecule's elements to the slab, and name the molecule's atom first. The height is its mean above the face's outermost atom.

| Started | Ended | Energy (eV) | E_slab (eV) | Adsorption energy (eV) | Its bonds (Å) | Closest contacts (Å) | Height (Å) | Face's largest move (Å) | Counts |
| --- | --- | --- | --- | --- | --- | --- | --- | --- | --- |
| split | whole | −205.0571 | −189.0530 | −0.702 | O–H 0.97, O–H 0.97 | O–Cu 2.10, H–Br 2.64 | −0.86 | 0.73 | yes |
| split | whole | −205.0556 | −189.0530 | −0.701 | O–H 0.97, O–H 0.97 | O–Cu 2.09, H–Cu 2.63 | −0.84 | 0.74 | yes |
| whole | whole | −205.0548 | −189.0530 | −0.700 | O–H 0.97, O–H 0.97 | O–Cu 2.10, H–Cu 2.64 | −0.82 | 0.72 | yes |
| whole | whole | −204.9808 | −189.0530 | −0.626 | O–H 0.96, O–H 0.97 | O–Na 2.30, H–Br 2.58 | −0.55 | 0.18 | yes |
| whole | whole | −204.9796 | −189.0530 | −0.625 | O–H 0.96, O–H 0.96 | O–Na 2.31, H–Br 2.59 | −0.63 | 0.21 | yes |
| whole | whole | −204.9776 | −189.0530 | −0.623 | O–H 0.96, O–H 0.96 | O–Na 2.30, H–Br 2.61 | −0.57 | 0.16 | yes |
| whole | whole | −204.9697 | −189.0530 | −0.615 | O–H 0.96, O–H 0.97 | O–Cu 2.09, H–Br 2.44 | −0.31 | 0.76 | yes |
| whole | whole | −204.9381 | −189.0530 | −0.583 | O–H 0.96, O–H 0.97 | O–Cu 2.12, H–Br 2.57 | −0.58 | 0.58 | yes |
| split | whole | −204.9361 | −189.0530 | −0.581 | O–H 0.96, O–H 0.97 | O–Cu 2.12, H–Br 2.60 | −0.60 | 0.58 | yes |
| whole | whole | −204.9258 | −189.0530 | −0.571 | O–H 0.96, O–H 0.97 | O–Cu 2.14, H–Cu 2.62 | −0.28 | 0.66 | yes |
| split | whole | −204.8858 | −189.0530 | −0.531 | O–H 0.96, O–H 0.96 | O–Na 2.33, H–Na 2.73 | 1.08 | 0.15 | yes |
| whole | whole | −204.8807 | −189.0530 | −0.526 | O–H 0.96, O–H 0.96 | O–Na 2.35, H–Na 2.69 | 0.84 | 0.32 | yes |
| whole | whole | −204.8670 | −189.0530 | −0.512 | O–H 0.96, O–H 0.96 | O–Na 2.34, H–Na 2.67 | 1.48 | 0.11 | yes |
| split | whole | −204.8593 | −189.0530 | −0.504 | O–H 0.96, O–H 0.96 | O–Na 2.30, H–Na 2.78 | 1.40 | 0.10 | yes |
| whole | whole | −204.7832 | −189.0530 | −0.428 | O–H 0.96, O–H 0.97 | H–Br 2.50, O–Hg 2.61 | 1.52 | 0.28 | yes |
| split | whole | −204.7611 | −189.0530 | −0.406 | O–H 0.96, O–H 0.97 | H–Br 2.51, O–Hg 2.62 | 1.29 | 0.26 | yes |
| split | whole | −204.7420 | −189.0530 | −0.387 | O–H 0.96, O–H 0.98 | H–Br 2.27, O–Na 2.37 | −1.12 | 1.63 | yes |
| whole | whole | −204.7115 | −189.0530 | −0.357 | O–H 0.96, O–H 0.97 | H–Br 2.62, O–Hg 2.63 | 1.06 | 0.22 | yes |
| whole | whole | −204.6496 | −189.0530 | −0.295 | O–H 0.96, O–H 0.97 | H–Br 2.56, O–Pd 3.00 | −0.49 | 0.09 | yes |
| whole | whole | −204.5113 | −189.0530 | −0.156 | O–H 0.96, O–H 0.96 | H–Br 2.63, O–Br 3.54 | 1.08 | 0.12 | yes |
| whole | whole | −204.5062 | −189.0530 | −0.151 | O–H 0.96, O–H 0.96 | H–Br 2.69, O–Br 3.65 | 2.85 | 0.12 | yes |
| split | split | −202.9125 | −189.0530 | 1.442 | O–H 0.96 | H–Br 1.45, O–Hg 1.99 | −0.66 | 1.71 | yes |
| split | split | −202.8161 | −189.0530 | 1.539 | O–H 0.96 | H–Br 1.44, O–Pd 1.99 | −1.37 | 1.08 | yes |
| split | split | −202.1249 | −189.0530 | 2.230 | O–H 0.97 | H–Br 1.48, O–Hg 1.99 | 0.65 | 2.72 | yes, though still falling |
| split | split | −201.7592 | −189.0530 | 2.596 | O–H 0.97 | H–Hg 1.61, O–Cu 1.83 | −0.72 | 1.51 | yes |
| split | split | −201.7428 | −189.0530 | 2.612 | O–H 0.96 | H–Hg 1.61, O–Cu 1.79 | −1.48 | 1.54 | yes |
| split | split | −201.6339 | −189.0530 | 2.721 | O–H 0.96 | H–Br 1.49, O–Pd 1.97 | −1.87 | 0.63 | yes, though still falling |
| split | split | −201.0062 | −189.0530 | 3.349 | O–H 0.98 | H–Hg 1.62, O–Br 1.89 | −1.42 | 2.41 | yes |

#### CO₂

| Started | Ended | Energy (eV) | E_slab (eV) | Adsorption energy (eV) | Its bonds (Å) | Closest contacts (Å) | Height (Å) | Face's largest move (Å) | Counts |
| --- | --- | --- | --- | --- | --- | --- | --- | --- | --- |
| whole | whole | −214.3677 | −189.0530 | −0.558 | C–O 1.15, C–O 1.16 | O–Na 2.36, C–Na 3.27 | 0.08 | 0.07 | yes |
| whole | whole | −214.3602 | −189.0530 | −0.550 | C–O 1.15, C–O 1.16 | O–Na 2.35, C–Na 3.29 | 0.19 | 0.07 | yes |
| whole | whole | −214.3441 | −189.0530 | −0.534 | C–O 1.15, C–O 1.16 | O–Na 2.35, C–Na 3.37 | 0.12 | 0.11 | yes |
| whole | whole | −214.2531 | −189.0530 | −0.443 | C–O 1.16, C–O 1.16 | O–Cu 2.68, C–Br 3.65 | 0.17 | 0.15 | yes |
| whole | whole | −214.2257 | −189.0530 | −0.416 | C–O 1.16, C–O 1.16 | O–Cu 2.64, C–Cu 3.33 | 0.45 | 0.15 | yes |
| whole | whole | −214.2196 | −189.0530 | −0.410 | C–O 1.16, C–O 1.16 | O–Cu 2.96, C–Br 3.41 | 0.33 | 0.10 | yes |
| whole | whole | −214.1629 | −189.0530 | −0.353 | C–O 1.16, C–O 1.16 | O–Cu 2.97, C–Pd 3.53 | 0.23 | 0.10 | yes |
| whole | whole | −214.1230 | −189.0530 | −0.313 | C–O 1.16, C–O 1.16 | O–Hg 3.20, C–Br 3.40 | 2.64 | 0.17 | yes |
| whole | whole | −214.1097 | −189.0530 | −0.300 | C–O 1.16, C–O 1.16 | O–Hg 3.00, C–Br 3.54 | 2.62 | 0.10 | yes |
| whole | whole | −214.1045 | −189.0530 | −0.295 | C–O 1.16, C–O 1.16 | C–Br 3.46, O–Br 3.63 | 2.82 | 0.08 | yes |
| whole | whole | −214.0879 | −189.0530 | −0.278 | C–O 1.16, C–O 1.16 | C–Br 3.42, O–Br 3.58 | 2.57 | 0.08 | yes |
| whole | whole | −214.0794 | −189.0530 | −0.269 | C–O 1.16, C–O 1.16 | O–Br 3.73, C–Br 3.74 | 2.39 | 0.12 | yes |
| whole | whole | −214.0753 | −189.0530 | −0.265 | C–O 1.16, C–O 1.16 | C–Br 3.52, O–Br 3.69 | 1.62 | 0.09 | yes |
| whole | whole | −214.0550 | −189.0530 | −0.245 | C–O 1.16, C–O 1.16 | C–Br 3.71, O–Br 3.83 | 1.41 | 0.06 | yes |

#### CO

| Started | Ended | Energy (eV) | E_slab (eV) | Adsorption energy (eV) | Its bonds (Å) | Closest contacts (Å) | Height (Å) | Face's largest move (Å) | Counts |
| --- | --- | --- | --- | --- | --- | --- | --- | --- | --- |
| whole | whole | −206.1894 | −189.0530 | −1.097 | O–C 1.13 | C–Cu 1.83, O–Cu 2.96 | −0.01 | 1.12 | yes |
| whole | whole | −206.1888 | −189.0530 | −1.096 | O–C 1.13 | C–Cu 1.83, O–Cu 2.96 | −0.08 | 1.11 | yes |
| whole | whole | −205.2805 | −189.0530 | −0.188 | O–C 1.13 | O–Cu 2.94, C–Br 3.67 | 0.10 | 0.09 | yes |
| whole | whole | −205.2750 | −189.0530 | −0.183 | O–C 1.13 | C–Br 3.55, O–Br 3.77 | 0.38 | 0.10 | yes |
| whole | whole | −205.2650 | −189.0530 | −0.173 | O–C 1.13 | C–Br 3.41, O–Br 3.65 | 0.76 | 0.08 | yes |
| whole | whole | −205.2471 | −189.0530 | −0.155 | O–C 1.13 | O–Pd 3.54, C–Br 3.69 | 0.48 | 0.03 | yes |
| whole | whole | −205.2427 | −189.0530 | −0.150 | O–C 1.13 | C–Pd 3.48, O–Br 3.75 | 0.71 | 0.05 | yes |
| whole | whole | −205.2207 | −189.0530 | −0.128 | O–C 1.13 | C–Br 3.60, O–Br 3.88 | 3.32 | 0.07 | yes |
| whole | whole | −205.2096 | −189.0530 | −0.117 | O–C 1.13 | C–Br 3.58, O–Br 3.86 | 2.63 | 0.09 | yes |
| whole | whole | −205.2060 | −189.0530 | −0.114 | O–C 1.13 | C–Br 3.62, O–Br 3.95 | 3.17 | 0.08 | yes |
| whole | whole | −205.2023 | −189.0530 | −0.110 | O–C 1.13 | C–Br 3.39, O–Br 3.64 | 1.55 | 0.09 | yes |
| whole | whole | −205.1923 | −189.0530 | −0.100 | O–C 1.13 | C–Br 3.50, O–Br 3.75 | 1.72 | 0.07 | yes |
| whole | whole | −205.1880 | −189.0530 | −0.096 | O–C 1.13 | C–Br 3.64, O–Br 3.81 | 1.48 | 0.09 | yes |
| whole | whole | −205.1828 | −189.0530 | −0.090 | O–C 1.13 | C–Br 3.62, O–Br 3.82 | 2.97 | 0.07 | yes |

#### NH₃

| Started | Ended | Energy (eV) | E_slab (eV) | Adsorption energy (eV) | Its bonds (Å) | Closest contacts (Å) | Height (Å) | Face's largest move (Å) | Counts |
| --- | --- | --- | --- | --- | --- | --- | --- | --- | --- |
| whole | whole | −210.9242 | −189.0530 | −1.094 | N–H 1.01, N–H 1.02, N–H 1.02 | N–Cu 2.00, H–Cu 2.55 | −0.46 | 0.99 | yes |
| whole | whole | −210.9227 | −189.0530 | −1.093 | N–H 1.01, N–H 1.02, N–H 1.02 | N–Cu 2.00, H–Cu 2.55 | −0.37 | 0.96 | yes |
| whole | whole | −210.9155 | −189.0530 | −1.086 | N–H 1.01, N–H 1.02, N–H 1.02 | N–Cu 1.99, H–Cu 2.53 | −0.26 | 0.89 | yes |
| whole | whole | −210.5431 | −189.0530 | −0.713 | N–H 1.01, N–H 1.01, N–H 1.01 | N–Na 2.40, H–Br 2.85 | −0.21 | 0.16 | yes |
| whole | whole | −210.5427 | −189.0530 | −0.713 | N–H 1.01, N–H 1.01, N–H 1.01 | N–Na 2.38, H–Br 2.84 | −0.22 | 0.08 | yes |
| whole | whole | −210.4182 | −189.0530 | −0.588 | N–H 1.01, N–H 1.01, N–H 1.01 | N–Hg 2.48, H–Hg 2.87 | 1.56 | 0.21 | yes |
| whole | whole | −210.4158 | −189.0530 | −0.586 | N–H 1.01, N–H 1.01, N–H 1.01 | N–Na 2.46, H–Na 2.82 | 1.02 | 0.32 | yes |
| whole | whole | −210.4141 | −189.0530 | −0.584 | N–H 1.01, N–H 1.01, N–H 1.01 | N–Hg 2.48, H–Hg 2.92 | 1.29 | 0.21 | yes |
| whole | whole | −210.4127 | −189.0530 | −0.583 | N–H 1.01, N–H 1.01, N–H 1.01 | N–Hg 2.50, H–Hg 2.90 | 1.71 | 0.27 | yes |
| whole | whole | −210.1335 | −189.0530 | −0.304 | N–H 1.01, N–H 1.01, N–H 1.01 | H–Br 2.80, N–Pd 2.80 | −0.31 | 0.08 | yes |
| whole | whole | −209.9827 | −189.0530 | −0.153 | N–H 1.01, N–H 1.01, N–H 1.01 | H–Br 3.11, N–Br 3.98 | 3.33 | 0.07 | yes |
| whole | whole | −209.9710 | −189.0530 | −0.141 | N–H 1.01, N–H 1.01, N–H 1.01 | H–Br 3.22, N–Br 3.91 | 3.41 | 0.13 | yes |
| whole | whole | −209.9701 | −189.0530 | −0.140 | N–H 1.01, N–H 1.01, N–H 1.01 | H–Br 3.01, N–Br 3.49 | 1.28 | 0.08 | yes |
| whole | whole | −209.9419 | −189.0530 | −0.112 | N–H 1.01, N–H 1.01, N–H 1.01 | H–Br 3.43, N–Pd 4.12 | 0.68 | 0.06 | yes |

For the most strongly bound try, CO, E = −206.1894 − (−189.0530) − (−16.0395) = −1.097 eV. The whole search took 7 minutes on a machine with 60 CPU cores.

### The check in DFT

These lowest tries are run as they are in r²SCAN+rVV10, with a dipole correction, a 600 eV cutoff and a 2×2×1 mesh. Forces remain, since DFT relaxes nothing here and the held atoms never moved. For the clean slab VASP printed:

```
       N       E                     dE             d eps       ncg     rms          rms(c)
DAV:   1    -0.992247894495E+03   -0.99225E+03   -0.13190E+01  3915   0.146E+01    0.733E+00
DAV:   2    -0.991933932331E+03    0.31396E+00   -0.50855E+00  3645   0.181E+01    0.567E+00
DAV:   3    -0.991830679916E+03    0.10325E+00   -0.32997E+00  3885   0.806E+00    0.234E+00
DAV:   4    -0.991799890505E+03    0.30789E-01   -0.29313E-01  4230   0.359E+00    0.125E+00
DAV:   5    -0.991801357059E+03   -0.14666E-02   -0.11407E-01  5145   0.128E+00    0.937E-01
DAV:   6    -0.991800239131E+03    0.11179E-02   -0.40472E-02  4260   0.117E+00    0.592E-01
DAV:   7    -0.991797945678E+03    0.22935E-02   -0.12767E-02  4275   0.890E-01    0.268E-01
DAV:   8    -0.991797021349E+03    0.92433E-03   -0.63922E-03  4995   0.378E-01    0.971E-02
DAV:   9    -0.991796977639E+03    0.43710E-04   -0.15255E-03  4305   0.153E-01    0.752E-02
DAV:  10    -0.991796982580E+03   -0.49414E-05   -0.23349E-04  2865   0.702E-02
   1 F= -.99179698E+03 E0= -.99179698E+03  d E =-.739089E-16

  FREE ENERGIE OF THE ION-ELECTRON SYSTEM (eV)
  ---------------------------------------------------
  free  energy   TOTEN  =      -991.79698258 eV

  energy  without entropy=     -991.79698258  energy(sigma->0) =     -991.79698258

 dipolmoment           0.000000      0.000000      0.598351 electrons x Angstroem
```

With CO:

```
       N       E                     dE             d eps       ncg     rms          rms(c)
DAV:   1    -0.100911658441E+04   -0.10091E+04   -0.38492E-01  5055   0.490E+00    0.240E+00
DAV:   2    -0.100915638239E+04   -0.39798E-01   -0.25427E+00  4215   0.771E+00    0.336E+00
DAV:   3    -0.100904588189E+04    0.11050E+00   -0.22888E-01  3480   0.432E+00    0.113E+00
DAV:   4    -0.100903534565E+04    0.10536E-01   -0.16851E-01  4410   0.172E+00    0.268E-01
DAV:   5    -0.100903663991E+04   -0.12943E-02   -0.24817E-02  3930   0.507E-01    0.177E-01
DAV:   6    -0.100903635568E+04    0.28423E-03   -0.37487E-03  4170   0.225E-01    0.102E-01
DAV:   7    -0.100903625359E+04    0.10209E-03   -0.83403E-04  3345   0.148E-01    0.858E-02
DAV:   8    -0.100903613329E+04    0.12030E-03   -0.41845E-04  3030   0.969E-02    0.539E-02
DAV:   9    -0.100903604465E+04    0.88637E-04   -0.31731E-04  2970   0.702E-02    0.389E-02
DAV:  10    -0.100903604740E+04   -0.27534E-05   -0.15299E-04  2595   0.482E-02
   1 F= -.10090360E+04 E0= -.10090360E+04  d E =-.287995E-10

  FREE ENERGIE OF THE ION-ELECTRON SYSTEM (eV)
  ---------------------------------------------------
  free  energy   TOTEN  =     -1009.03604740 eV

  energy  without entropy=    -1009.03604740  energy(sigma->0) =    -1009.03604740

 dipolmoment           0.000000      0.000000      0.502569 electrons x Angstroem

 POSITION                                       TOTAL-FORCE (eV/Angst)
 -----------------------------------------------------------------------------------
      8.55440     13.57812     17.91382        -0.168324     -0.277876     -0.451276
      5.17755      0.50664     18.84600         0.109185      0.186085      0.305864
      1.41640      2.72439      8.85021         0.025222      0.023567     -0.023442
      6.43868      7.02684      8.77839         0.046711     -0.006795     -0.002594
     11.89065     11.74181      9.03436         0.010602     -0.002290      0.021748
      5.35074     12.22450     10.58438         0.034449     -0.008186      0.010917
     12.04769      4.11976     12.32604         0.003300      0.096694     -0.032284
     11.95917      0.39386     13.93829        -0.092804      0.058646      0.056982
     10.34260      9.50805     14.02527        -0.004910     -0.092503      0.035612
      3.85253     10.32363     15.79996         0.013906     -0.033086      0.004270
     10.53729      1.93013     17.43697        -0.006885      0.009037      0.001919
     10.41710      5.76186     15.87570        -0.012580      0.029262      0.026275
      8.71271      2.60404      9.23901         0.057309      0.069342     -0.047968
     13.76583      7.45549      9.78509         0.034422     -0.017867     -0.094397
     10.47683      1.16014     10.44940         0.020880     -0.001583     -0.007919
      7.34043      4.48430     12.70085         0.031088      0.022074     -0.002584
      4.24080      6.69197     13.01220         0.021458     -0.026236      0.158348
      7.80635      0.94378     13.80581         0.011634     -0.019528      0.142792
      7.29587      8.95458     15.30696         0.001012      0.054515     -0.036018
      5.47490      5.46144     15.59711        -0.032408     -0.040109     -0.040156
      8.05868     12.60019     16.44925         0.024002      0.164591      0.223575
      7.76460      4.46426      7.68812        -0.045877     -0.045573      0.014949
     10.77144      1.75331      8.15070        -0.053040     -0.007324     -0.014851
     12.79143      9.07171      8.17855         0.049403     -0.003660     -0.006623
      3.68876      7.05052      8.08409        -0.104198      0.114085      0.069131
      7.19431      0.75296      9.02332        -0.026431     -0.026370     -0.012305
     14.73339     11.82018      9.27920         0.016911     -0.076279     -0.010052
      4.13189      3.30028      9.15342         0.003253     -0.025714      0.012273
      5.69436      9.79526      9.08684        -0.032975      0.013914      0.001928
      9.14176      7.70598      9.58280        -0.007816     -0.036512     -0.031638
     12.42858      5.34392      9.53563         0.055730      0.005811      0.018306
      0.92730      1.47533     11.34184         0.157020     -0.098552      0.025175
      9.26678      3.65976     11.40104        -0.083160     -0.052585      0.051551
      5.90041      5.94427     11.42757        -0.071491     -0.058407     -0.090910
     11.37686     10.40998     11.47025        -0.014775      0.055007      0.031463
      7.99680     12.64906     11.50982         0.054081      0.052396     -0.189007
      2.41644      7.89845     12.03310        -0.043252      0.013203     -0.107289
      9.48308      0.10093     12.36335        -0.034059      0.026879     -0.061851
      6.07573      2.30065     12.87101         0.057463     -0.043061     -0.142263
      7.68547      9.33654     12.95698        -0.013908     -0.047516     -0.067804
      4.26590     11.25483     13.03086        -0.073501     -0.065786      0.030072
      2.87857      4.61000     13.08086        -0.091055      0.120852     -0.143303
     10.94680      6.74101     13.11677         0.002337     -0.060794      0.052421
      9.91028     12.19160     14.86104         0.033597      0.015317     -0.049818
     11.47859      3.13524     14.91433         0.001714     -0.032953     -0.021154
      7.78246      4.86221     15.00967         0.042328      0.006091     -0.003360
      2.79750      0.14677     14.85084         0.005634     -0.052533      0.022002
      5.05885      7.68570     15.06414        -0.032741     -0.019374      0.028884
     12.87920     10.18547     15.15988         0.006942      0.017699      0.026243
      7.93569      1.21888     16.19760         0.008064      0.003381     -0.044949
     13.26713      6.44984     16.44401        -0.003275     -0.043532     -0.009780
      9.32516      8.29144     16.42586         0.039243     -0.077720      0.022071
     14.55044     12.89425     16.45312        -0.065719      0.024088     -0.001971
      6.52541     10.75454     16.74136        -0.011811      0.022353     -0.015638
      4.48649      3.64151     16.61837        -0.034260      0.008478     -0.013464
     10.36627      4.55361     18.39127        -0.005710      0.010490     -0.048273
      1.44526      1.87717     18.36421         0.021461      0.011693      0.001421
      3.29932      9.45865      8.63356        -0.004110      0.016727      0.013984
     12.22139     12.52225     15.69046         0.084233     -0.030130     -0.020995
      9.92235      5.15144      8.91725         0.002123      0.075267      0.010028
      4.76518      1.20390     10.38715        -0.025111     -0.000013      0.041565
      8.41366      6.87043     12.18626         0.062714      0.136135      0.135008
     13.78440     10.72837     12.21824         0.004995     -0.044279      0.035874
      3.58904      2.47072     14.26010         0.001504      0.025356      0.239771
      1.38040      4.14832     17.40185         0.040254     -0.014305     -0.026484
 -----------------------------------------------------------------------------------
    total drift:                               -0.006800     -0.042756      0.009917
```

For CO alone:

```
  FREE ENERGIE OF THE ION-ELECTRON SYSTEM (eV)
  ---------------------------------------------------
  free  energy   TOTEN  =       -16.20059487 eV

  energy  without entropy=      -16.20059487  energy(sigma->0) =      -16.20059487
```

So E = −1009.0360 − (−991.7970) − (−16.2006) = −1.038 eV, against PET-MAD's −1.097. The largest force on the molecule's atoms is 0.56 eV/Å.

With H₂O:

```
       N       E                     dE             d eps       ncg     rms          rms(c)
DAV:   1    -0.100797173268E+04   -0.10080E+04   -0.14260E+01  3645   0.152E+01    0.731E+00
DAV:   2    -0.100778201098E+04    0.18972E+00   -0.64456E+00  4005   0.207E+01    0.131E+01
DAV:   3    -0.100794212209E+04   -0.16011E+00   -0.35097E+01  4290   0.115E+01    0.571E+00
DAV:   4    -0.100781601940E+04    0.12610E+00   -0.77523E-01  3720   0.529E+00    0.349E+00
DAV:   5    -0.100766183266E+04    0.15419E+00   -0.20782E-01  4275   0.352E+00    0.247E+00
DAV:   6    -0.100759635764E+04    0.65475E-01   -0.24013E-01  4935   0.226E+00    0.160E+00
DAV:   7    -0.100754335896E+04    0.52999E-01   -0.93566E-02  5190   0.208E+00    0.935E-01
DAV:   8    -0.100752419478E+04    0.19164E-01   -0.73439E-02  4995   0.148E+00    0.420E-01
DAV:   9    -0.100752333908E+04    0.85571E-03   -0.52978E-02  5025   0.995E-01    0.352E-01
DAV:  10    -0.100752261326E+04    0.72582E-03   -0.16519E-02  3540   0.593E-01    0.221E-01
DAV:  11    -0.100752288008E+04   -0.26683E-03   -0.59835E-03  4515   0.305E-01    0.158E-01
DAV:  12    -0.100752267850E+04    0.20159E-03   -0.18255E-03  3930   0.161E-01    0.968E-02
DAV:  13    -0.100752233977E+04    0.33872E-03   -0.70320E-04  3105   0.170E-01    0.431E-02
DAV:  14    -0.100752236392E+04   -0.24142E-04   -0.52948E-04  3330   0.625E-02
   1 F= -.10075224E+04 E0= -.10075224E+04  d E =-.444363E-11

  FREE ENERGIE OF THE ION-ELECTRON SYSTEM (eV)
  ---------------------------------------------------
  free  energy   TOTEN  =     -1007.52236392 eV

  energy  without entropy=    -1007.52236392  energy(sigma->0) =    -1007.52236392

 dipolmoment           0.000000      0.000000      0.459779 electrons x Angstroem

 POSITION                                       TOTAL-FORCE (eV/Angst)
 -----------------------------------------------------------------------------------
      5.63122      0.72999     17.27214         0.004104      0.021403     -0.005957
      4.18977      0.74170     17.82995        -0.033309      0.069350     -0.013626
      4.91486      0.15511     17.57858         0.001316     -0.069358      0.044409
      1.41640      2.72439      8.85021         0.022820      0.019943     -0.021634
      6.43868      7.02684      8.77839         0.044658     -0.006586     -0.006572
     11.89065     11.74181      9.03436         0.011068     -0.004392      0.021817
      5.35074     12.22450     10.58438         0.031125     -0.005623      0.015930
     12.04769      4.11976     12.32604         0.006287      0.088612     -0.032550
     11.95917      0.39386     13.93829        -0.093748      0.044582      0.057917
     10.34260      9.50805     14.02527         0.038387     -0.055801      0.040659
      3.86084     10.30213     15.80203         0.017969     -0.016663     -0.002906
     10.62849      1.92621     17.46812        -0.012562     -0.015451      0.005938
     10.46215      5.77342     15.88220        -0.008697      0.024486      0.040733
      8.71271      2.60404      9.23901         0.059319      0.066660     -0.051567
     13.76583      7.45549      9.78509         0.034994     -0.016191     -0.089998
     10.47683      1.16014     10.44940         0.024957     -0.005124     -0.007347
      7.34043      4.48430     12.70085         0.014102      0.026138     -0.003648
      4.24080      6.69197     13.01220         0.011568     -0.039106      0.147585
      7.80635      0.94378     13.80581        -0.014438     -0.065468      0.175213
      7.32170      9.06042     15.31306         0.010216      0.052198     -0.040779
      5.55042      5.47891     15.55801        -0.033216     -0.048082     -0.028251
      8.05245     12.31413     16.18382        -0.023332      0.002308     -0.055230
      7.76460      4.46426      7.68812        -0.044319     -0.043274      0.020567
     10.77144      1.75331      8.15070        -0.057148     -0.004299     -0.014947
     12.79143      9.07171      8.17855         0.047231     -0.007000     -0.005643
      3.68876      7.05052      8.08409        -0.103520      0.107247      0.072384
      7.19431      0.75296      9.02332        -0.030965     -0.023705     -0.009914
     14.73339     11.82018      9.27920         0.015752     -0.078207     -0.007827
      4.13189      3.30028      9.15342         0.005759     -0.026366      0.018517
      5.69436      9.79526      9.08684        -0.027438      0.009512      0.008313
      9.14176      7.70598      9.58280        -0.011021     -0.033522     -0.016768
     12.42858      5.34392      9.53563         0.049364      0.009116      0.021422
      0.92730      1.47533     11.34184         0.151701     -0.087079      0.010442
      9.26678      3.65976     11.40104        -0.073484     -0.049622      0.052215
      5.90041      5.94427     11.42757        -0.057248     -0.066045     -0.082711
     11.37686     10.40998     11.47025        -0.015840      0.040724      0.020424
      7.99680     12.64906     11.50982         0.058169      0.048841     -0.193737
      2.41644      7.89845     12.03310        -0.050633      0.011627     -0.115411
      9.48308      0.10093     12.36335        -0.015868      0.036588     -0.075031
      6.07573      2.30065     12.87101         0.089909     -0.012476     -0.112720
      7.68547      9.33654     12.95698        -0.025913     -0.020623     -0.012202
      4.26590     11.25483     13.03086        -0.064326     -0.077966      0.031760
      2.87857      4.61000     13.08086        -0.075288      0.154207     -0.141124
     10.94680      6.74101     13.11677         0.017237     -0.059229      0.053122
      9.99724     12.24348     14.78995        -0.034693      0.024423      0.038450
     11.52236      3.13888     14.93509        -0.016524     -0.018457     -0.021855
      7.83843      4.84833     15.00501         0.022036      0.035052     -0.001752
      2.78204      0.14637     14.82767         0.040779     -0.032028      0.044413
      5.06175      7.68870     15.04646        -0.006523     -0.004317      0.028557
     12.89614     10.20324     15.16654         0.037752     -0.021112     -0.004885
      7.99376      1.25696     16.21843         0.000369      0.023791     -0.057200
     13.31969      6.45506     16.39976        -0.001509     -0.039857      0.011637
      9.33906      8.29132     16.41915         0.038430     -0.066090      0.017439
     14.61019     12.89472     16.48628         0.024758      0.017576      0.009136
      6.48761     10.69747     16.86161        -0.001952      0.051609      0.002473
      4.55059      3.66641     16.60702        -0.029512      0.020606     -0.030308
     10.49860      4.55702     18.41555        -0.004266      0.013747     -0.070480
      1.60558      1.88141     18.35607         0.003092      0.016521     -0.000239
      3.29932      9.45865      8.63356        -0.006986      0.016038      0.015377
     12.28166     12.54678     15.69797         0.018437     -0.034150     -0.084461
      9.92235      5.15144      8.91725         0.006491      0.073554      0.008368
      4.76518      1.20390     10.38715        -0.030893     -0.004246      0.037816
      8.41366      6.87043     12.18626         0.062371      0.130482      0.132188
     13.78440     10.72837     12.21824         0.006482     -0.051574      0.051290
      3.58904      2.47072     14.26010        -0.059935     -0.042147      0.194425
      1.46056      4.15444     17.37097         0.036098     -0.005704     -0.031656
 -----------------------------------------------------------------------------------
    total drift:                                0.019922      0.009464      0.065093
```

For H₂O alone:

```
  FREE ENERGIE OF THE ION-ELECTRON SYSTEM (eV)
  ---------------------------------------------------
  free  energy   TOTEN  =       -15.06444121 eV

  energy  without entropy=      -15.06444121  energy(sigma->0) =      -15.06444121
```

So E = −1007.5224 − (−991.7970) − (−15.0644) = −0.661 eV, against PET-MAD's −0.702. The largest force on the molecule's atoms is 0.08 eV/Å.

With CO₂:

```
       N       E                     dE             d eps       ncg     rms          rms(c)
DAV:   1    -0.101760903447E+04   -0.10176E+04   -0.12534E+01  3825   0.138E+01    0.599E+00
DAV:   2    -0.101744926091E+04    0.15977E+00   -0.34077E+00  4020   0.143E+01    0.422E+00
DAV:   3    -0.101737289720E+04    0.76364E-01   -0.17612E+00  3795   0.730E+00    0.190E+00
DAV:   4    -0.101736156743E+04    0.11330E-01   -0.24295E-01  4305   0.290E+00    0.119E+00
DAV:   5    -0.101736461575E+04   -0.30483E-02   -0.70297E-02  4575   0.936E-01    0.839E-01
DAV:   6    -0.101736514002E+04   -0.52427E-03   -0.21002E-02  4635   0.824E-01    0.566E-01
DAV:   7    -0.101736341416E+04    0.17259E-02   -0.94624E-03  4635   0.662E-01    0.245E-01
DAV:   8    -0.101736289459E+04    0.51956E-03   -0.44692E-03  4110   0.382E-01    0.117E-01
DAV:   9    -0.101736296543E+04   -0.70835E-04   -0.11989E-03  3615   0.101E-01    0.837E-02
DAV:  10    -0.101736300427E+04   -0.38840E-04   -0.11117E-04  2310   0.653E-02
   1 F= -.10173630E+04 E0= -.10173630E+04  d E =-.378274E-30

  FREE ENERGIE OF THE ION-ELECTRON SYSTEM (eV)
  ---------------------------------------------------
  free  energy   TOTEN  =     -1017.36300427 eV

  energy  without entropy=    -1017.36300427  energy(sigma->0) =    -1017.36300427

 dipolmoment           0.000000      0.000000      0.526344 electrons x Angstroem

 POSITION                                       TOTAL-FORCE (eV/Angst)
 -----------------------------------------------------------------------------------
     13.89770      9.68693     18.51578        -0.082632      0.022037     -0.052987
     12.91537      9.88080     19.08628        -0.208064      0.026895      0.136429
      2.98630      9.49383     17.94464         0.270019     -0.053631     -0.102986
      1.41640      2.72439      8.85021         0.023992      0.021816     -0.020734
      6.43868      7.02684      8.77839         0.041680     -0.011441     -0.000392
     11.89065     11.74181      9.03436         0.014923     -0.004483      0.023607
      5.35074     12.22450     10.58438         0.020126     -0.007221      0.014484
     12.04769      4.11976     12.32604         0.006736      0.093181     -0.012361
     11.95917      0.39386     13.93829        -0.079952      0.041180      0.098758
     10.34260      9.50805     14.02527         0.063243     -0.096622     -0.011522
      3.81095     10.25201     15.86376         0.035830     -0.002790     -0.018072
     10.51431      1.95758     17.47426        -0.037632      0.037888     -0.001130
     10.37183      5.77241     15.87471        -0.011033      0.004160      0.005823
      8.71271      2.60404      9.23901         0.060343      0.068340     -0.045020
     13.76583      7.45549      9.78509         0.035623     -0.015460     -0.082303
     10.47683      1.16014     10.44940         0.019366     -0.005977     -0.002964
      7.34043      4.48430     12.70085         0.049552      0.009731      0.019668
      4.24080      6.69197     13.01220         0.004036     -0.040649      0.166091
      7.80635      0.94378     13.80581         0.023051      0.009597      0.131419
      7.37613      9.22906     15.30914         0.006767      0.080835     -0.022868
      5.37569      5.51109     15.58608        -0.012374     -0.036706     -0.036528
      7.91392     11.88779     15.63635        -0.040933     -0.050013     -0.064399
      7.76460      4.46426      7.68812        -0.044849     -0.037556      0.017571
     10.77144      1.75331      8.15070        -0.053350     -0.004737     -0.015562
     12.79143      9.07171      8.17855         0.048629     -0.005801     -0.007126
      3.68876      7.05052      8.08409        -0.103232      0.108059      0.069306
      7.19431      0.75296      9.02332        -0.039262     -0.028731     -0.008946
     14.73339     11.82018      9.27920         0.016260     -0.081989     -0.009388
      4.13189      3.30028      9.15342         0.002633     -0.029304      0.014684
      5.69436      9.79526      9.08684        -0.022348      0.011062      0.008159
      9.14176      7.70598      9.58280        -0.016212     -0.017586     -0.009558
     12.42858      5.34392      9.53563         0.046937      0.011067      0.016441
      0.92730      1.47533     11.34184         0.167867     -0.097735      0.023956
      9.26678      3.65976     11.40104        -0.094074     -0.044046      0.062456
      5.90041      5.94427     11.42757        -0.067977     -0.033935     -0.131372
     11.37686     10.40998     11.47025        -0.014491      0.032995     -0.010048
      7.99680     12.64906     11.50982         0.013071      0.043020     -0.170690
      2.41644      7.89845     12.03310        -0.066704      0.016315     -0.131850
      9.48308      0.10093     12.36335        -0.012622      0.026923     -0.087399
      6.07573      2.30065     12.87101         0.030764     -0.009594     -0.165077
      7.68547      9.33654     12.95698        -0.037957      0.075124     -0.054051
      4.26590     11.25483     13.03086        -0.068563     -0.070349      0.094327
      2.87857      4.61000     13.08086        -0.111754      0.151642     -0.200464
     10.94680      6.74101     13.11677        -0.030562     -0.037498      0.039816
      9.97159     12.26919     14.63900         0.051767      0.051293      0.030726
     11.47098      3.14108     14.92104        -0.010114     -0.018691     -0.014216
      7.72706      4.91262     15.01187         0.033951      0.012487     -0.018021
      2.77357      0.17258     14.98038         0.018640     -0.084932      0.016054
      5.05311      7.72997     15.02219         0.001278      0.009710      0.038378
     12.86062     10.20099     15.14798         0.028428     -0.037366     -0.000262
      7.94558      1.23483     16.19159         0.003054      0.032205     -0.012340
     13.22114      6.48034     16.40785         0.027589     -0.027687      0.021200
      9.36003      8.34274     16.42599         0.013671     -0.064518      0.026185
     14.53750     12.89169     16.49937         0.006902      0.021405      0.016657
      6.45482     10.69362     16.95814        -0.107843      0.035170      0.077190
      4.43393      3.68459     16.61510        -0.026233      0.018759      0.010263
     10.32887      4.60627     18.39935        -0.008937      0.007385     -0.054768
      1.39271      1.94907     18.43149         0.023902      0.000237     -0.012107
      3.29932      9.45865      8.63356        -0.008973      0.015884      0.017130
     12.22856     12.53696     15.68734         0.034386     -0.052622     -0.070306
      9.92235      5.15144      8.91725         0.015114      0.064431      0.011968
      4.76518      1.20390     10.38715        -0.008211      0.033651      0.043050
      8.41366      6.87043     12.18626         0.086002      0.031223      0.125554
     13.78440     10.72837     12.21824         0.021329     -0.047635      0.046483
      3.58904      2.47072     14.26010         0.016744     -0.066501      0.251228
      1.35299      4.18602     17.39719         0.042683     -0.001905     -0.017241
 -----------------------------------------------------------------------------------
    total drift:                               -0.041370     -0.007933     -0.063058
```

For CO₂ alone:

```
  FREE ENERGIE OF THE ION-ELECTRON SYSTEM (eV)
  ---------------------------------------------------
  free  energy   TOTEN  =       -25.19075556 eV

  energy  without entropy=      -25.19075556  energy(sigma->0) =      -25.19075556
```

So E = −1017.3630 − (−991.7970) − (−25.1908) = −0.375 eV, against PET-MAD's −0.558. The largest force on the molecule's atoms is 0.29 eV/Å.

### Result

| Molecule | PET-MAD (eV) | DFT at that geometry, where checked (eV) | Closest contacts (Å) |
| --- | --- | --- | --- |
| CO | −1.10 | −1.04 | C–Cu 1.83, O–Cu 2.96 |
| NH₃ | −1.09 |  | N–Cu 2.00, H–Cu 2.55 |
| H₂O | −0.70 | −0.66 | O–Cu 2.10, H–Br 2.64 |
| CO₂ | −0.56 | −0.38 | O–Na 2.36, C–Na 3.27 |
| H₂O, split | 1.44 |  | H–Br 1.45, O–Hg 1.99 |

DFT differs from PET-MAD by +0.06, +0.04 and +0.18 eV. The largest in size, 0.18 eV, is taken as PET-MAD's error bar for the molecules that were checked.

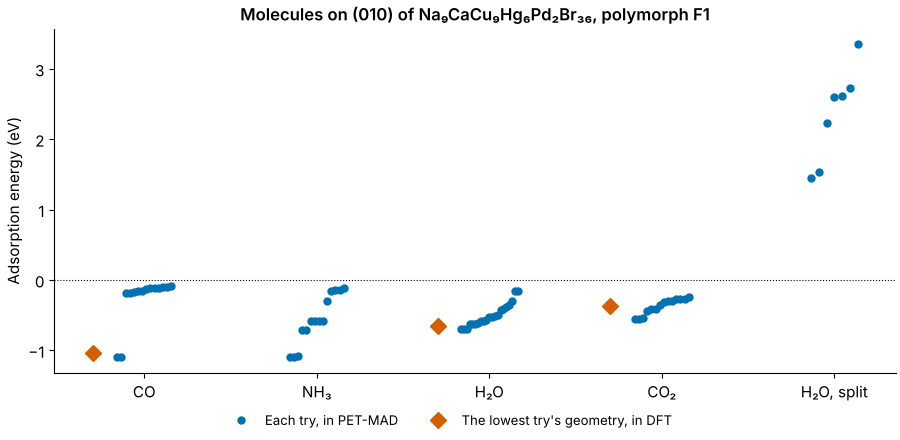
The adsorption energy at the end of each try that counts. Below zero the molecule is bound.

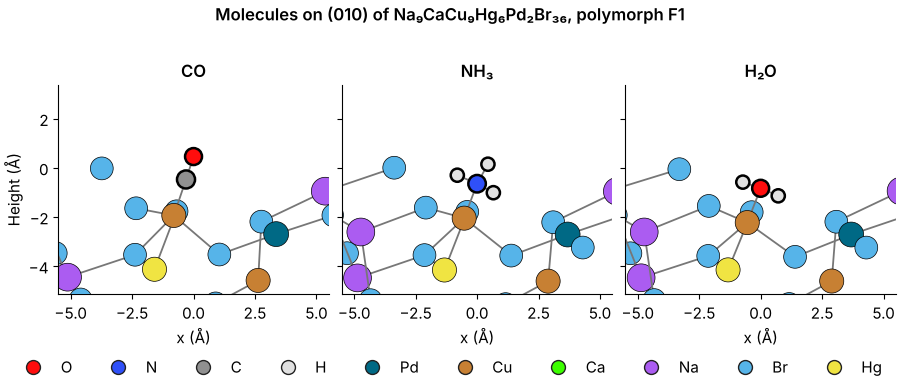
The geometries of the most strongly bound molecules in PET-MAD, seen along y, with a slice of the slab 7.2 Å deep. The molecule's atoms have heavy outlines and are drawn in front, and heights are from the face's outermost atom, which can lie outside the slice.

### Limits

These are static energies at 0 K for one molecule in each cell, with no zero-point energy or entropy. No barrier to splitting was calculated, and a search from random starts can miss the lowest site. Molecules with a spin, such as O₂, were left out, as PET-MAD has none. CO₂ was only started straight, and its lowest try stayed nearly so. Bent and bonded to the face, it might bind far more strongly. Under CO an atom of the face moves 1.1 Å. Under H₂O, split, an atom of the face moves 1.7 Å. Spin–orbit coupling is left out, though it is strong in Hg.
